# Simulated properties of K2Ti3Al4SN8, polymorph F3 (part 1 of 2)

The nominal charges in K2Ti3Al4SN8 are K +1, Ti +4, Al +3, S -2 and N -3. A structure search gave the polymorphs and their orderings their names. “The learned potential” is the interatomic potential of that search. PET-MAD and PET-OMat are open learned potentials, and are named wherever they're used. Our DFT code, like VASP, is a plane-wave DFT code. These logs supplement a report on the compound, whose other calculations supply the inputs that aren't derived here.

F1-1, one ordering of polymorph F3, as relaxed in r²SCAN+rVV10 with no U, in fractional coordinates:
P1; a 3.140, b 5.267, c 29.986, α 91.2, β 93.0, γ 90.0
K 0.658 0.713 0.878
K 0.026 0.669 0.610
K 0.710 0.224 0.980
K 0.076 0.186 0.710
Ti 0.759 0.899 0.078
Ti 0.808 0.548 0.167
Ti 0.260 0.403 0.080
Ti 0.308 0.048 0.166
Ti 0.979 0.278 0.516
Ti 0.127 0.205 0.815
Al 0.852 0.911 0.262
Al 0.394 0.756 0.345
Al 0.936 0.929 0.429
Al 0.477 0.783 0.512
Al 0.606 0.691 0.772
Al 0.352 0.412 0.262
Al 0.894 0.256 0.345
Al 0.435 0.433 0.429
S 0.568 0.684 0.695
S 0.165 0.213 0.892
N 0.746 0.556 0.052
N 0.282 0.728 0.125
N 0.821 0.899 0.199
N 0.362 0.751 0.283
N 0.904 0.921 0.366
N 0.446 0.770 0.449
N 0.987 0.941 0.531
N 0.616 0.033 0.793
N 0.245 0.060 0.051
N 0.782 0.226 0.126
N 0.321 0.400 0.200
N 0.862 0.251 0.283
N 0.404 0.421 0.366
N 0.946 0.272 0.450
N 0.489 0.453 0.535
N 0.116 0.537 0.793
K has 5 or 7 S/N at 2.73–3.12 Å; Ti has 4 or 6 S/N at 1.85–2.31 Å; Al has 4 S/N at 1.86–2.30 Å.
By those neighbours, the K polyhedra share corners, edges and faces with one another and form sheets; the Ti polyhedra share corners and edges with one another and form chains and sheets; the Al polyhedra share corners with one another and form chains and sheets. All the bonds between cations and anions together form a three-dimensional network.

F3-1, one ordering of polymorph F3, as relaxed in r²SCAN+rVV10 with no U, in fractional coordinates:
P1; a 3.140, b 5.267, c 29.989, α 91.2, β 93.0, γ 90.1
K 0.794 0.272 0.561
K 0.427 0.318 0.828
K 0.744 0.765 0.458
K 0.377 0.798 0.728
Ti 0.696 0.091 0.360
Ti 0.638 0.441 0.272
Ti 0.195 0.587 0.359
Ti 0.137 0.942 0.272
Ti 0.475 0.710 0.923
Ti 0.325 0.779 0.624
Al 0.601 0.078 0.177
Al 0.059 0.233 0.093
Al 0.518 0.059 0.010
Al 0.976 0.205 0.926
Al 0.846 0.292 0.666
Al 0.101 0.578 0.177
Al 0.559 0.733 0.093
Al 0.018 0.555 0.010
S 0.884 0.301 0.743
S 0.288 0.771 0.547
N 0.709 0.435 0.387
N 0.173 0.262 0.313
N 0.633 0.091 0.239
N 0.091 0.238 0.156
N 0.549 0.067 0.072
N 0.008 0.218 0.990
N 0.467 0.047 0.907
N 0.836 0.950 0.646
N 0.210 0.930 0.388
N 0.673 0.764 0.313
N 0.132 0.590 0.239
N 0.590 0.738 0.156
N 0.049 0.568 0.073
N 0.508 0.717 0.989
N 0.965 0.535 0.903
N 0.336 0.446 0.646
K has 5 or 7 S/N at 2.73–3.11 Å; Ti has 4 or 6 S/N at 1.85–2.31 Å; Al has 4 S/N at 1.86–2.30 Å.
By those neighbours, the K polyhedra share corners, edges and faces with one another and form sheets; the Ti polyhedra share corners and edges with one another and form chains and sheets; the Al polyhedra share corners with one another and form chains and sheets. All the bonds between cations and anions together form a three-dimensional network.

F3-4, an ordering of polymorph F3, as relaxed in r²SCAN+rVV10 with no U, in fractional coordinates:
P1; a 3.140, b 5.264, c 30.028, α 92.3, β 93.0, γ 90.0
K 0.230 0.700 0.441
K 0.597 0.645 0.172
K 0.283 0.213 0.542
K 0.646 0.169 0.273
Ti 0.333 0.897 0.639
Ti 0.378 0.556 0.728
Ti 0.051 0.827 0.075
Ti 0.176 0.684 0.335
Ti 0.834 0.401 0.641
Ti 0.877 0.055 0.727
Al 0.425 0.930 0.823
Al 0.967 0.783 0.906
Al 0.508 0.971 0.990
Al 0.925 0.430 0.823
Al 0.467 0.284 0.906
Al 0.009 0.465 0.990
Al 0.551 0.328 0.075
Al 0.698 0.185 0.377
S 0.138 0.665 0.257
S 0.736 0.202 0.453
N 0.320 0.551 0.613
N 0.856 0.731 0.687
N 0.394 0.910 0.761
N 0.936 0.772 0.844
N 0.477 0.951 0.927
N 0.019 0.810 0.010
N 0.561 0.996 0.095
N 0.187 0.024 0.356
N 0.819 0.055 0.612
N 0.357 0.229 0.687
N 0.894 0.411 0.761
N 0.436 0.272 0.844
N 0.977 0.450 0.927
N 0.519 0.310 0.011
N 0.061 0.494 0.094
N 0.687 0.519 0.356
K has 5 or 7 S/N at 2.72–3.13 Å; Ti has 4 or 6 S/N at 1.86–2.33 Å; Al has 4 S/N at 1.87–2.27 Å.
By those neighbours, the K polyhedra share corners, edges and faces with one another and form sheets; the Ti polyhedra share corners and edges with one another and form chains and sheets; the Al polyhedra share corners with one another and form chains and sheets. All the bonds between cations and anions together form a three-dimensional network.

A calculation below may use another cell or other axes, or relax the structure again.

## Charges and bonding of K2Ti3Al4SN8 in polymorph F3

Values are weighted means over 2 orderings of this polymorph, ordering F1-1 (P1) (76%) and ordering F3-4 (P1) (24%), which together stand for 100% of its weight at 300 K. Each one's share includes the orderings that it stands for, which have no DFT of their own or relax to nearly the same structure.

Bader's analysis divides space at the surfaces across which the electron density has no gradient, so that each nucleus has a basin. The basins were found in the density of all electrons, rebuilt from the projector-augmented waves, with the weights of Yu and Trinkle in critic2. The smooth valence density was then added up in them, since a grid can't resolve the cusps at the nuclei.

### Ordering F1-1 (P1)

The cell has 36 atoms, and these vectors in Å, which fix the axes x, y and z and all fractional coordinates: a₁ = (3.1402, -0.0003, 0.0001); a₂ = (-0.0017, 5.2668, -0.0010); a₃ = (-1.5675, -0.6241, 29.9385). The density is that of r²SCAN+rVV10 in VASP at 600 eV, on an 11×6×1 mesh of k-points, and is tabulated on a grid of 54×90×500 points.

```
       N       E                     dE             d eps       ncg     rms          rms(c)
DAV:   1    -0.392243906042E+03   -0.39224E+03   -0.83394E+00 16928   0.220E+01    0.740E+00
DAV:   2    -0.421755010284E+03   -0.29511E+02   -0.38091E+01 17840   0.483E+01    0.456E+01
DAV:   3    -0.391028149028E+03    0.30727E+02   -0.87946E+01 18752   0.411E+01    0.820E+00
DAV:   4    -0.390371672858E+03    0.65648E+00   -0.36220E+00 17768   0.134E+01    0.529E+00
DAV:   5    -0.390085565651E+03    0.28611E+00   -0.14109E+00 18520   0.667E+00    0.344E+00
DAV:   6    -0.389995871995E+03    0.89694E-01   -0.37855E-01 18272   0.422E+00    0.164E+00
DAV:   7    -0.389894760030E+03    0.10111E+00   -0.96689E-02 17888   0.304E+00    0.125E+00
DAV:   8    -0.389853606208E+03    0.41154E-01   -0.57638E-02 17304   0.193E+00    0.850E-01
DAV:   9    -0.389822453636E+03    0.31153E-01   -0.61220E-02 17888   0.159E+00    0.527E-01
DAV:  10    -0.389805447683E+03    0.17006E-01   -0.24763E-02 18592   0.133E+00    0.352E-01
DAV:  11    -0.389798298094E+03    0.71496E-02   -0.17010E-02 18464   0.860E-01    0.286E-01
DAV:  12    -0.389793578888E+03    0.47192E-02   -0.59033E-03 18016   0.670E-01    0.206E-01
DAV:  13    -0.389790087625E+03    0.34913E-02   -0.68160E-03 17720   0.735E-01    0.106E-01
DAV:  14    -0.389790446178E+03   -0.35855E-03   -0.79084E-03 17536   0.435E-01    0.109E-01
DAV:  15    -0.389789863966E+03    0.58221E-03   -0.10971E-03 17720   0.327E-01    0.476E-02
DAV:  16    -0.389789841139E+03    0.22827E-04   -0.11299E-03 16680   0.183E-01    0.345E-02
DAV:  17    -0.389789845613E+03   -0.44740E-05   -0.30817E-04 16560   0.978E-02    0.310E-02
DAV:  18    -0.389789845661E+03   -0.47363E-07   -0.70851E-05 13488   0.537E-02
   1 F= -.38978985E+03 E0= -.38978166E+03  d E =-.163770E-01
```

This is critic2's table, with the atoms in order of atomic number. Volumes are in bohr³, each of 0.14818 Å³. The last column has the valence electrons in each basin, and the columns cp, ncp and mult, which label the sites, aren't used. Nor are Pop and Lap, the sums of the whole density and its Laplacian, which the cusps spoil.

```
* Integrated atomic properties
# Integrable properties 1 to 4
# Id   cp   ncp   Name  Z   mult     Volume            Pop             Lap          electrons
  1    1    1      N    7   --   1.29523281E+02  8.51965673E+00  7.10025389E-02  6.50040161E+00
  2    2    2      N    7   --   8.26650993E+01  8.69059765E+00 -3.31437640E-02  6.70225632E+00
  3    3    3      N    7   --   9.42812246E+01  8.78094023E+00 -2.05582737E-01  6.76854252E+00
  4    4    4      N    7   --   1.14008637E+02  9.43063227E+00 -3.71870172E-01  7.40143124E+00
  5    5    5      N    7   --   1.13146736E+02  9.48593996E+00 -3.20293380E-01  7.40894618E+00
  6    6    6      N    7   --   1.12361639E+02  9.46013176E+00 -2.15171616E-01  7.41765545E+00
  7    7    7      N    7   --   1.41310565E+02  9.02444298E+00  8.93479992E-01  7.00750354E+00
  8    8    8      N    7   --   1.12750880E+02  8.81129356E+00  3.51404819E-02  6.79813742E+00
  9    9    9      N    7   --   1.12082877E+02  8.51862336E+00 -6.92911765E-02  6.53327810E+00
  10   10   10     N    7   --   8.26733622E+01  8.70456463E+00 -8.16933391E-02  6.70458047E+00
  11   11   11     N    7   --   9.41523421E+01  8.78595854E+00 -5.41954508E-02  6.76751763E+00
  12   12   12     N    7   --   1.14006122E+02  9.43131790E+00 -3.08556042E-01  7.40136839E+00
  13   13   13     N    7   --   1.13223420E+02  9.48522864E+00 -2.44179791E-01  7.40781610E+00
  14   14   14     N    7   --   1.07897059E+02  9.24346215E+00  9.89155634E-01  7.20523759E+00
  15   15   15     N    7   --   1.28159603E+02  8.81093445E+00  6.27963057E-02  6.80788825E+00
  16   16   16     N    7   --   1.20732547E+02  9.02542968E+00 -9.58717339E-03  7.01650269E+00
  17   17   17     Al   13  --   2.63844727E+01  1.14209928E+01  5.56578500E-01  5.88633296E-01
  18   18   18     Al   13  --   2.62022673E+01  1.05366625E+01  2.93038205E-01  5.89616399E-01
  19   19   19     Al   13  --   2.60945093E+01  1.03397598E+01  1.62900948E-01  5.88495383E-01
  20   20   20     Al   13  --   2.65297312E+01  1.04763659E+01 -3.79214771E-02  5.97338543E-01
  21   21   21     Al   13  --   2.92149708E+01  1.06340701E+01 -2.68156617E-02  6.18811061E-01
  22   22   22     Al   13  --   2.63507192E+01  1.15541674E+01  4.57209437E-01  5.88561230E-01
  23   23   23     Al   13  --   2.61718153E+01  1.05061137E+01  2.16533660E-01  5.89454498E-01
  24   24   24     Al   13  --   2.61720624E+01  1.04322616E+01  1.22613977E-01  5.90520464E-01
  25   25   25     S    16  --   2.27335400E+02  1.71123364E+01 -1.36767199E-01  7.41735709E+00
  26   26   26     S    16  --   2.20830816E+02  1.76059014E+01  4.10077503E-02  7.25764721E+00
  27   27   27     K    19  --   1.38385078E+02  1.82427314E+01 -1.08282787E-01  8.22647428E+00
  28   28   28     K    19  --   1.52228213E+02  1.81602145E+01  3.51639020E-02  8.20182747E+00
  29   29   29     K    19  --   1.51518374E+02  1.83572583E+01  5.33578717E-02  8.19708941E+00
  30   30   30     K    19  --   1.36285948E+02  1.87938673E+01 -1.74287243E-01  8.22958726E+00
  31   31   31     Ti   22  --   5.35728421E+01  2.27954805E+01  2.24899348E-02  9.96278037E+00
  32   32   32     Ti   22  --   5.14593238E+01  1.92047169E+01  3.08264938E-02  9.92875312E+00
  33   33   33     Ti   22  --   5.26272604E+01  2.10240912E+01 -2.86375183E-03  9.97184341E+00
  34   34   34     Ti   22  --   5.14068595E+01  1.95305433E+01  5.36619869E-02  9.92566700E+00
  35   35   35     Ti   22  --   5.90305782E+01  2.34144332E+01 -2.06852473E+00  1.00109969E+01
  36   36   36     Ti   22  --   6.06414376E+01  1.97111713E+01  3.72069873E-01  1.00694821E+01
------------------------------------------------------------------------------------------------
  Sum                            3.34141808E+03  4.64062294E+02 -2.77877721E-12  2.24000000E+02
```

critic2 took 7.3 s, reading the grids included, with 16 threads (AMD EPYC).

The basins hold 224.000 of the cell's 224 valence electrons, and fill 495.15 of its 495.15 Å³. An atom's charge is the valence count that the calculation gives it, less the electrons N in its basin. Its radius is that of a sphere of the basin's volume.

| Site | Atoms | Fractional position | Valence | N | Charge (e) | Volume (Å³) | Radius (Å) |
| --- | --- | --- | --- | --- | --- | --- | --- |
| K1 | 1 | 0.658 0.713 0.878 | 9 | 8.226 | +0.774 | 20.51 | 1.70 |
| K2 | 1 | 0.026 0.669 0.610 | 9 | 8.202 | +0.798 | 22.56 | 1.75 |
| K3 | 1 | 0.710 0.224 0.980 | 9 | 8.197 | +0.803 | 22.45 | 1.75 |
| K4 | 1 | 0.076 0.186 0.710 | 9 | 8.230 | +0.770 | 20.20 | 1.69 |
| Ti1 | 1 | 0.759 0.899 0.078 | 12 | 9.963 | +2.037 | 7.94 | 1.24 |
| Ti2 | 1 | 0.808 0.548 0.167 | 12 | 9.929 | +2.071 | 7.63 | 1.22 |
| Ti3 | 1 | 0.260 0.403 0.080 | 12 | 9.972 | +2.028 | 7.80 | 1.23 |
| Ti4 | 1 | 0.308 0.048 0.166 | 12 | 9.926 | +2.074 | 7.62 | 1.22 |
| Ti5 | 1 | 0.979 0.278 0.516 | 12 | 10.011 | +1.989 | 8.75 | 1.28 |
| Ti6 | 1 | 0.127 0.205 0.815 | 12 | 10.069 | +1.931 | 8.99 | 1.29 |
| Al1 | 1 | 0.852 0.911 0.262 | 3 | 0.589 | +2.411 | 3.91 | 0.98 |
| Al2 | 1 | 0.394 0.756 0.345 | 3 | 0.590 | +2.410 | 3.88 | 0.98 |
| Al3 | 1 | 0.936 0.929 0.429 | 3 | 0.589 | +2.412 | 3.87 | 0.97 |
| Al4 | 1 | 0.477 0.783 0.512 | 3 | 0.597 | +2.403 | 3.93 | 0.98 |
| Al5 | 1 | 0.606 0.691 0.772 | 3 | 0.619 | +2.381 | 4.33 | 1.01 |
| Al6 | 1 | 0.352 0.412 0.262 | 3 | 0.589 | +2.411 | 3.90 | 0.98 |
| Al7 | 1 | 0.894 0.256 0.345 | 3 | 0.590 | +2.410 | 3.88 | 0.97 |
| Al8 | 1 | 0.435 0.433 0.429 | 3 | 0.591 | +2.409 | 3.88 | 0.97 |
| S1 | 1 | 0.568 0.684 0.695 | 6 | 7.417 | -1.417 | 33.69 | 2.00 |
| S2 | 1 | 0.165 0.213 0.892 | 6 | 7.258 | -1.258 | 32.72 | 1.98 |
| N1 | 1 | 0.746 0.556 0.052 | 5 | 6.500 | -1.500 | 19.19 | 1.66 |
| N2 | 1 | 0.282 0.728 0.125 | 5 | 6.702 | -1.702 | 12.25 | 1.43 |
| N3 | 1 | 0.821 0.899 0.199 | 5 | 6.769 | -1.769 | 13.97 | 1.49 |
| N4 | 1 | 0.362 0.751 0.283 | 5 | 7.401 | -2.401 | 16.89 | 1.59 |
| N5 | 1 | 0.904 0.921 0.366 | 5 | 7.409 | -2.409 | 16.77 | 1.59 |
| N6 | 1 | 0.446 0.770 0.449 | 5 | 7.418 | -2.418 | 16.65 | 1.58 |
| N7 | 1 | 0.987 0.941 0.531 | 5 | 7.008 | -2.008 | 20.94 | 1.71 |
| N8 | 1 | 0.616 0.033 0.793 | 5 | 6.798 | -1.798 | 16.71 | 1.59 |
| N9 | 1 | 0.245 0.060 0.051 | 5 | 6.533 | -1.533 | 16.61 | 1.58 |
| N10 | 1 | 0.782 0.226 0.126 | 5 | 6.705 | -1.705 | 12.25 | 1.43 |
| N11 | 1 | 0.321 0.400 0.200 | 5 | 6.768 | -1.768 | 13.95 | 1.49 |
| N12 | 1 | 0.862 0.251 0.283 | 5 | 7.401 | -2.401 | 16.89 | 1.59 |
| N13 | 1 | 0.404 0.421 0.366 | 5 | 7.408 | -2.408 | 16.78 | 1.59 |
| N14 | 1 | 0.946 0.272 0.450 | 5 | 7.205 | -2.205 | 15.99 | 1.56 |
| N15 | 1 | 0.489 0.453 0.535 | 5 | 6.808 | -1.808 | 18.99 | 1.66 |
| N16 | 1 | 0.116 0.537 0.793 | 5 | 7.016 | -2.016 | 17.89 | 1.62 |

For an error bar the charges were found again in r²SCAN with lighter settings: 500 eV, a 7×5×1 mesh, a grid of 48×80×432 points and no rVV10.

```
* Integrated atomic properties
# Integrable properties 1 to 4
# Id   cp   ncp   Name  Z   mult     Volume            Pop             Lap          electrons
  1    1    1      N    7   --   1.29560377E+02  8.47540674E+00 -7.32855332E-03  6.49803677E+00
  2    2    2      N    7   --   8.27581096E+01  8.69323557E+00 -1.09901375E-01  6.70541039E+00
  3    3    3      N    7   --   9.41604572E+01  8.78616433E+00 -1.59544525E-01  6.76632640E+00
  4    4    4      N    7   --   1.13922116E+02  9.45364331E+00 -5.25037086E-02  7.39939133E+00
  5    5    5      N    7   --   1.13031385E+02  9.43742056E+00  2.58061822E-02  7.40656851E+00
  6    6    6      N    7   --   1.12233693E+02  9.45485225E+00 -1.06759676E-01  7.41486963E+00
  7    7    7      N    7   --   1.41089184E+02  9.00471373E+00  5.76855749E-01  7.00440447E+00
  8    8    8      N    7   --   1.12761382E+02  8.77413986E+00  1.75340522E-01  6.79603921E+00
  9    9    9      N    7   --   1.12072130E+02  8.56173417E+00  4.20184279E-02  6.53210105E+00
  10   10   10     N    7   --   8.27754922E+01  8.68794091E+00 -5.69530347E-02  6.70810379E+00
  11   11   11     N    7   --   9.40285041E+01  8.78097540E+00 -3.62577382E-02  6.76520222E+00
  12   12   12     N    7   --   1.13918326E+02  9.45760029E+00 -6.34098811E-02  7.39921826E+00
  13   13   13     N    7   --   1.13100956E+02  9.43557610E+00 -4.14749155E-02  7.40510466E+00
  14   14   14     N    7   --   1.07815075E+02  9.21769998E+00  7.32138958E-01  7.20226265E+00
  15   15   15     N    7   --   1.28018204E+02  8.79579683E+00  3.39169739E-02  6.80498265E+00
  16   16   16     N    7   --   1.20739379E+02  9.01814686E+00 -1.69201386E-01  7.01486530E+00
  17   17   17     Al   13  --   2.64992915E+01  1.12390609E+01  1.62840594E-01  5.90984084E-01
  18   18   18     Al   13  --   2.63165644E+01  1.04770777E+01  9.24378159E-02  5.92050411E-01
  19   19   19     Al   13  --   2.62096003E+01  1.04182613E+01 -4.82857877E-02  5.90983562E-01
  20   20   20     Al   13  --   2.66899356E+01  1.04342866E+01 -4.53471455E-02  6.00253998E-01
  21   21   21     Al   13  --   2.93183378E+01  1.04489390E+01 -1.32043361E-01  6.20950561E-01
  22   22   22     Al   13  --   2.64668818E+01  1.11116108E+01  6.67781948E-02  5.90950708E-01
  23   23   23     Al   13  --   2.62878129E+01  1.05316144E+01  1.69262843E-01  5.91958482E-01
  24   24   24     Al   13  --   2.62925253E+01  1.05479984E+01  2.08304388E-01  5.93323215E-01
  25   25   25     S    16  --   2.26842228E+02  1.70867819E+01  1.22788460E-01  7.41797317E+00
  26   26   26     S    16  --   2.20460530E+02  1.86517491E+01  1.01380310E-01  7.26185765E+00
  27   27   27     K    19  --   1.38719428E+02  1.79101659E+01 -2.63950376E-02  8.22377233E+00
  28   28   28     K    19  --   1.52108571E+02  1.75392815E+01  7.47798633E-03  8.19821747E+00
  29   29   29     K    19  --   1.51237823E+02  1.79877092E+01  9.25614553E-03  8.19370385E+00
  30   30   30     K    19  --   1.36683470E+02  1.83731318E+01 -1.04720790E-01  8.22750428E+00
  31   31   31     Ti   22  --   5.36723333E+01  1.97766700E+01 -4.46885685E-03  9.96362283E+00
  32   32   32     Ti   22  --   5.14828004E+01  2.04089169E+01 -4.77433130E-02  9.92927446E+00
  33   33   33     Ti   22  --   5.26966409E+01  1.89894133E+01  8.71961745E-03  9.97283711E+00
  34   34   34     Ti   22  --   5.14356188E+01  2.12044916E+01 -3.14782099E-02  9.92655437E+00
  35   35   35     Ti   22  --   5.93408813E+01  2.16396639E+01 -1.33296068E+00  1.00171521E+01
  36   36   36     Ti   22  --   6.06720308E+01  2.01615022E+01  4.14548021E-02  1.00731869E+01
------------------------------------------------------------------------------------------------
  Sum                            3.34141808E+03  4.58973373E+02 -5.11751058E-12  2.23999999E+02
```

critic2 took 6.4 s, reading the grids included, with 16 threads (AMD EPYC).

The error bar is the size of the change in each element's mean. It covers the settings, but neither the functional nor the choice of how to divide space.

| Element | First run (e) | Lighter settings (e) | ± |
| --- | --- | --- | --- |
| K | +0.786 | +0.789 | 0.003 |
| Ti | +2.022 | +2.020 | 0.002 |
| Al | +2.406 | +2.404 | 0.003 |
| S | -1.337 | -1.340 | 0.002 |
| N | -1.991 | -1.989 | 0.002 |

Hirshfeld's rule divides space otherwise. It shares the density at each point among the atoms in proportion to their free, neutral densities, and usually gives smaller charges. Here it was applied to the smooth valence density of the first run.

```
* Integrated atomic properties
# Integrable properties 1 to 4
# Id   cp   ncp   Name  Z   mult     Volume            Pop             Lap          electrons
  1    1    1      N    7   --   6.41453049E+01  7.41393575E+00 -1.72212761E+00  5.39928297E+00
  2    2    2      N    7   --   4.90332627E+01  7.31094002E+00 -2.18690495E+00  5.32856472E+00
  3    3    3      N    7   --   5.17689635E+01  7.37471329E+00 -2.14106472E+00  5.35904667E+00
  4    4    4      N    7   --   5.13467666E+01  7.38891642E+00 -2.73556175E+00  5.33616064E+00
  5    5    5      N    7   --   5.09586277E+01  7.43620161E+00 -2.75336002E+00  5.33566522E+00
  6    6    6      N    7   --   5.05369949E+01  7.39716214E+00 -2.75324803E+00  5.33069680E+00
  7    7    7      N    7   --   6.09969971E+01  7.42203005E+00 -2.17403136E+00  5.39288997E+00
  8    8    8      N    7   --   5.89259564E+01  7.41861898E+00 -2.05548107E+00  5.40196629E+00
  9    9    9      N    7   --   6.16299845E+01  7.39864180E+00 -1.74404936E+00  5.41791930E+00
  10   10   10     N    7   --   4.90232711E+01  7.32187450E+00 -2.19479769E+00  5.32787036E+00
  11   11   11     N    7   --   5.17185442E+01  7.38041120E+00 -2.14170145E+00  5.35869884E+00
  12   12   12     N    7   --   5.13363387E+01  7.38952609E+00 -2.73476636E+00  5.33594880E+00
  13   13   13     N    7   --   5.09689710E+01  7.43563156E+00 -2.75406455E+00  5.33469848E+00
  14   14   14     N    7   --   5.10344182E+01  7.39350074E+00 -2.55220906E+00  5.33947638E+00
  15   15   15     N    7   --   6.12164478E+01  7.42011700E+00 -1.96213815E+00  5.41366431E+00
  16   16   16     N    7   --   5.89611692E+01  7.40756780E+00 -2.27536753E+00  5.38751763E+00
  17   17   17     Al   13  --   9.04773978E+01  1.34716472E+01  2.81873107E+00  2.67130082E+00
  18   18   18     Al   13  --   8.85580662E+01  1.25889179E+01  2.75874399E+00  2.66539840E+00
  19   19   19     Al   13  --   8.81458732E+01  1.23911928E+01  2.75241992E+00  2.66821672E+00
  20   20   20     Al   13  --   9.90821142E+01  1.25492114E+01  2.80715030E+00  2.71990702E+00
  21   21   21     Al   13  --   1.09471837E+02  1.27052723E+01  2.65093061E+00  2.73633612E+00
  22   22   22     Al   13  --   9.03843872E+01  1.36053404E+01  2.81782937E+00  2.67186061E+00
  23   23   23     Al   13  --   8.85973425E+01  1.25596100E+01  2.75716601E+00  2.66663562E+00
  24   24   24     Al   13  --   8.83790383E+01  1.24804765E+01  2.74007304E+00  2.67008094E+00
  25   25   25     S    16  --   1.43051107E+02  1.60504104E+01 -1.28949421E+00  6.36197711E+00
  26   26   26     S    16  --   1.42822431E+02  1.66916119E+01 -1.16458952E+00  6.35800414E+00
  27   27   27     K    19  --   1.78867449E+02  1.87181906E+01  7.27749942E-01  8.69144683E+00
  28   28   28     K    19  --   2.09945500E+02  1.86065305E+01  7.44936757E-01  8.63799854E+00
  29   29   29     K    19  --   2.10489444E+02  1.88109441E+01  8.08542473E-01  8.64759716E+00
  30   30   30     K    19  --   1.76678301E+02  1.92826046E+01  7.34941854E-01  8.70391049E+00
  31   31   31     Ti   22  --   1.11966029E+02  2.44088894E+01  2.45037804E+00  1.15691670E+01
  32   32   32     Ti   22  --   9.47134696E+01  2.08278149E+01  2.55117383E+00  1.15372225E+01
  33   33   33     Ti   22  --   1.05992683E+02  2.26491961E+01  2.53153360E+00  1.15897098E+01
  34   34   34     Ti   22  --   9.47499819E+01  2.11578185E+01  2.55381692E+00  1.15386155E+01
  35   35   35     Ti   22  --   1.28126801E+02  2.49347056E+01  2.02147440E+00  1.14961047E+01
  36   36   36     Ti   22  --   1.27316803E+02  2.12621201E+01  2.10736523E+00  1.15984425E+01
------------------------------------------------------------------------------------------------
  Sum                            3.34141808E+03  4.64062294E+02 -1.46082257E-10  2.24000000E+02
```

critic2 took 22.5 s, reading the grids included, with 16 threads (AMD EPYC).

| Element | Valence | Mean N | Hirshfeld charge (e) | Bader charge (e) |
| --- | --- | --- | --- | --- |
| K | 9 | 8.670 | +0.330 | +0.786 |
| Ti | 12 | 11.555 | +0.445 | +2.022 |
| Al | 3 | 2.684 | +0.316 | +2.406 |
| S | 6 | 6.360 | -0.360 | -1.337 |
| N | 5 | 5.363 | -0.363 | -1.991 |

The nominal charges are oxidation states that were assumed with the composition, and not calculated, so they need not be this structure's. Against them the mean Bader charges are K +0.79 for +1 (79%), Ti +2.02 for +4 (51%), Al +2.41 for +3 (80%), S -1.34 for -2 (67%) and N -1.99 for -3 (66%).

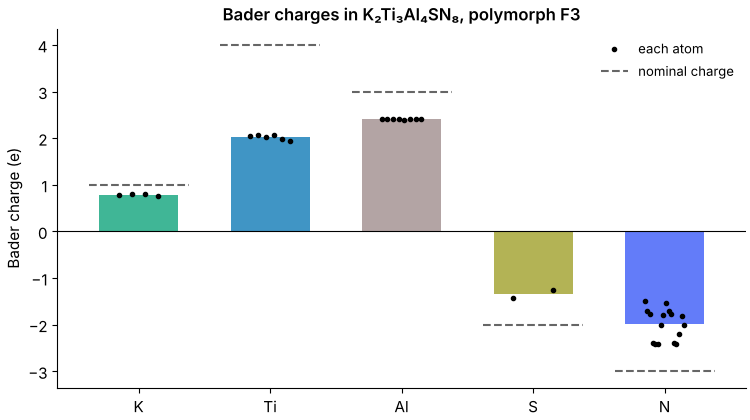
Ordering F1-1 (P1). The Bader charge of each atom (dots) and each element's mean (bars), with the assumed nominal charges (dashed).

Neighbours are pairs with no third atom in the sphere that they span, and within 1.2 times either atom's nearest distance, with each distance scaled by the two covalent radii. A contact with under a fifth of the density of the densest one between the same elements is left out, as is one whose line dips twice. Along each pair's straight line the density of all electrons was interpolated, and its least value found. That lies close to the bond critical point of an unbent bond. It is low where closed shells touch, and higher where electrons are shared. Its place divides the distance into two radii.

| Pair | Distance (Å) | In the cell | Least density (e/Å³) | First radius (Å) | Second radius (Å) |
| --- | --- | --- | --- | --- | --- |
| Ti5–N7 | 1.846 | 1 | 1.056 | 0.94 | 0.90 |
| Ti6–N16 | 1.880 | 1 | 0.968 | 0.96 | 0.92 |
| Ti5–N15 | 1.905 | 2 | 0.893 | 0.97 | 0.93 |
| Ti6–N8 | 1.920 | 1 | 0.864 | 0.96 | 0.96 |
| Ti6–N8 | 1.921 | 1 | 0.863 | 0.96 | 0.96 |
| Ti1–N1 | 1.961 | 1 | 0.791 | 1.00 | 0.96 |
| Ti3–N1 | 1.962 | 1 | 0.789 | 0.98 | 0.98 |
| Ti3–N1 | 1.964 | 1 | 0.787 | 0.98 | 0.98 |
| Ti1–N9 | 1.971 | 1 | 0.773 | 0.99 | 0.99 |
| Ti1–N9 | 1.973 | 1 | 0.769 | 0.99 | 0.99 |
| Ti5–N14 | 1.983 | 1 | 0.762 | 0.99 | 0.99 |
| Ti3–N9 | 1.990 | 1 | 0.739 | 0.99 | 0.99 |
| Ti2–N11 | 2.002 | 1 | 0.726 | 1.00 | 1.00 |
| Ti4–N3 | 2.012 | 1 | 0.709 | 1.01 | 1.01 |
| Ti2–N11 | 2.020 | 1 | 0.695 | 1.01 | 1.01 |
| Ti4–N3 | 2.032 | 1 | 0.675 | 1.02 | 1.02 |
| Ti4–N2 | 2.062 | 1 | 0.619 | 1.03 | 1.03 |
| Ti2–N3 | 2.066 | 1 | 0.622 | 1.03 | 1.03 |
| Ti2–N10 | 2.077 | 1 | 0.596 | 1.04 | 1.04 |
| Ti4–N11 | 2.087 | 1 | 0.591 | 1.04 | 1.04 |
| Ti3–N2 | 2.166 | 1 | 0.484 | 1.06 | 1.10 |
| Ti4–N10 | 2.195 | 1 | 0.455 | 1.08 | 1.12 |
| Ti1–N10 | 2.212 | 1 | 0.435 | 1.08 | 1.13 |
| Ti2–N2 | 2.218 | 1 | 0.431 | 1.09 | 1.13 |
| Ti4–N10 | 2.221 | 1 | 0.428 | 1.09 | 1.13 |
| Ti2–N2 | 2.242 | 1 | 0.408 | 1.10 | 1.14 |
| Ti3–N10 | 2.297 | 1 | 0.357 | 1.13 | 1.17 |
| Ti3–N10 | 2.299 | 1 | 0.356 | 1.13 | 1.17 |
| Ti1–N2 | 2.307 | 1 | 0.349 | 1.13 | 1.18 |
| Ti1–N2 | 2.309 | 1 | 0.348 | 1.13 | 1.18 |
| Al4–N7 | 1.862 | 2 | 0.584 | 0.78 | 1.08 |
| Al8–N6 | 1.867 | 1 | 0.591 | 0.77 | 1.10 |
| Al6–N11 | 1.868 | 1 | 0.569 | 0.78 | 1.08 |
| Al1–N3 | 1.869 | 1 | 0.569 | 0.78 | 1.08 |
| Al8–N13 | 1.870 | 1 | 0.592 | 0.77 | 1.10 |
| Al7–N12 | 1.872 | 1 | 0.589 | 0.77 | 1.10 |
| Al2–N4 | 1.873 | 1 | 0.588 | 0.77 | 1.11 |
| Al3–N5 | 1.877 | 1 | 0.582 | 0.77 | 1.11 |
| Al5–N16 | 1.878 | 2 | 0.571 | 0.77 | 1.11 |
| Al6–N4 | 1.882 | 1 | 0.572 | 0.77 | 1.11 |
| Al7–N5 | 1.882 | 1 | 0.571 | 0.77 | 1.11 |
| Al1–N12 | 1.883 | 1 | 0.571 | 0.77 | 1.11 |
| Al4–N15 | 1.883 | 1 | 0.550 | 0.77 | 1.11 |
| Al3–N6 | 1.885 | 2 | 0.567 | 0.77 | 1.11 |
| Al5–N8 | 1.887 | 1 | 0.547 | 0.77 | 1.11 |
| Al2–N13 | 1.888 | 1 | 0.564 | 0.77 | 1.11 |
| Al4–N6 | 1.888 | 1 | 0.565 | 0.77 | 1.11 |
| Al6–N12 | 1.894 | 2 | 0.556 | 0.78 | 1.12 |
| Al1–N4 | 1.895 | 2 | 0.555 | 0.78 | 1.12 |
| Al2–N5 | 1.895 | 2 | 0.555 | 0.78 | 1.12 |
| Al3–N14 | 1.895 | 1 | 0.550 | 0.78 | 1.12 |
| Al7–N13 | 1.896 | 2 | 0.553 | 0.78 | 1.12 |
| Al8–N14 | 1.899 | 2 | 0.542 | 0.78 | 1.12 |
| Ti6–S2 | 2.307 | 1 | 0.558 | 1.06 | 1.25 |
| Al5–S1 | 2.304 | 1 | 0.381 | 0.85 | 1.45 |
| K3–N1 | 2.733 | 1 | 0.134 | 1.37 | 1.37 |
| K3–N9 | 2.781 | 1 | 0.127 | 1.39 | 1.39 |
| K3–N9 | 2.782 | 1 | 0.126 | 1.39 | 1.39 |
| K2–S1 | 2.991 | 1 | 0.129 | 1.38 | 1.62 |
| K2–S1 | 2.992 | 1 | 0.129 | 1.38 | 1.62 |
| K3–S2 | 3.086 | 1 | 0.107 | 1.42 | 1.67 |
| K3–S2 | 3.087 | 1 | 0.107 | 1.42 | 1.67 |
| K1–S2 | 3.088 | 1 | 0.111 | 1.42 | 1.67 |
| K1–S2 | 3.089 | 1 | 0.111 | 1.42 | 1.67 |
| K1–S2 | 3.096 | 1 | 0.109 | 1.42 | 1.67 |
| K4–S1 | 3.096 | 1 | 0.109 | 1.42 | 1.67 |
| K1–S2 | 3.098 | 1 | 0.109 | 1.43 | 1.67 |
| K4–S1 | 3.098 | 1 | 0.109 | 1.43 | 1.67 |
| K4–S1 | 3.100 | 2 | 0.108 | 1.43 | 1.67 |
| K4–Ti6 | 3.120 | 1 | 0.067 | 1.59 | 1.53 |
| K2–Ti5 | 3.457 | 1 | 0.058 | 1.59 | 1.87 |
| K1–Al5 | 3.166 | 1 | 0.060 | 1.58 | 1.58 |
| K4–Al5 | 3.575 | 1 | 0.052 | 1.64 | 1.93 |
| K4–Al5 | 3.577 | 1 | 0.052 | 1.65 | 1.93 |
| K1–K1 | 3.140 | 1 | 0.047 | 1.57 | 1.57 |
| K2–K2 | 3.140 | 1 | 0.047 | 1.57 | 1.57 |
| K3–K3 | 3.140 | 1 | 0.047 | 1.57 | 1.57 |
| K4–K4 | 3.140 | 1 | 0.047 | 1.57 | 1.57 |

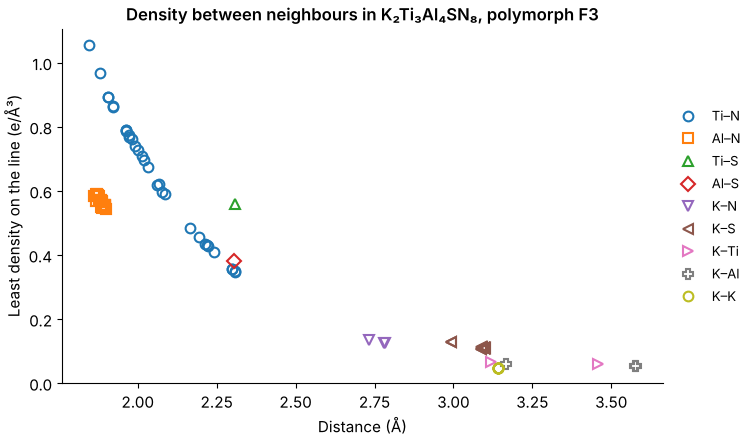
Ordering F1-1 (P1). The least electron density on the straight line between each pair of neighbours, against their distance.

This is the density in e/Å³ along the densest contact of each pair of elements, against the share of the way from the first atom to the second.

| Share | Ti–N, 1.85 Å | Al–N, 1.87 Å | Ti–S, 2.31 Å | Al–S, 2.30 Å | K–N, 2.73 Å | K–S, 2.99 Å | K–Ti, 3.12 Å | K–Al, 3.17 Å | K–K, 3.14 Å |
| --- | --- | --- | --- | --- | --- | --- | --- | --- | --- |
| 0.15 | 15.8 | 23.1 | 10.4 | 12.2 | 4.78 | 4.3 | 4.09 | 4.03 | 4.09 |
| 0.20 | 9.53 | 9.12 | 7.02 | 3.69 | 3.36 | 2.84 | 2.57 | 2.49 | 2.56 |
| 0.25 | 6.93 | 3.48 | 3.9 | 1.2 | 2.02 | 1.51 | 1.3 | 1.23 | 1.29 |
| 0.30 | 4.43 | 1.44 | 1.98 | 0.528 | 1.06 | 0.723 | 0.593 | 0.551 | 0.586 |
| 0.35 | 2.68 | 0.765 | 1.05 | 0.387 | 0.531 | 0.342 | 0.268 | 0.243 | 0.258 |
| 0.40 | 1.69 | 0.597 | 0.671 | 0.396 | 0.272 | 0.181 | 0.132 | 0.117 | 0.118 |
| 0.45 | 1.22 | 0.622 | 0.562 | 0.456 | 0.162 | 0.131 | 0.0807 | 0.0707 | 0.062 |
| 0.50 | 1.06 | 0.736 | 0.587 | 0.549 | 0.134 | 0.141 | 0.0674 | 0.0599 | 0.0473 |
| 0.55 | 1.11 | 0.922 | 0.689 | 0.676 | 0.16 | 0.195 | 0.0738 | 0.0655 | 0.062 |
| 0.60 | 1.33 | 1.2 | 0.847 | 0.839 | 0.236 | 0.295 | 0.101 | 0.0803 | 0.118 |
| 0.65 | 1.69 | 1.57 | 1.04 | 1.03 | 0.38 | 0.461 | 0.176 | 0.101 | 0.258 |
| 0.70 | 2.19 | 2.06 | 1.25 | 1.24 | 0.643 | 0.704 | 0.404 | 0.132 | 0.586 |
| 0.75 | 2.84 | 2.69 | 1.49 | 1.47 | 1.11 | 1.01 | 1.12 | 0.215 | 1.29 |
| 0.80 | 3.58 | 3.41 | 2.41 | 2.41 | 1.85 | 1.33 | 3.13 | 0.643 | 2.56 |
| 0.85 | 4.96 | 4.74 | 8.84 | 8.89 | 2.89 | 2.59 | 7.44 | 3.13 | 4.09 |

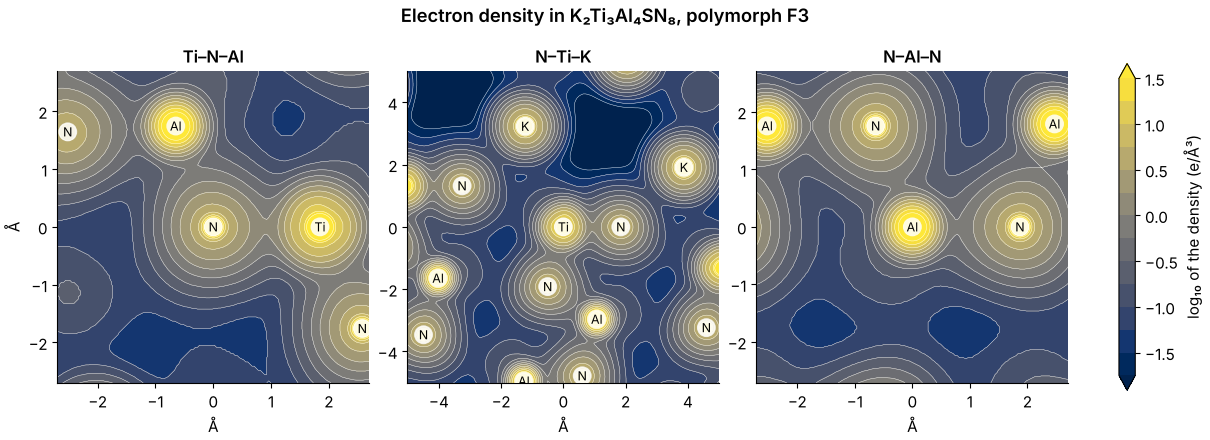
Ordering F1-1 (P1). The density of all electrons in planes through Ti–N–Al, N–Ti–K and N–Al–N, with contours a quarter of a decade apart. Atoms within 0.35 Å of a plane are labelled.

The electron localisation function, ELF, is near 1 where electrons pair, 0.5 in a uniform gas, and near 0 between closed shells. It was found from the smooth valence orbitals on a grid of 20×32×180 points, so it is only qualitative near a nucleus, and means nothing inside the cores. These are its values along the same lines.

| Share | Ti–N | Al–N | Ti–S | Al–S | K–N | K–S | K–Ti | K–Al | K–K |
| --- | --- | --- | --- | --- | --- | --- | --- | --- | --- |
| 0.25 | 0.78 | 0.32 | 0.76 | 0.46 | 0.87 | 0.86 | 0.85 | 0.85 | 0.86 |
| 0.30 | 0.73 | 0.55 | 0.59 | 0.69 | 0.83 | 0.76 | 0.75 | 0.75 | 0.79 |
| 0.35 | 0.60 | 0.71 | 0.36 | 0.80 | 0.66 | 0.43 | 0.44 | 0.42 | 0.56 |
| 0.40 | 0.43 | 0.81 | 0.22 | 0.85 | 0.29 | 0.11 | 0.12 | 0.11 | 0.21 |
| 0.45 | 0.31 | 0.85 | 0.28 | 0.87 | 0.07 | 0.05 | 0.03 | 0.03 | 0.02 |
| 0.50 | 0.36 | 0.87 | 0.51 | 0.88 | 0.05 | 0.14 | 0.03 | 0.03 | 0.01 |
| 0.55 | 0.53 | 0.88 | 0.72 | 0.88 | 0.16 | 0.45 | 0.03 | 0.05 | 0.02 |
| 0.60 | 0.71 | 0.88 | 0.82 | 0.88 | 0.46 | 0.73 | 0.03 | 0.08 | 0.21 |
| 0.65 | 0.82 | 0.88 | 0.84 | 0.87 | 0.71 | 0.83 | 0.06 | 0.09 | 0.56 |
| 0.70 | 0.83 | 0.85 | 0.82 | 0.83 | 0.81 | 0.86 | 0.20 | 0.09 | 0.79 |
| 0.75 | 0.78 | 0.78 | 0.74 | 0.75 | 0.84 | 0.85 | 0.59 | 0.06 | 0.86 |

| Pair | Mean ELF where the density is least |
| --- | --- |
| Ti–N | 0.27 |
| Al–N | 0.81 |
| Ti–S | 0.32 |
| Al–S | 0.82 |
| K–N | 0.05 |
| K–S | 0.05 |
| K–Ti | 0.03 |
| K–Al | 0.03 |
| K–K | 0.01 |

Only the outer shell of Al counts in this ELF, which raises it beside that element even where a bond is ionic. A high value there doesn't show covalent bonding.

Its maxima above 0.6 that lie over 0.45 Å from every nucleus mark bonding pairs, lone pairs, or the closed outer shell of an anion or a cation. One this close to a heavy atom can lie inside its core. In a void with almost no density the function is unreliable. Those over 0.5 Å beyond the nearest atom's covalent radius aren't listed. This is the highest beside each site.

| Nearest site | ELF | Fractional position | Distance (Å) | Next nearest | Its distance (Å) |
| --- | --- | --- | --- | --- | --- |
| S1 | 0.89 | 0.550 0.531 0.683 | 0.87 | K4 | 2.52 |
| N12 | 0.88 | 0.050 0.312 0.272 | 0.76 | Al6 | 1.14 |
| N4 | 0.88 | 0.550 0.812 0.272 | 0.76 | Al1 | 1.14 |
| N6 | 0.88 | 0.250 0.844 0.439 | 0.78 | Al3 | 1.11 |
| N13 | 0.88 | 0.400 0.562 0.361 | 0.77 | Al2 | 1.13 |
| N5 | 0.88 | 0.900 0.062 0.361 | 0.76 | Al7 | 1.13 |
| N14 | 0.88 | 0.950 0.125 0.444 | 0.79 | Al3 | 1.12 |
| N3 | 0.88 | 0.850 0.906 0.222 | 0.68 | Al1 | 1.19 |
| N11 | 0.88 | 0.350 0.406 0.222 | 0.68 | Al6 | 1.19 |
| S2 | 0.88 | 0.200 0.344 0.911 | 0.90 | K3 | 2.64 |
| N16 | 0.88 | 0.300 0.594 0.783 | 0.72 | Al5 | 1.16 |
| K2 | 0.88 | 0.050 0.562 0.622 | 0.67 | S1 | 2.73 |
| N8 | 0.88 | 0.600 0.906 0.783 | 0.72 | Al5 | 1.17 |
| K3 | 0.88 | 0.700 0.094 0.972 | 0.72 | N9 | 2.83 |
| K1 | 0.88 | 0.650 0.688 0.900 | 0.68 | S2 | 2.92 |
| K4 | 0.88 | 0.000 0.094 0.722 | 0.66 | N8 | 2.51 |
| N7 | 0.88 | 0.200 0.875 0.528 | 0.77 | Al4 | 1.11 |
| Ti5 | 0.87 | 0.000 0.281 0.533 | 0.52 | N15 | 1.78 |
| Ti6 | 0.87 | 0.000 0.250 0.822 | 0.53 | N16 | 1.81 |
| N15 | 0.87 | 0.500 0.594 0.528 | 0.78 | Al4 | 1.11 |
| Ti3 | 0.85 | 0.400 0.375 0.089 | 0.53 | N10 | 1.78 |
| Ti1 | 0.85 | 0.650 0.875 0.089 | 0.50 | N2 | 1.82 |
| Ti4 | 0.85 | 0.200 0.094 0.156 | 0.52 | N10 | 1.70 |
| Ti2 | 0.85 | 0.700 0.594 0.156 | 0.54 | N2 | 1.71 |
| N1 | 0.85 | 0.600 0.469 0.044 | 0.67 | Ti3 | 1.59 |
| N9 | 0.85 | 0.400 0.000 0.039 | 0.69 | Ti1 | 1.68 |
| N2 | 0.84 | 0.250 0.688 0.106 | 0.63 | Ti3 | 1.67 |
| N10 | 0.84 | 0.800 0.188 0.106 | 0.64 | Ti1 | 1.71 |

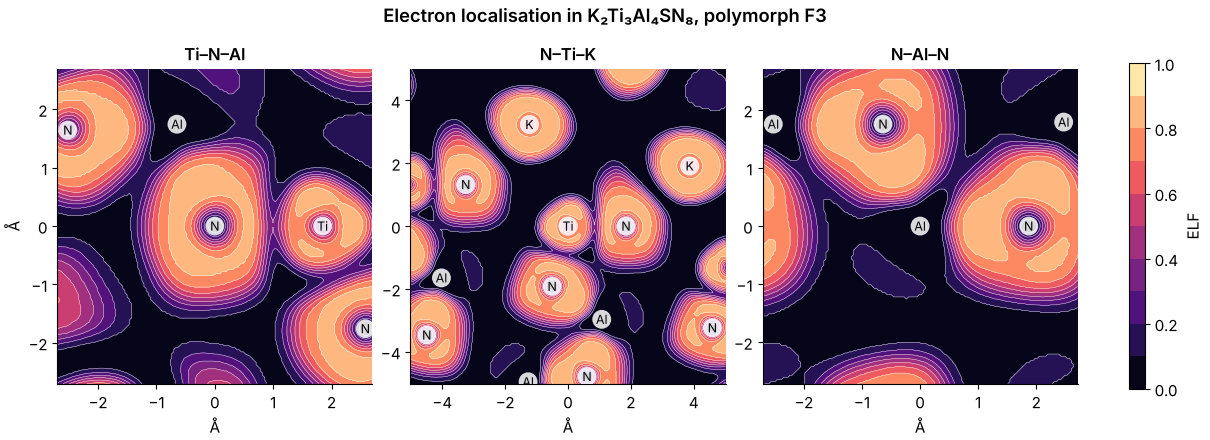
Ordering F1-1 (P1). The electron localisation function of the valence electrons in planes through Ti–N–Al, N–Ti–K and N–Al–N. Atoms within 0.35 Å of a plane are labelled, and values inside their cores mean nothing. Any specks or ragged edges where the density is low are numerical noise.

VASP averages an electron's electrostatic energy in the smooth density over a small sphere round each nucleus. Between atoms of one element, a lower energy tends to bind the core electrons more tightly. It isn't a core level, which also feels exchange and correlation, and the true shape of the atom's own shells inside its sphere. So calculated core levels can split by more or less. These are VASP's values in eV, with the atoms in order of atomic number.

```
 average (electrostatic) potential at core
       1-118.5798       2-119.2591       3-118.7581       4-118.4477       5-118.8038
       6-119.1061       7-119.2154       8-118.6844       9-118.5681      10-119.2450
      11-118.7724      12-118.4559      13-118.8438      14-119.4494      15-119.5584
      16-118.4342      17 -75.2948      18 -75.5758      19 -75.9395      20 -76.0338
      21 -75.5857      22 -75.2960      23 -75.5783      24 -76.0260      25-136.6242
      26-136.4631      27 -79.9952      28 -80.9040      29 -80.0395      30 -80.0683
      31-103.0288      32-103.4451      33-102.9623      34-103.4449      35-103.2416
      36-102.4694
```

| Site | Energy at the core (eV) | Below the element's mean (eV) | Madelung potential of the Bader charges (V) | Of the nominal charges (V) |
| --- | --- | --- | --- | --- |
| K1 | -79.995 | -0.26 | -7.89 | -14.94 |
| K2 | -80.904 | +0.65 | -8.47 | -18.29 |
| K3 | -80.040 | -0.21 | -9.19 | -15.49 |
| K4 | -80.068 | -0.18 | -7.87 | -18.89 |
| Ti1 | -103.029 | -0.07 | -24.13 | -37.41 |
| Ti2 | -103.445 | +0.35 | -23.52 | -30.54 |
| Ti3 | -102.962 | -0.14 | -23.94 | -37.16 |
| Ti4 | -103.445 | +0.35 | -23.62 | -30.63 |
| Ti5 | -103.242 | +0.14 | -23.98 | -45.03 |
| Ti6 | -102.469 | -0.63 | -24.07 | -48.97 |
| Al1 | -75.295 | -0.37 | -27.48 | -29.71 |
| Al2 | -75.576 | -0.09 | -27.18 | -31.39 |
| Al3 | -75.939 | +0.27 | -27.16 | -33.18 |
| Al4 | -76.034 | +0.37 | -27.97 | -38.73 |
| Al5 | -75.586 | -0.08 | -27.98 | -44.98 |
| Al6 | -75.296 | -0.37 | -27.48 | -29.72 |
| Al7 | -75.578 | -0.09 | -27.16 | -31.42 |
| Al8 | -76.026 | +0.36 | -26.87 | -32.89 |
| S1 | -136.624 | +0.08 | +9.99 | +4.73 |
| S2 | -136.463 | -0.08 | +8.28 | +10.29 |
| N1 | -118.580 | -0.31 | +16.22 | +38.22 |
| N2 | -119.259 | +0.37 | +20.31 | +50.86 |
| N3 | -118.758 | -0.13 | +22.74 | +49.26 |
| N4 | -118.448 | -0.44 | +32.67 | +44.96 |
| N5 | -118.804 | -0.08 | +33.22 | +43.27 |
| N6 | -119.106 | +0.22 | +33.22 | +41.46 |
| N7 | -119.215 | +0.33 | +24.70 | +34.23 |
| N8 | -118.684 | -0.20 | +20.88 | +30.59 |
| N9 | -118.568 | -0.32 | +16.61 | +38.10 |
| N10 | -119.245 | +0.36 | +20.32 | +50.86 |
| N11 | -118.772 | -0.11 | +22.78 | +49.36 |
| N12 | -118.456 | -0.43 | +32.68 | +44.97 |
| N13 | -118.844 | -0.04 | +33.28 | +43.31 |
| N14 | -119.449 | +0.56 | +30.15 | +42.36 |
| N15 | -119.558 | +0.67 | +21.92 | +34.83 |
| N16 | -118.434 | -0.45 | +23.75 | +29.55 |

The Madelung potentials are Ewald sums over point charges at the other nuclei. A higher one binds electrons more tightly, but it leaves out the atom's own charge and the shapes of its neighbours, so it need not follow small shifts. Their energy, E = ½ Σ qV, is -23.70 eV per atom with the Bader charges and -53.21 with the nominal ones.

### Ordering F3-4 (P1)

The cell has 36 atoms, and these vectors in Å, which fix the axes x, y and z and all fractional coordinates: a₁ = (3.1402, -0.0004, 0.0001); a₂ = (0.0006, 5.2642, -0.0009); a₃ = (1.5694, 1.2125, 29.9627). The density is that of r²SCAN+rVV10 in VASP at 600 eV, on an 11×6×1 mesh of k-points, and is tabulated on a grid of 54×90×512 points.

```
       N       E                     dE             d eps       ncg     rms          rms(c)
DAV:   1     0.441895577778E+04    0.44190E+04   -0.10044E+05 10776   0.177E+03
DAV:   2     0.538925103488E+03   -0.38800E+04   -0.37052E+04 17572   0.110E+03
DAV:   3    -0.368967433811E+03   -0.90789E+03   -0.85184E+03 19800   0.558E+02
DAV:   4    -0.527480214103E+03   -0.15851E+03   -0.14546E+03 19856   0.199E+02
DAV:   5    -0.552085315479E+03   -0.24605E+02   -0.23735E+02 19856   0.119E+02
DAV:   6    -0.556605179268E+03   -0.45199E+01   -0.44131E+01 19856   0.336E+01    0.497E+01
DAV:   7    -0.447993476942E+03    0.10861E+03   -0.20240E+01 17432   0.352E+01    0.450E+01
DAV:   8    -0.395465562008E+03    0.52528E+02   -0.46849E+02 18144   0.104E+02    0.373E+01
DAV:   9    -0.392028695000E+03    0.34369E+01   -0.87482E+01 18504   0.817E+01    0.206E+01
DAV:  10    -0.391497991476E+03    0.53070E+00   -0.75849E+00 19768   0.173E+01    0.177E+01
DAV:  11    -0.391244267031E+03    0.25372E+00   -0.30441E+00 18480   0.110E+01    0.169E+01
DAV:  12    -0.391403813097E+03   -0.15955E+00   -0.88650E+00 18128   0.136E+01    0.124E+01
DAV:  13    -0.391105355513E+03    0.29846E+00   -0.13901E+00 18496   0.715E+00    0.903E+00
DAV:  14    -0.390648190996E+03    0.45716E+00   -0.98419E-01 18064   0.601E+00    0.502E+00
DAV:  15    -0.390587800630E+03    0.60390E-01   -0.38615E-01 18376   0.290E+00    0.426E+00
DAV:  16    -0.390157714293E+03    0.43009E+00   -0.31568E-01 18968   0.396E+00    0.288E+00
DAV:  17    -0.389868723065E+03    0.28899E+00   -0.90918E-01 18320   0.569E+00    0.165E+00
DAV:  18    -0.389898591576E+03   -0.29869E-01   -0.31120E-01 17816   0.255E+00    0.155E+00
DAV:  19    -0.389904755533E+03   -0.61640E-02   -0.17436E-02 19208   0.964E-01    0.153E+00
DAV:  20    -0.389904204486E+03    0.55105E-03   -0.29684E-03 17968   0.331E-01    0.153E+00
DAV:  21    -0.389889755346E+03    0.14449E-01   -0.23925E-02 18400   0.107E+00    0.148E+00
DAV:  22    -0.389916105549E+03   -0.26350E-01   -0.18443E-01 18608   0.264E+00    0.218E+00
DAV:  23    -0.389929022955E+03   -0.12917E-01   -0.13741E-01 17552   0.167E+00    0.225E+00
DAV:  24    -0.389944349287E+03   -0.15326E-01   -0.22716E-02 19208   0.787E-01    0.242E+00
DAV:  25    -0.389988942804E+03   -0.44594E-01   -0.15484E-02 18400   0.596E-01    0.278E+00
DAV:  26    -0.389908348247E+03    0.80595E-01   -0.33904E-02 17256   0.104E+00    0.217E+00
DAV:  27    -0.389880924307E+03    0.27424E-01   -0.32297E-02 18248   0.653E-01    0.180E+00
DAV:  28    -0.389791967549E+03    0.88957E-01   -0.14113E-01 16680   0.181E+00    0.920E-01
DAV:  29    -0.389759218004E+03    0.32750E-01   -0.12545E-01 18080   0.185E+00    0.798E-01
DAV:  30    -0.389751899667E+03    0.73183E-02   -0.31192E-02 17752   0.121E+00    0.559E-01
DAV:  31    -0.389751973033E+03   -0.73365E-04   -0.14610E-02 17924   0.795E-01    0.469E-01
DAV:  32    -0.389749219356E+03    0.27537E-02   -0.18441E-02 17416   0.829E-01    0.596E-01
DAV:  33    -0.389739860461E+03    0.93589E-02   -0.11163E-02 17982   0.759E-01    0.415E-01
DAV:  34    -0.389737769717E+03    0.20907E-02   -0.31050E-02 17104   0.905E-01    0.368E-01
DAV:  35    -0.389735345940E+03    0.24238E-02   -0.68715E-03 18222   0.537E-01    0.315E-01
DAV:  36    -0.389732486079E+03    0.28599E-02   -0.36184E-03 17968   0.546E-01    0.262E-01
DAV:  37    -0.389730764412E+03    0.17217E-02   -0.51597E-03 17976   0.417E-01    0.208E-01
DAV:  38    -0.389730767403E+03   -0.29912E-05   -0.20619E-03 16656   0.200E-01    0.220E-01
DAV:  39    -0.389730517021E+03    0.25038E-03   -0.15025E-04 15224   0.866E-02    0.213E-01
DAV:  40    -0.389730088826E+03    0.42819E-03   -0.14505E-03 17848   0.340E-01    0.238E-01
DAV:  41    -0.389729412607E+03    0.67622E-03   -0.13856E-03 16768   0.213E-01    0.173E-01
DAV:  42    -0.389729106526E+03    0.30608E-03   -0.82458E-04 16520   0.133E-01    0.114E-01
DAV:  43    -0.389728936202E+03    0.17032E-03   -0.32739E-04 16872   0.161E-01    0.101E-01
DAV:  44    -0.389728759215E+03    0.17699E-03   -0.82972E-04 15968   0.146E-01    0.481E-02
DAV:  45    -0.389728752240E+03    0.69755E-05   -0.15843E-04 15416   0.762E-02    0.416E-02
DAV:  46    -0.389728772247E+03   -0.20007E-04   -0.26042E-04 15304   0.106E-01    0.592E-02
DAV:  47    -0.389728799198E+03   -0.26951E-04   -0.14398E-04 14552   0.101E-01    0.704E-02
DAV:  48    -0.389728766403E+03    0.32795E-04   -0.13277E-04 14152   0.549E-02    0.584E-02
DAV:  49    -0.389728745503E+03    0.20901E-04   -0.73049E-06  7208   0.329E-02    0.532E-02
DAV:  50    -0.389728689855E+03    0.55647E-04   -0.20852E-04 15496   0.667E-02    0.206E-02
DAV:  51    -0.389728691573E+03   -0.17178E-05   -0.41322E-05  9752   0.631E-02
   1 F= -.38972869E+03 E0= -.38972259E+03  d E =-.122059E-01
```

This is critic2's table, with the atoms in order of atomic number. Volumes are in bohr³, each of 0.14818 Å³. The last column has the valence electrons in each basin, and the columns cp, ncp and mult, which label the sites, aren't used. Nor are Pop and Lap, the sums of the whole density and its Laplacian, which the cusps spoil.

```
* Integrated atomic properties
# Integrable properties 1 to 4
# Id   cp   ncp   Name  Z   mult     Volume            Pop             Lap          electrons
  1    1    1      N    7   --   1.28612567E+02  8.49043716E+00  3.18085830E-02  6.50028639E+00
  2    2    2      N    7   --   8.26614470E+01  8.69356281E+00 -4.23025152E-02  6.70307980E+00
  3    3    3      N    7   --   9.43572559E+01  8.77789030E+00  6.22895188E-03  6.76969193E+00
  4    4    4      N    7   --   1.13990279E+02  9.43866569E+00 -3.30270101E-01  7.40136996E+00
  5    5    5      N    7   --   1.12968381E+02  9.44869582E+00 -8.05181366E-02  7.40791841E+00
  6    6    6      N    7   --   1.07106623E+02  9.32075374E+00 -3.50032656E-01  7.20289344E+00
  7    7    7      N    7   --   1.45822749E+02  8.79900682E+00 -1.67884116E-02  6.78903995E+00
  8    8    8      N    7   --   1.19727408E+02  9.05972711E+00 -4.59211187E-02  7.00467933E+00
  9    9    9      N    7   --   1.12318686E+02  8.54169094E+00  8.58315787E-02  6.53342701E+00
  10   10   10     N    7   --   8.26680508E+01  8.69373485E+00  2.02740307E-02  6.70570619E+00
  11   11   11     N    7   --   9.41992322E+01  8.77715230E+00 -7.12911622E-02  6.76886711E+00
  12   12   12     N    7   --   1.14026609E+02  9.43888266E+00 -3.39614829E-01  7.40142083E+00
  13   13   13     N    7   --   1.13382363E+02  9.45291450E+00 -2.83739703E-01  7.40863601E+00
  14   14   14     N    7   --   1.13367193E+02  9.48883871E+00  1.07535799E-01  7.41773432E+00
  15   15   15     N    7   --   1.25528818E+02  9.02926195E+00 -4.92981967E-02  7.01340319E+00
  16   16   16     N    7   --   1.13087855E+02  8.79324702E+00 -7.32415872E-02  6.78789594E+00
  17   17   17     Al   13  --   2.63936330E+01  1.04905480E+01  8.48235729E-02  5.88515142E-01
  18   18   18     Al   13  --   2.62005731E+01  1.04985108E+01  2.13535131E-01  5.89363656E-01
  19   19   19     Al   13  --   2.61083539E+01  1.03534589E+01  1.43164779E-01  5.90448232E-01
  20   20   20     Al   13  --   2.63463752E+01  1.04849769E+01  1.13779119E-01  5.88554471E-01
  21   21   21     Al   13  --   2.61878154E+01  1.05106946E+01  1.33813315E-01  5.89971591E-01
  22   22   22     Al   13  --   2.62030194E+01  1.05285357E+01  5.74820441E-01  5.89751583E-01
  23   23   23     Al   13  --   2.70553554E+01  1.03906138E+01  4.82542779E-02  5.96525984E-01
  24   24   24     Al   13  --   2.91523264E+01  1.04565183E+01  2.66946985E-01  6.19174833E-01
  25   25   25     S    16  --   2.23073042E+02  1.71177476E+01  1.81552541E-01  7.29658268E+00
  26   26   26     S    16  --   2.25635461E+02  1.77223909E+01  5.92575961E-02  7.39943845E+00
  27   27   27     K    19  --   1.38357633E+02  1.81933150E+01  1.58465275E-01  8.22276429E+00
  28   28   28     K    19  --   1.54349090E+02  1.91542700E+01 -2.67494896E-01  8.20205876E+00
  29   29   29     K    19  --   1.50893006E+02  1.81099272E+01 -1.15630710E-01  8.19819960E+00
  30   30   30     K    19  --   1.35904504E+02  1.87409193E+01  3.70084115E-03  8.23267972E+00
  31   31   31     Ti   22  --   5.34544238E+01  1.97919387E+01 -2.90073764E-02  9.96182211E+00
  32   32   32     Ti   22  --   5.13887939E+01  1.99031672E+01 -8.82890358E-03  9.92795050E+00
  33   33   33     Ti   22  --   5.72737688E+01  1.93517231E+01  9.20638172E-02  1.00256618E+01
  34   34   34     Ti   22  --   6.08782931E+01  1.92039000E+01 -2.28654654E-01  1.00689470E+01
  35   35   35     Ti   22  --   5.25035346E+01  2.12732716E+01 -2.54482326E-02  9.97089450E+00
  36   36   36     Ti   22  --   5.13316250E+01  1.94363713E+01  3.22265571E-02  9.92464567E+00
------------------------------------------------------------------------------------------------
  Sum                            3.34251614E+03  4.55957261E+02  1.08552056E-12  2.24000000E+02
```

critic2 took 9.0 s, reading the grids included, with 16 threads (AMD EPYC).

The basins hold 224.000 of the cell's 224 valence electrons, and fill 495.31 of its 495.31 Å³. An atom's charge is the valence count that the calculation gives it, less the electrons N in its basin. Its radius is that of a sphere of the basin's volume.

| Site | Atoms | Fractional position | Valence | N | Charge (e) | Volume (Å³) | Radius (Å) |
| --- | --- | --- | --- | --- | --- | --- | --- |
| K1 | 1 | 0.770 0.300 0.441 | 9 | 8.223 | +0.777 | 20.50 | 1.70 |
| K2 | 1 | 0.403 0.355 0.172 | 9 | 8.202 | +0.798 | 22.87 | 1.76 |
| K3 | 1 | 0.717 0.787 0.542 | 9 | 8.198 | +0.802 | 22.36 | 1.75 |
| K4 | 1 | 0.354 0.831 0.273 | 9 | 8.233 | +0.767 | 20.14 | 1.69 |
| Ti1 | 1 | 0.667 0.103 0.639 | 12 | 9.962 | +2.038 | 7.92 | 1.24 |
| Ti2 | 1 | 0.622 0.444 0.728 | 12 | 9.928 | +2.072 | 7.62 | 1.22 |
| Ti3 | 1 | 0.949 0.173 0.075 | 12 | 10.026 | +1.974 | 8.49 | 1.27 |
| Ti4 | 1 | 0.824 0.316 0.335 | 12 | 10.069 | +1.931 | 9.02 | 1.29 |
| Ti5 | 1 | 0.166 0.599 0.641 | 12 | 9.971 | +2.029 | 7.78 | 1.23 |
| Ti6 | 1 | 0.123 0.945 0.727 | 12 | 9.925 | +2.075 | 7.61 | 1.22 |
| Al1 | 1 | 0.575 0.070 0.823 | 3 | 0.589 | +2.412 | 3.91 | 0.98 |
| Al2 | 1 | 0.033 0.217 0.906 | 3 | 0.589 | +2.411 | 3.88 | 0.98 |
| Al3 | 1 | 0.492 0.029 0.990 | 3 | 0.590 | +2.410 | 3.87 | 0.97 |
| Al4 | 1 | 0.075 0.570 0.823 | 3 | 0.589 | +2.411 | 3.90 | 0.98 |
| Al5 | 1 | 0.533 0.716 0.906 | 3 | 0.590 | +2.410 | 3.88 | 0.97 |
| Al6 | 1 | 0.991 0.535 0.990 | 3 | 0.590 | +2.410 | 3.88 | 0.98 |
| Al7 | 1 | 0.449 0.672 0.075 | 3 | 0.597 | +2.404 | 4.01 | 0.99 |
| Al8 | 1 | 0.302 0.816 0.377 | 3 | 0.619 | +2.381 | 4.32 | 1.01 |
| S1 | 1 | 0.862 0.335 0.257 | 6 | 7.297 | -1.297 | 33.06 | 1.99 |
| S2 | 1 | 0.264 0.798 0.453 | 6 | 7.399 | -1.399 | 33.44 | 2.00 |
| N1 | 1 | 0.680 0.449 0.613 | 5 | 6.500 | -1.500 | 19.06 | 1.66 |
| N2 | 1 | 0.144 0.269 0.687 | 5 | 6.703 | -1.703 | 12.25 | 1.43 |
| N3 | 1 | 0.606 0.090 0.761 | 5 | 6.770 | -1.770 | 13.98 | 1.49 |
| N4 | 1 | 0.064 0.228 0.844 | 5 | 7.401 | -2.401 | 16.89 | 1.59 |
| N5 | 1 | 0.523 0.049 0.927 | 5 | 7.408 | -2.408 | 16.74 | 1.59 |
| N6 | 1 | 0.981 0.190 0.010 | 5 | 7.203 | -2.203 | 15.87 | 1.56 |
| N7 | 1 | 0.439 0.004 0.096 | 5 | 6.789 | -1.789 | 21.61 | 1.73 |
| N8 | 1 | 0.813 0.976 0.356 | 5 | 7.005 | -2.005 | 17.74 | 1.62 |
| N9 | 1 | 0.181 0.945 0.612 | 5 | 6.533 | -1.533 | 16.64 | 1.58 |
| N10 | 1 | 0.643 0.771 0.687 | 5 | 6.706 | -1.706 | 12.25 | 1.43 |
| N11 | 1 | 0.106 0.589 0.761 | 5 | 6.769 | -1.769 | 13.96 | 1.49 |
| N12 | 1 | 0.564 0.728 0.844 | 5 | 7.401 | -2.401 | 16.90 | 1.59 |
| N13 | 1 | 0.022 0.550 0.927 | 5 | 7.409 | -2.409 | 16.80 | 1.59 |
| N14 | 1 | 0.481 0.690 0.011 | 5 | 7.418 | -2.418 | 16.80 | 1.59 |
| N15 | 1 | 0.939 0.506 0.094 | 5 | 7.013 | -2.013 | 18.60 | 1.64 |
| N16 | 1 | 0.313 0.481 0.356 | 5 | 6.788 | -1.788 | 16.76 | 1.59 |

For an error bar the charges were found again in r²SCAN with lighter settings: 500 eV, a 7×5×1 mesh, a grid of 48×80×432 points and no rVV10.

```
* Integrated atomic properties
# Integrable properties 1 to 4
# Id   cp   ncp   Name  Z   mult     Volume            Pop             Lap          electrons
  1    1    1      N    7   --   1.28889721E+02  8.49891094E+00 -1.28763370E-01  6.49875156E+00
  2    2    2      N    7   --   8.27281938E+01  8.68258170E+00 -1.70710822E-01  6.70610243E+00
  3    3    3      N    7   --   9.41817282E+01  8.76973311E+00 -8.01854685E-03  6.76731261E+00
  4    4    4      N    7   --   1.13915302E+02  9.43511655E+00  3.31315332E-02  7.39911597E+00
  5    5    5      N    7   --   1.12845414E+02  9.45144412E+00  1.45445989E-01  7.40519765E+00
  6    6    6      N    7   --   1.07041029E+02  9.26081506E+00  1.98548271E-01  7.20039185E+00
  7    7    7      N    7   --   1.45921245E+02  8.80301978E+00  4.36870721E-02  6.78547451E+00
  8    8    8      N    7   --   1.19758553E+02  9.04864341E+00  1.14104519E-02  7.00223237E+00
  9    9    9      N    7   --   1.12425713E+02  8.50875189E+00  1.20297704E-01  6.53299458E+00
  10   10   10     N    7   --   8.27464305E+01  8.70432659E+00 -4.47418931E-02  6.70916295E+00
  11   11   11     N    7   --   9.40238058E+01  8.77835343E+00  2.02297759E-01  6.76651398E+00
  12   12   12     N    7   --   1.13952743E+02  9.43448360E+00  6.03711692E-02  7.39909377E+00
  13   13   13     N    7   --   1.13260004E+02  9.46949965E+00 -1.76186284E-01  7.40603756E+00
  14   14   14     N    7   --   1.13228671E+02  9.50655285E+00 -5.72659496E-02  7.41467964E+00
  15   15   15     N    7   --   1.25521729E+02  9.01944234E+00 -1.07570033E-01  7.01116218E+00
  16   16   16     N    7   --   1.13119928E+02  8.80826404E+00  2.04713578E-01  6.78494288E+00
  17   17   17     Al   13  --   2.65101862E+01  1.02506504E+01 -3.95909542E-02  5.91211034E-01
  18   18   18     Al   13  --   2.63162921E+01  1.02587467E+01 -2.72648809E-02  5.91867289E-01
  19   19   19     Al   13  --   2.62267913E+01  1.02725595E+01  2.28117790E-02  5.93122002E-01
  20   20   20     Al   13  --   2.64634137E+01  1.02464110E+01 -2.10137740E-01  5.91283258E-01
  21   21   21     Al   13  --   2.63009031E+01  1.02755311E+01 -1.15278992E-01  5.92461713E-01
  22   22   22     Al   13  --   2.63184360E+01  1.04305120E+01  1.09757506E-01  5.92217350E-01
  23   23   23     Al   13  --   2.72849060E+01  1.03375014E+01 -5.34159969E-02  5.99859252E-01
  24   24   24     Al   13  --   2.92357457E+01  1.05266720E+01 -5.65978269E-02  6.21434892E-01
  25   25   25     S    16  --   2.22450928E+02  1.73051789E+01 -1.01229361E-01  7.29929238E+00
  26   26   26     S    16  --   2.24528015E+02  1.74205996E+01  1.87429627E-01  7.39812996E+00
  27   27   27     K    19  --   1.38912300E+02  1.81082641E+01  1.88258115E-01  8.21983346E+00
  28   28   28     K    19  --   1.53801754E+02  1.76150425E+01 -5.56645567E-02  8.19783545E+00
  29   29   29     K    19  --   1.50394687E+02  1.83580147E+01 -4.27760531E-02  8.19389935E+00
  30   30   30     K    19  --   1.36480672E+02  1.83375217E+01 -1.24350553E-01  8.23023619E+00
  31   31   31     Ti   22  --   5.36791680E+01  2.07824562E+01 -8.57541629E-02  9.96367519E+00
  32   32   32     Ti   22  --   5.14657723E+01  1.90738979E+01  2.65390094E-02  9.92915146E+00
  33   33   33     Ti   22  --   5.75806980E+01  1.91420313E+01  3.84742279E-04  1.00324443E+01
  34   34   34     Ti   22  --   6.09167433E+01  1.93076920E+01 -2.48001701E-02  1.00734193E+01
  35   35   35     Ti   22  --   5.26726075E+01  2.56743856E+01  1.94248695E-02  9.97287370E+00
  36   36   36     Ti   22  --   5.14159144E+01  1.94999995E+01  5.56089729E-02  9.92658922E+00
------------------------------------------------------------------------------------------------
  Sum                            3.34251614E+03  4.57403607E+02  6.27657648E-13  2.24000003E+02
```

critic2 took 7.7 s, reading the grids included, with 16 threads (AMD EPYC).

The error bar is the size of the change in each element's mean. It covers the settings, but neither the functional nor the choice of how to divide space.

| Element | First run (e) | Lighter settings (e) | ± |
| --- | --- | --- | --- |
| K | +0.786 | +0.790 | 0.004 |
| Ti | +2.020 | +2.017 | 0.003 |
| Al | +2.406 | +2.403 | 0.003 |
| S | -1.348 | -1.349 | 0.001 |
| N | -1.989 | -1.987 | 0.002 |

Hirshfeld's rule divides space otherwise. It shares the density at each point among the atoms in proportion to their free, neutral densities, and usually gives smaller charges. Here it was applied to the smooth valence density of the first run.

```
* Integrated atomic properties
# Integrable properties 1 to 4
# Id   cp   ncp   Name  Z   mult     Volume            Pop             Lap          electrons
  1    1    1      N    7   --   6.40155785E+01  7.38475046E+00 -1.72789432E+00  5.39895327E+00
  2    2    2      N    7   --   4.90149726E+01  7.31308063E+00 -2.19013837E+00  5.32851172E+00
  3    3    3      N    7   --   5.17735421E+01  7.37065854E+00 -2.13869355E+00  5.35911612E+00
  4    4    4      N    7   --   5.13476619E+01  7.39697694E+00 -2.73227609E+00  5.33632266E+00
  5    5    5      N    7   --   5.09049554E+01  7.39925422E+00 -2.74751025E+00  5.33505815E+00
  6    6    6      N    7   --   5.07550611E+01  7.47369275E+00 -2.56314825E+00  5.33969576E+00
  7    7    7      N    7   --   6.37593332E+01  7.41413560E+00 -1.97341806E+00  5.40017671E+00
  8    8    8      N    7   --   5.88923358E+01  7.45292377E+00 -2.27263754E+00  5.38725872E+00
  9    9    9      N    7   --   6.16403577E+01  7.42106235E+00 -1.76485315E+00  5.41719822E+00
  10   10   10     N    7   --   4.90030211E+01  7.30992829E+00 -2.19668460E+00  5.32783017E+00
  11   11   11     N    7   --   5.17085741E+01  7.37049604E+00 -2.13540971E+00  5.35882752E+00
  12   12   12     N    7   --   5.13428343E+01  7.39687373E+00 -2.73175950E+00  5.33598078E+00
  13   13   13     N    7   --   5.10250326E+01  7.40289133E+00 -2.75290927E+00  5.33557660E+00
  14   14   14     N    7   --   5.08739330E+01  7.42563758E+00 -2.76559130E+00  5.33182681E+00
  15   15   15     N    7   --   6.01381758E+01  7.42878163E+00 -2.21703639E+00  5.40201101E+00
  16   16   16     N    7   --   5.90607144E+01  7.40736272E+00 -2.05446503E+00  5.39883921E+00
  17   17   17     Al   13  --   9.04937439E+01  1.25412563E+01  2.81415745E+00  2.67105825E+00
  18   18   18     Al   13  --   8.86141665E+01  1.25511648E+01  2.75996551E+00  2.66538151E+00
  19   19   19     Al   13  --   8.81393409E+01  1.24028025E+01  2.73264466E+00  2.67158499E+00
  20   20   20     Al   13  --   9.03629222E+01  1.25365831E+01  2.81151862E+00  2.67215995E+00
  21   21   21     Al   13  --   8.85543699E+01  1.25638638E+01  2.75214928E+00  2.66646204E+00
  22   22   22     Al   13  --   8.84794799E+01  1.25788832E+01  2.75246954E+00  2.66839747E+00
  23   23   23     Al   13  --   1.04481787E+02  1.24487311E+01  2.77850353E+00  2.70231472E+00
  24   24   24     Al   13  --   1.09265587E+02  1.25307876E+01  2.64895617E+00  2.73937566E+00
  25   25   25     S    16  --   1.42022843E+02  1.61892933E+01 -1.17205440E+00  6.38262433E+00
  26   26   26     S    16  --   1.43645845E+02  1.66571250E+01 -1.29667485E+00  6.33986339E+00
  27   27   27     K    19  --   1.79358271E+02  1.86784531E+01  7.47356186E-01  8.69385049E+00
  28   28   28     K    19  --   2.13440296E+02  1.95921745E+01  7.10824848E-01  8.63167241E+00
  29   29   29     K    19  --   2.08410818E+02  1.85637119E+01  8.02875666E-01  8.64857074E+00
  30   30   30     K    19  --   1.76388278E+02  1.92211296E+01  7.17492823E-01  8.70218306E+00
  31   31   31     Ti   22  --   1.11843622E+02  2.14059881E+01  2.52808383E+00  1.15690561E+01
  32   32   32     Ti   22  --   9.46792200E+01  2.15272860E+01  2.52697131E+00  1.15374708E+01
  33   33   33     Ti   22  --   1.21027043E+02  2.08835664E+01  2.17015270E+00  1.15209575E+01
  34   34   34     Ti   22  --   1.27550124E+02  2.07518302E+01  2.12031250E+00  1.15951764E+01
  35   35   35     Ti   22  --   1.05782250E+02  2.28992454E+01  2.50536599E+00  1.15898008E+01
  36   36   36     Ti   22  --   9.47200520E+01  2.10648787E+01  2.55335403E+00  1.15388564E+01
------------------------------------------------------------------------------------------------
  Sum                            3.34251614E+03  4.55957261E+02 -7.22968352E-11  2.24000000E+02
```

critic2 took 33.2 s, reading the grids included, with 16 threads (AMD EPYC).

| Element | Valence | Mean N | Hirshfeld charge (e) | Bader charge (e) |
| --- | --- | --- | --- | --- |
| K | 9 | 8.669 | +0.331 | +0.786 |
| Ti | 12 | 11.559 | +0.441 | +2.020 |
| Al | 3 | 2.682 | +0.318 | +2.406 |
| S | 6 | 6.361 | -0.361 | -1.348 |
| N | 5 | 5.362 | -0.362 | -1.989 |

The nominal charges are oxidation states that were assumed with the composition, and not calculated, so they need not be this structure's. Against them the mean Bader charges are K +0.79 for +1 (79%), Ti +2.02 for +4 (51%), Al +2.41 for +3 (80%), S -1.35 for -2 (67%) and N -1.99 for -3 (66%).

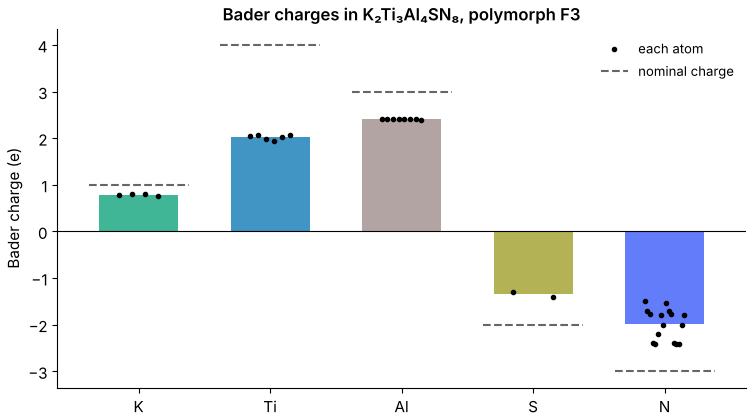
Ordering F3-4 (P1). The Bader charge of each atom (dots) and each element's mean (bars), with the assumed nominal charges (dashed).

Neighbours are pairs with no third atom in the sphere that they span, and within 1.2 times either atom's nearest distance, with each distance scaled by the two covalent radii. A contact with under a fifth of the density of the densest one between the same elements is left out, as is one whose line dips twice. Along each pair's straight line the density of all electrons was interpolated, and its least value found. That lies close to the bond critical point of an unbent bond. It is low where closed shells touch, and higher where electrons are shared. Its place divides the distance into two radii.

| Pair | Distance (Å) | In the cell | Least density (e/Å³) | First radius (Å) | Second radius (Å) |
| --- | --- | --- | --- | --- | --- |
| Ti3–N15 | 1.862 | 1 | 1.017 | 0.95 | 0.91 |
| Ti4–N8 | 1.873 | 1 | 0.986 | 0.96 | 0.92 |
| Ti3–N7 | 1.891 | 2 | 0.922 | 0.96 | 0.93 |
| Ti4–N16 | 1.916 | 1 | 0.872 | 0.98 | 0.94 |
| Ti4–N16 | 1.917 | 1 | 0.871 | 0.98 | 0.94 |
| Ti1–N1 | 1.961 | 1 | 0.790 | 1.00 | 0.96 |
| Ti5–N1 | 1.963 | 1 | 0.789 | 0.98 | 0.98 |
| Ti5–N1 | 1.964 | 1 | 0.787 | 0.98 | 0.98 |
| Ti3–N6 | 1.967 | 1 | 0.790 | 0.98 | 0.98 |
| Ti1–N9 | 1.971 | 1 | 0.774 | 0.99 | 0.99 |
| Ti1–N9 | 1.973 | 1 | 0.770 | 0.99 | 0.99 |
| Ti5–N9 | 1.992 | 1 | 0.736 | 1.00 | 1.00 |
| Ti2–N11 | 2.010 | 1 | 0.713 | 1.00 | 1.00 |
| Ti2–N11 | 2.012 | 1 | 0.708 | 1.01 | 1.01 |
| Ti6–N3 | 2.020 | 1 | 0.695 | 1.01 | 1.01 |
| Ti6–N3 | 2.025 | 1 | 0.687 | 1.01 | 1.01 |
| Ti6–N2 | 2.062 | 1 | 0.619 | 1.03 | 1.03 |
| Ti2–N3 | 2.065 | 1 | 0.623 | 1.03 | 1.03 |
| Ti2–N10 | 2.078 | 1 | 0.594 | 1.04 | 1.04 |
| Ti6–N11 | 2.086 | 1 | 0.592 | 1.04 | 1.04 |
| Ti5–N2 | 2.163 | 1 | 0.487 | 1.06 | 1.10 |
| Ti6–N10 | 2.206 | 1 | 0.444 | 1.08 | 1.13 |
| Ti1–N10 | 2.210 | 1 | 0.438 | 1.08 | 1.13 |
| Ti6–N10 | 2.210 | 1 | 0.439 | 1.08 | 1.13 |
| Ti2–N2 | 2.227 | 1 | 0.423 | 1.09 | 1.14 |
| Ti2–N2 | 2.232 | 1 | 0.417 | 1.09 | 1.14 |
| Ti5–N10 | 2.296 | 1 | 0.359 | 1.13 | 1.17 |
| Ti5–N10 | 2.299 | 1 | 0.356 | 1.13 | 1.17 |
| Ti1–N2 | 2.308 | 1 | 0.349 | 1.13 | 1.18 |
| Ti1–N2 | 2.310 | 1 | 0.347 | 1.13 | 1.18 |
| Al4–N11 | 1.868 | 1 | 0.570 | 0.78 | 1.08 |
| Al1–N3 | 1.869 | 1 | 0.569 | 0.78 | 1.08 |
| Al3–N5 | 1.869 | 1 | 0.594 | 0.77 | 1.10 |
| Al7–N7 | 1.872 | 1 | 0.563 | 0.79 | 1.09 |
| Al3–N14 | 1.873 | 1 | 0.585 | 0.77 | 1.11 |
| Al5–N12 | 1.873 | 1 | 0.588 | 0.77 | 1.11 |
| Al2–N4 | 1.874 | 1 | 0.587 | 0.77 | 1.11 |
| Al7–N15 | 1.877 | 1 | 0.566 | 0.77 | 1.11 |
| Al7–N15 | 1.878 | 1 | 0.566 | 0.77 | 1.11 |
| Al6–N13 | 1.880 | 1 | 0.579 | 0.77 | 1.11 |
| Al4–N4 | 1.882 | 1 | 0.572 | 0.77 | 1.11 |
| Al1–N12 | 1.883 | 1 | 0.571 | 0.77 | 1.11 |
| Al5–N5 | 1.884 | 1 | 0.568 | 0.77 | 1.11 |
| Al2–N13 | 1.885 | 1 | 0.568 | 0.77 | 1.11 |
| Al8–N8 | 1.885 | 2 | 0.561 | 0.77 | 1.11 |
| Al6–N6 | 1.889 | 1 | 0.554 | 0.77 | 1.11 |
| Al6–N14 | 1.889 | 2 | 0.564 | 0.77 | 1.11 |
| Al4–N12 | 1.894 | 2 | 0.557 | 0.78 | 1.12 |
| Al1–N4 | 1.895 | 2 | 0.555 | 0.78 | 1.12 |
| Al3–N6 | 1.895 | 2 | 0.546 | 0.78 | 1.12 |
| Al5–N13 | 1.895 | 2 | 0.555 | 0.78 | 1.12 |
| Al8–N16 | 1.895 | 1 | 0.536 | 0.78 | 1.12 |
| Al2–N5 | 1.896 | 2 | 0.554 | 0.78 | 1.12 |
| Al7–N14 | 1.911 | 1 | 0.538 | 0.78 | 1.13 |
| Ti4–S1 | 2.329 | 1 | 0.529 | 1.07 | 1.26 |
| Al8–S2 | 2.274 | 1 | 0.407 | 0.84 | 1.43 |
| K3–N1 | 2.723 | 1 | 0.137 | 1.36 | 1.36 |
| K3–N9 | 2.779 | 1 | 0.127 | 1.39 | 1.39 |
| K3–N9 | 2.784 | 1 | 0.126 | 1.39 | 1.39 |
| K2–S1 | 3.000 | 1 | 0.128 | 1.38 | 1.62 |
| K2–S1 | 3.005 | 1 | 0.127 | 1.38 | 1.62 |
| K3–S2 | 3.075 | 1 | 0.108 | 1.41 | 1.66 |
| K3–S2 | 3.082 | 1 | 0.106 | 1.42 | 1.66 |
| K1–S2 | 3.084 | 1 | 0.112 | 1.42 | 1.67 |
| K1–S2 | 3.085 | 1 | 0.112 | 1.42 | 1.67 |
| K1–S2 | 3.088 | 1 | 0.111 | 1.42 | 1.67 |
| K1–S2 | 3.089 | 1 | 0.111 | 1.42 | 1.67 |
| K4–S1 | 3.096 | 1 | 0.110 | 1.42 | 1.67 |
| K4–S1 | 3.097 | 1 | 0.110 | 1.42 | 1.67 |
| K4–S1 | 3.105 | 1 | 0.107 | 1.43 | 1.68 |
| K4–S1 | 3.107 | 1 | 0.107 | 1.43 | 1.68 |
| K1–Ti4 | 3.177 | 1 | 0.061 | 1.59 | 1.59 |
| K4–Al8 | 3.123 | 1 | 0.064 | 1.56 | 1.56 |
| K2–Al7 | 3.294 | 1 | 0.062 | 1.58 | 1.71 |
| K1–Al8 | 3.608 | 2 | 0.051 | 1.62 | 1.98 |
| K1–Al8 | 3.612 | 2 | 0.050 | 1.63 | 1.99 |
| K1–K1 | 3.140 | 1 | 0.047 | 1.57 | 1.57 |
| K2–K2 | 3.140 | 1 | 0.048 | 1.57 | 1.57 |
| K3–K3 | 3.140 | 1 | 0.047 | 1.57 | 1.57 |
| K4–K4 | 3.140 | 1 | 0.047 | 1.57 | 1.57 |

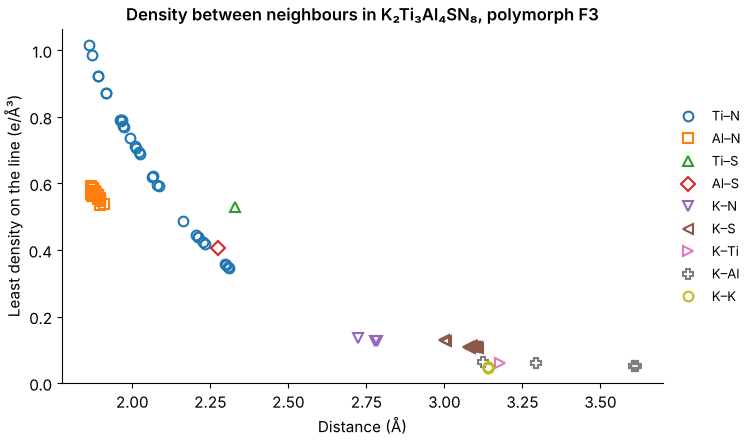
Ordering F3-4 (P1). The least electron density on the straight line between each pair of neighbours, against their distance.

This is the density in e/Å³ along the densest contact of each pair of elements, against the share of the way from the first atom to the second.

| Share | Ti–N, 1.86 Å | Al–N, 1.87 Å | Ti–S, 2.33 Å | Al–S, 2.27 Å | K–N, 2.72 Å | K–S, 3.00 Å | K–Ti, 3.18 Å | K–Al, 3.12 Å | K–K, 3.14 Å |
| --- | --- | --- | --- | --- | --- | --- | --- | --- | --- |
| 0.15 | 15.2 | 23.1 | 10.2 | 12.7 | 4.8 | 4.29 | 4.02 | 4.09 | 4.09 |
| 0.20 | 9.45 | 9.14 | 6.9 | 3.93 | 3.38 | 2.83 | 2.47 | 2.57 | 2.56 |
| 0.25 | 6.83 | 3.49 | 3.78 | 1.29 | 2.04 | 1.5 | 1.21 | 1.29 | 1.29 |
| 0.30 | 4.32 | 1.44 | 1.9 | 0.57 | 1.08 | 0.715 | 0.545 | 0.587 | 0.586 |
| 0.35 | 2.6 | 0.768 | 0.997 | 0.414 | 0.54 | 0.338 | 0.242 | 0.262 | 0.259 |
| 0.40 | 1.63 | 0.599 | 0.633 | 0.421 | 0.277 | 0.179 | 0.118 | 0.127 | 0.118 |
| 0.45 | 1.17 | 0.624 | 0.531 | 0.484 | 0.166 | 0.13 | 0.0726 | 0.0768 | 0.0622 |
| 0.50 | 1.02 | 0.738 | 0.559 | 0.58 | 0.137 | 0.141 | 0.0613 | 0.0644 | 0.0475 |
| 0.55 | 1.07 | 0.925 | 0.662 | 0.71 | 0.163 | 0.195 | 0.0675 | 0.0697 | 0.0622 |
| 0.60 | 1.29 | 1.2 | 0.82 | 0.874 | 0.24 | 0.295 | 0.0916 | 0.0845 | 0.118 |
| 0.65 | 1.65 | 1.57 | 1.02 | 1.06 | 0.385 | 0.46 | 0.157 | 0.106 | 0.259 |
| 0.70 | 2.15 | 2.07 | 1.23 | 1.26 | 0.651 | 0.703 | 0.358 | 0.138 | 0.586 |
| 0.75 | 2.79 | 2.69 | 1.46 | 1.5 | 1.12 | 1.01 | 1.01 | 0.228 | 1.29 |
| 0.80 | 3.53 | 3.42 | 2.33 | 2.53 | 1.86 | 1.33 | 2.9 | 0.695 | 2.56 |
| 0.85 | 4.88 | 4.74 | 8.44 | 9.48 | 2.9 | 2.56 | 7.13 | 3.35 | 4.09 |

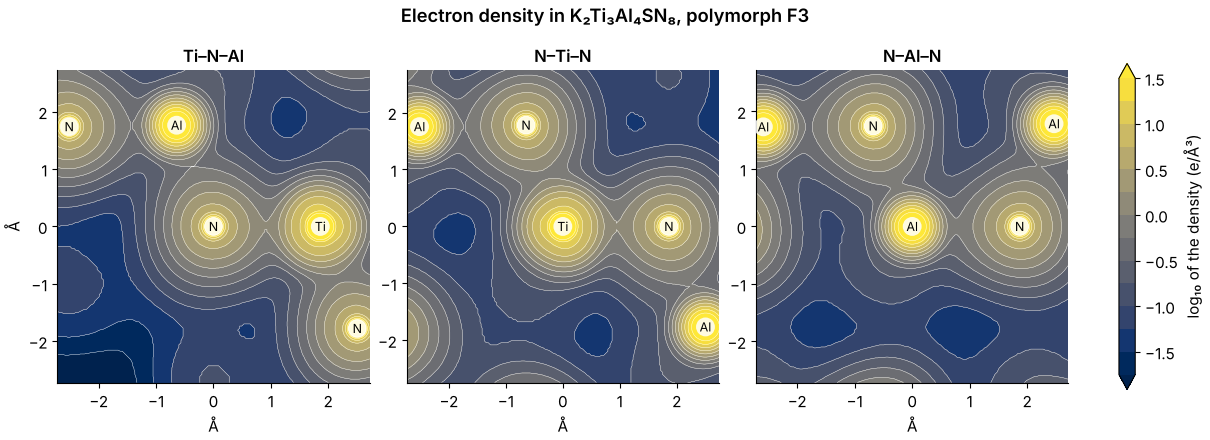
Ordering F3-4 (P1). The density of all electrons in planes through Ti–N–Al, N–Ti–N and N–Al–N, with contours a quarter of a decade apart. Atoms within 0.35 Å of a plane are labelled.

The electron localisation function, ELF, is near 1 where electrons pair, 0.5 in a uniform gas, and near 0 between closed shells. It was found from the smooth valence orbitals on a grid of 20×32×180 points, so it is only qualitative near a nucleus, and means nothing inside the cores. These are its values along the same lines.

| Share | Ti–N | Al–N | Ti–S | Al–S | K–N | K–S | K–Ti | K–Al | K–K |
| --- | --- | --- | --- | --- | --- | --- | --- | --- | --- |
| 0.25 | 0.78 | 0.33 | 0.75 | 0.48 | 0.87 | 0.86 | 0.85 | 0.85 | 0.86 |
| 0.30 | 0.74 | 0.55 | 0.58 | 0.70 | 0.83 | 0.76 | 0.73 | 0.76 | 0.79 |
| 0.35 | 0.60 | 0.71 | 0.34 | 0.81 | 0.66 | 0.43 | 0.42 | 0.43 | 0.58 |
| 0.40 | 0.41 | 0.81 | 0.20 | 0.85 | 0.29 | 0.11 | 0.10 | 0.12 | 0.20 |
| 0.45 | 0.30 | 0.85 | 0.27 | 0.88 | 0.07 | 0.05 | 0.03 | 0.03 | 0.03 |
| 0.50 | 0.34 | 0.87 | 0.51 | 0.88 | 0.05 | 0.14 | 0.03 | 0.03 | 0.01 |
| 0.55 | 0.52 | 0.88 | 0.72 | 0.89 | 0.16 | 0.46 | 0.03 | 0.05 | 0.03 |
| 0.60 | 0.72 | 0.88 | 0.82 | 0.88 | 0.46 | 0.74 | 0.03 | 0.08 | 0.20 |
| 0.65 | 0.82 | 0.88 | 0.84 | 0.87 | 0.71 | 0.83 | 0.05 | 0.09 | 0.58 |
| 0.70 | 0.83 | 0.85 | 0.82 | 0.83 | 0.81 | 0.86 | 0.17 | 0.08 | 0.79 |
| 0.75 | 0.78 | 0.78 | 0.75 | 0.74 | 0.84 | 0.86 | 0.55 | 0.06 | 0.86 |

| Pair | Mean ELF where the density is least |
| --- | --- |
| Ti–N | 0.27 |
| Al–N | 0.81 |
| Ti–S | 0.31 |
| Al–S | 0.83 |
| K–N | 0.05 |
| K–S | 0.05 |
| K–Ti | 0.03 |
| K–Al | 0.03 |
| K–K | 0.01 |

Only the outer shell of Al counts in this ELF, which raises it beside that element even where a bond is ionic. A high value there doesn't show covalent bonding.

Its maxima above 0.6 that lie over 0.45 Å from every nucleus mark bonding pairs, lone pairs, or the closed outer shell of an anion or a cation. One this close to a heavy atom can lie inside its core. In a void with almost no density the function is unreliable. Those over 0.5 Å beyond the nearest atom's covalent radius aren't listed. This is the highest beside each site.

| Nearest site | ELF | Fractional position | Distance (Å) | Next nearest | Its distance (Å) |
| --- | --- | --- | --- | --- | --- |
| S2 | 0.89 | 0.300 0.938 0.467 | 0.86 | K1 | 2.49 |
| N12 | 0.88 | 0.750 0.656 0.833 | 0.76 | Al4 | 1.15 |
| N4 | 0.88 | 0.250 0.156 0.833 | 0.76 | Al1 | 1.15 |
| N5 | 0.88 | 0.350 0.125 0.917 | 0.75 | Al2 | 1.16 |
| N14 | 0.88 | 0.300 0.625 0.000 | 0.76 | Al6 | 1.14 |
| N13 | 0.88 | 0.850 0.625 0.917 | 0.75 | Al5 | 1.16 |
| N8 | 0.88 | 0.600 0.906 0.361 | 0.77 | Al8 | 1.13 |
| N3 | 0.88 | 0.600 0.094 0.783 | 0.69 | Al1 | 1.19 |
| N11 | 0.88 | 0.100 0.594 0.783 | 0.68 | Al4 | 1.19 |
| N6 | 0.88 | 0.800 0.125 0.000 | 0.74 | Al3 | 1.16 |
| K2 | 0.88 | 0.400 0.469 0.183 | 0.70 | S1 | 2.78 |
| K3 | 0.88 | 0.700 0.906 0.533 | 0.67 | N9 | 2.81 |
| S1 | 0.88 | 0.050 0.250 0.244 | 0.83 | K2 | 2.44 |
| K4 | 0.88 | 0.350 0.938 0.283 | 0.65 | N8 | 2.69 |
| K1 | 0.88 | 0.800 0.406 0.428 | 0.68 | N16 | 2.63 |
| N16 | 0.88 | 0.300 0.594 0.367 | 0.68 | Al8 | 1.22 |
| N15 | 0.88 | 0.150 0.562 0.089 | 0.73 | Al7 | 1.15 |
| N7 | 0.87 | 0.450 0.875 0.089 | 0.71 | Al7 | 1.16 |
| Ti4 | 0.87 | 0.700 0.281 0.328 | 0.49 | N16 | 1.81 |
| Ti3 | 0.87 | 0.100 0.219 0.072 | 0.54 | N7 | 1.71 |
| Ti5 | 0.85 | 0.300 0.625 0.650 | 0.53 | N10 | 1.78 |
| Ti1 | 0.85 | 0.550 0.125 0.650 | 0.49 | N2 | 1.82 |
| N1 | 0.85 | 0.500 0.500 0.606 | 0.67 | Ti5 | 1.56 |
| Ti2 | 0.85 | 0.750 0.406 0.722 | 0.48 | N2 | 1.77 |
| N9 | 0.85 | 0.000 0.000 0.606 | 0.67 | Ti1 | 1.53 |
| Ti6 | 0.85 | 0.250 0.906 0.717 | 0.55 | N10 | 1.66 |
| N2 | 0.84 | 0.150 0.312 0.667 | 0.63 | Ti5 | 1.66 |
| N10 | 0.84 | 0.650 0.812 0.667 | 0.64 | Ti1 | 1.70 |

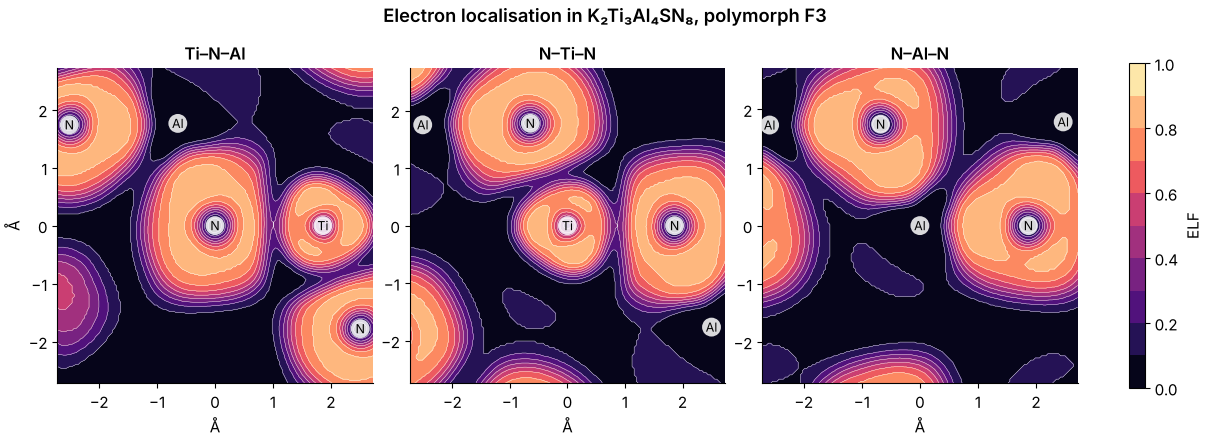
Ordering F3-4 (P1). The electron localisation function of the valence electrons in planes through Ti–N–Al, N–Ti–N and N–Al–N. Atoms within 0.35 Å of a plane are labelled, and values inside their cores mean nothing. Any specks or ragged edges where the density is low are numerical noise.

VASP averages an electron's electrostatic energy in the smooth density over a small sphere round each nucleus. Between atoms of one element, a lower energy tends to bind the core electrons more tightly. It isn't a core level, which also feels exchange and correlation, and the true shape of the atom's own shells inside its sphere. So calculated core levels can split by more or less. These are VASP's values in eV, with the atoms in order of atomic number.

```
 average (electrostatic) potential at core
       1-118.5510       2-119.2384       3-118.7420       4-118.4395       5-118.8371
       6-119.4683       7-119.5393       8-118.4864       9-118.5399      10-119.2247
      11-118.7562      12-118.4477      13-118.8180      14-119.1246      15-119.2807
      16-118.7494      17 -75.2867      18 -75.5911      19 -76.0436      20 -75.2841
      21 -75.5770      22 -75.9644      23 -76.1312      24 -75.5789      25-136.6035
      26-136.4856      27 -79.9612      28 -81.0293      29 -79.9763      30 -80.1162
      31-102.9967      32-103.4251      33-103.1603      34-102.5394      35-102.9327
      36-103.4234
```

| Site | Energy at the core (eV) | Below the element's mean (eV) | Madelung potential of the Bader charges (V) | Of the nominal charges (V) |
| --- | --- | --- | --- | --- |
| K1 | -79.961 | -0.31 | -8.15 | -19.98 |
| K2 | -81.029 | +0.76 | -7.84 | -13.64 |
| K3 | -79.976 | -0.29 | -9.91 | -19.99 |
| K4 | -80.116 | -0.15 | -7.67 | -14.60 |
| Ti1 | -102.997 | -0.08 | -24.58 | -40.33 |
| Ti2 | -103.425 | +0.35 | -23.78 | -32.06 |
| Ti3 | -103.160 | +0.08 | -23.29 | -41.72 |
| Ti4 | -102.539 | -0.54 | -24.02 | -49.24 |
| Ti5 | -102.933 | -0.15 | -24.37 | -40.04 |
| Ti6 | -103.423 | +0.34 | -23.88 | -32.17 |
| Al1 | -75.287 | -0.40 | -27.55 | -29.86 |
| Al2 | -75.591 | -0.09 | -27.04 | -30.33 |
| Al3 | -76.044 | +0.36 | -26.55 | -30.52 |
| Al4 | -75.284 | -0.40 | -27.54 | -29.83 |
| Al5 | -75.577 | -0.11 | -27.03 | -30.26 |
| Al6 | -75.964 | +0.28 | -26.83 | -30.82 |
| Al7 | -76.131 | +0.45 | -27.50 | -35.56 |
| Al8 | -75.579 | -0.10 | -27.80 | -45.44 |
| S1 | -136.603 | +0.06 | +8.87 | +10.85 |
| S2 | -136.486 | -0.06 | +9.58 | +3.62 |
| N1 | -118.551 | -0.34 | +15.73 | +34.90 |
| N2 | -119.238 | +0.35 | +19.99 | +48.71 |
| N3 | -118.742 | -0.15 | +22.57 | +48.20 |
| N4 | -118.439 | -0.45 | +32.65 | +45.13 |
| N5 | -118.837 | -0.05 | +33.47 | +44.76 |
| N6 | -119.468 | +0.58 | +30.62 | +45.21 |
| N7 | -119.539 | +0.65 | +22.12 | +38.23 |
| N8 | -118.486 | -0.40 | +23.70 | +29.20 |
| N9 | -118.540 | -0.35 | +16.11 | +34.74 |
| N10 | -119.225 | +0.33 | +20.01 | +48.71 |
| N11 | -118.756 | -0.13 | +22.61 | +48.31 |
| N12 | -118.448 | -0.44 | +32.67 | +45.15 |
| N13 | -118.818 | -0.07 | +33.38 | +44.68 |
| N14 | -119.125 | +0.23 | +33.38 | +43.84 |
| N15 | -119.281 | +0.39 | +25.09 | +37.23 |
| N16 | -118.749 | -0.14 | +20.84 | +30.21 |

The Madelung potentials are Ewald sums over point charges at the other nuclei. A higher one binds electrons more tightly, but it leaves out the atom's own charge and the shapes of its neighbours, so it need not follow small shifts. Their energy, E = ½ Σ qV, is -23.66 eV per atom with the Bader charges and -53.18 with the nominal ones.

### Means over the orderings

The weights are scaled to add to one: 0.761 and 0.239. The spread is the weighted standard deviation.

| Element | Bader charge (e) | Spread between orderings (e) | Volume (Å³) |
| --- | --- | --- | --- |
| K | +0.786 | 0.000 | 21.44 |
| Ti | +2.021 | 0.001 | 8.11 |
| Al | +2.406 | 0.000 | 3.95 |
| S | -1.340 | 0.004 | 33.22 |
| N | -1.990 | 0.001 | 16.42 |

| Pair | Distance (Å) | Least density (e/Å³) | Orderings that have it |
| --- | --- | --- | --- |
| Ti–N | 2.064 | 0.653 | F1-1 (P1) and F3-4 (P1) |
| Al–N | 1.884 | 0.565 | F1-1 (P1) and F3-4 (P1) |
| Ti–S | 2.312 | 0.551 | F1-1 (P1) and F3-4 (P1) |
| Al–S | 2.297 | 0.387 | F1-1 (P1) and F3-4 (P1) |
| K–N | 2.764 | 0.129 | F1-1 (P1) and F3-4 (P1) |
| K–S | 3.077 | 0.112 | F1-1 (P1) and F3-4 (P1) |
| K–Ti | 3.262 | 0.063 | F1-1 (P1) and F3-4 (P1) |
| K–Al | 3.448 | 0.055 | F1-1 (P1) and F3-4 (P1) |
| K–K | 3.140 | 0.047 | F1-1 (P1) and F3-4 (P1) |

## Elastic constants of K2Ti3Al4SN8, polymorph F3

The elastic tensor says how hard the crystal is to deform in each way, and so whether it is mechanically stable, how stiff a polycrystal or a film of it would be, and how fast sound travels in it. It is found here by straining the cell a little, relaxing the atoms and reading the stress.

This polymorph has several orderings, and the values are for one of them: F3-1, 36 atoms in P1, standing for 76% of the weight at 300 K.

### The set-up

The calculations are in VASP, with the projector augmented-wave method, plane waves up to 600 eV and r²SCAN+rVV10. The cell has 36 atoms, and its k-mesh is 13×8×2, centred on Γ. Since it is treated as a metal, as this cell has no gap at rest in this functional without spin polarisation, the levels are filled by linear tetrahedra, without Blöchl's correction and ignoring SIGMA, and the strains are twice the usual ones. Both lessen the swing of the shear constants with the mesh. There is no spin polarisation or spin–orbit coupling. Every distorted cell keeps that mesh and the same Fourier grids, of which the finer is 64×108×600, so that the errors of the grids cancel between cells. VASP calculates one fixed geometry at a time, which is called a point, and a quasi-Newton optimiser outside it moves the atoms between points, with a first guess at the curvatures that it corrects as it goes. The first point of a run starts from rough orbitals in PBE.

These settings move the minimum a little, so the cell was relaxed again, from where an earlier relaxation had ended, and then the atoms alone. The points' volumes were 495.15, 495.37, 495.45, 495.45, 495.45, 495.45, 495.45, 495.45, 495.45, 495.45, 495.45, 495.45, 495.45, 495.45, 495.45, 495.45, 495.45, 495.45, 495.45, 495.45, 495.45, 495.45, 495.45, 495.45, 495.45, 495.45 and 495.45 Å³. A soft crystal's stress depends strongly on where its atoms sit, so the limit on forces is 3 meV/Å, or 6 after eight points. A relaxation that never meets its limits ends by calculating its best geometry again. VASP's input for the last of these points was:

```
ENCUT = 600
PREC = Normal
LASPH = True
GGA_COMPAT = False
LMAXMIX = 6
LREAL = False
ISIF = 2
ALGO = Normal
EDIFF = 1.8e-06
NELM = 100
NELMIN = 14
NBANDS = 145
ISMEAR = -4
SIGMA = 0.03
NGXF = 64
NGYF = 108
NGZF = 600
NGX = 20
NGY = 36
NGZ = 192
AMIX = 0.4
AMIX_MAG = 0.6
BMIX_MAG = 0.3
AMIN = 0.1
METAGGA = R2SCAN
LUSE_VDW = True
IVDW_NL = 2
BPARAM = 11.95
CPARAM = 0.0093
```

The run was last resumed at point 18, which starts the electrons afresh. There they settled in these cycles, whose columns are the step, the energy in eV, its change, the change of the band energy, the number of evaluations, and the residuals of the orbitals and of the density:

```
DAV:   1    -0.403416749605E+03   -0.40342E+03   -0.11912E+02 56025   0.314E+01    0.274E+01
DAV:   2    -0.158078385719E+04   -0.11774E+04   -0.61088E+03 58305   0.207E+02    0.343E+02
DAV:   3    -0.804416227367E+03    0.77637E+03   -0.19344E+03 61305   0.188E+02    0.105E+02
DAV:   4    -0.324622646079E+03    0.47979E+03   -0.11302E+03 63120   0.124E+02    0.368E+01
DAV:   5    -0.377539803455E+03   -0.52917E+02   -0.92768E+02 59820   0.888E+01    0.218E+01
DAV:   6    -0.396221207592E+03   -0.18681E+02   -0.39856E+02 60165   0.684E+01    0.187E+01
DAV:   7    -0.395324426377E+03    0.89678E+00   -0.43673E+01 60765   0.323E+01    0.150E+01
DAV:   8    -0.392405006425E+03    0.29194E+01   -0.14545E+01 59160   0.172E+01    0.100E+01
DAV:   9    -0.391391835263E+03    0.10132E+01   -0.11384E+01 59790   0.154E+01    0.697E+00
DAV:  10    -0.391216856495E+03    0.17498E+00   -0.31897E+00 59970   0.977E+00    0.640E+00
DAV:  11    -0.390709550088E+03    0.50731E+00   -0.88383E-01 59235   0.581E+00    0.527E+00
DAV:  12    -0.390188469153E+03    0.52108E+00   -0.12629E+00 57120   0.931E+00    0.366E+00
DAV:  13    -0.390143056622E+03    0.45413E-01   -0.11962E+00 57255   0.461E+00    0.282E+00
DAV:  14    -0.390141951233E+03    0.11054E-02   -0.55211E-01 58860   0.409E+00    0.292E+00
DAV:  15    -0.389994453480E+03    0.14750E+00   -0.25883E-01 56790   0.345E+00    0.218E+00
DAV:  16    -0.389958422033E+03    0.36031E-01   -0.20839E-01 56700   0.188E+00    0.170E+00
DAV:  17    -0.389947275212E+03    0.11147E-01   -0.31609E-02 56475   0.117E+00    0.166E+00
DAV:  18    -0.389911395448E+03    0.35880E-01   -0.44251E-02 56025   0.183E+00    0.130E+00
DAV:  19    -0.389885868875E+03    0.25527E-01   -0.12248E-01 58695   0.161E+00    0.970E-01
DAV:  20    -0.389882356733E+03    0.35121E-02   -0.29665E-02 55215   0.815E-01    0.940E-01
DAV:  21    -0.389875768705E+03    0.65880E-02   -0.50133E-03 59340   0.438E-01    0.892E-01
DAV:  22    -0.389864196247E+03    0.11572E-01   -0.22845E-03 59490   0.481E-01    0.825E-01
DAV:  23    -0.389847726360E+03    0.16470E-01   -0.34390E-03 56610   0.590E-01    0.758E-01
DAV:  24    -0.389834100121E+03    0.13626E-01   -0.71559E-03 55095   0.584E-01    0.719E-01
DAV:  25    -0.389812769500E+03    0.21331E-01   -0.39229E-02 55575   0.847E-01    0.702E-01
DAV:  26    -0.389810382082E+03    0.23874E-02   -0.58230E-03 53730   0.284E-01    0.676E-01
DAV:  27    -0.389812180304E+03   -0.17982E-02   -0.76659E-04 60240   0.152E-01    0.676E-01
DAV:  28    -0.389805744090E+03    0.64362E-02   -0.11768E-03 51180   0.342E-01    0.638E-01
DAV:  29    -0.389794755929E+03    0.10988E-01   -0.52706E-03 52830   0.467E-01    0.579E-01
DAV:  30    -0.389790471225E+03    0.42847E-02   -0.32279E-03 55485   0.280E-01    0.538E-01
DAV:  31    -0.389790849424E+03   -0.37820E-03   -0.81076E-04 53505   0.119E-01    0.529E-01
DAV:  32    -0.389790823217E+03    0.26207E-04   -0.53841E-05 55500   0.414E-02    0.530E-01
DAV:  33    -0.389790981901E+03   -0.15868E-03   -0.77165E-06 40320   0.205E-02    0.528E-01
DAV:  34    -0.389780207595E+03    0.10774E-01   -0.59831E-03 55425   0.637E-01    0.430E-01
DAV:  35    -0.389778784925E+03    0.14227E-02   -0.45010E-03 52560   0.326E-01    0.366E-01
DAV:  36    -0.389778837713E+03   -0.52788E-04   -0.93820E-04 54870   0.130E-01    0.362E-01
DAV:  37    -0.389778806271E+03    0.31442E-04   -0.51737E-05 55410   0.469E-02    0.362E-01
DAV:  38    -0.389778642155E+03    0.16412E-03   -0.90799E-06 42930   0.212E-02    0.361E-01
DAV:  39    -0.389778695745E+03   -0.53589E-04   -0.20119E-06 30030   0.198E-02    0.362E-01
DAV:  40    -0.389777053889E+03    0.16419E-02   -0.15552E-03 53760   0.333E-01    0.328E-01
DAV:  41    -0.389776634026E+03    0.41986E-03   -0.16861E-03 56235   0.151E-01    0.329E-01
DAV:  42    -0.389776544892E+03    0.89134E-04   -0.11399E-04 54705   0.533E-02    0.329E-01
DAV:  43    -0.389776020880E+03    0.52401E-03   -0.20085E-05 49410   0.437E-02    0.321E-01
DAV:  44    -0.389772151147E+03    0.38697E-02   -0.13473E-03 56385   0.367E-01    0.279E-01
DAV:  45    -0.389771482872E+03    0.66828E-03   -0.33430E-03 57060   0.187E-01    0.291E-01
DAV:  46    -0.389771445518E+03    0.37354E-04   -0.32060E-04 49155   0.753E-02    0.294E-01
DAV:  47    -0.389777092485E+03   -0.56470E-02   -0.48662E-02 57150   0.126E+00    0.571E-01
DAV:  48    -0.389778740496E+03   -0.16480E-02   -0.13119E-02 51780   0.380E-01    0.650E-01
DAV:  49    -0.389778464873E+03    0.27562E-03   -0.72892E-04 58035   0.150E-01    0.649E-01
DAV:  50    -0.389777244083E+03    0.12208E-02   -0.21867E-04 57645   0.126E-01    0.626E-01
DAV:  51    -0.389775814770E+03    0.14293E-02   -0.77746E-04 56655   0.152E-01    0.591E-01
DAV:  52    -0.389776144203E+03   -0.32943E-03   -0.23441E-04 54270   0.946E-02    0.591E-01
DAV:  53    -0.389776209726E+03   -0.65523E-04   -0.65755E-05 50205   0.332E-02    0.594E-01
DAV:  54    -0.389776237899E+03   -0.28173E-04   -0.26177E-06 33180   0.136E-02    0.595E-01
DAV:  55    -0.389776253622E+03   -0.15723E-04   -0.14354E-05 47190   0.211E-02    0.598E-01
DAV:  56    -0.389776255028E+03   -0.14058E-05   -0.16688E-06 26265   0.104E-02
```

For each point the next listing has VASP's last cycle, its energy in eV and its stress, and then the largest force. The stress is in kbar, in the order xx, yy, zz, xy, yz, zx, and is positive in compression. Below, stresses are multiplied by −0.1, to be in GPa and positive in tension, and are put in the order xx, yy, zz, yz, xz, xy.

```
point 1
DAV:  20    -0.389764037887E+03    0.14771E-05   -0.15301E-05 45416   0.233E-02
   1 F= -.38976404E+03 E0= -.38976404E+03  d E =0.000000E+00
  in kB      -4.44264    -5.08915    -4.18612     0.01799    -0.27643    -0.08514
  largest force 38.9 meV/Å
point 2
DAV:  11    -0.389765300634E+03    0.17267E-05   -0.67487E-06 36608   0.246E-02
   1 F= -.38976530E+03 E0= -.38976530E+03  d E =0.000000E+00
  in kB      -4.85889    -5.11789    -5.05234     0.08903    -0.12662    -0.33487
  largest force 25.4 meV/Å
point 3
DAV:   9    -0.389765530302E+03    0.73510E-06   -0.35631E-06 30440   0.191E-02
   1 F= -.38976553E+03 E0= -.38976553E+03  d E =0.000000E+00
  in kB      -5.24647    -5.13021    -5.34567    -0.00817     0.04877    -0.01062
  largest force 12.7 meV/Å
point 4
DAV:   5    -0.389765530274E+03    0.28087E-06   -0.78868E-07 22072   0.135E-02
   1 F= -.38976553E+03 E0= -.38976553E+03  d E =0.000000E+00
  in kB      -5.23475    -5.13511    -5.38998    -0.00420     0.04956    -0.01535
  largest force 13.4 meV/Å
point 5
DAV:  10    -0.389764888586E+03   -0.10626E-05   -0.17887E-05 48280   0.371E-02
   1 F= -.38976489E+03 E0= -.38976489E+03  d E =0.000000E+00
  in kB      -4.70870    -4.89913    -4.77676    -0.99003    -0.10811    -0.04705
  largest force 40.1 meV/Å
point 6
DAV:  23    -0.389765998536E+03    0.12926E-05   -0.24699E-06 29240   0.128E-02
   1 F= -.38976600E+03 E0= -.38976600E+03  d E =0.000000E+00
  in kB      -4.75104    -4.78473    -5.27464     0.00308    -0.07161    -0.00747
  largest force 26.8 meV/Å
point 7
DAV:  11    -0.389764578888E+03    0.17030E-05   -0.12186E-05 42424   0.296E-02
   1 F= -.38976458E+03 E0= -.38976458E+03  d E =0.000000E+00
  in kB      -5.12485    -5.10891    -5.54853    -0.77587     0.10224     0.06020
  largest force 36.7 meV/Å
point 8
DAV:  14    -0.389765367073E+03   -0.11629E-06   -0.79150E-07 25280   0.983E-03
   1 F= -.38976537E+03 E0= -.38976537E+03  d E =0.000000E+00
  in kB      -5.31290    -5.19784    -5.51096    -0.08000     0.06235     0.00598
  largest force 26.4 meV/Å
point 9
DAV:  14    -0.389765554500E+03   -0.25047E-07   -0.32157E-07 20536   0.664E-03
   1 F= -.38976555E+03 E0= -.38976555E+03  d E =0.000000E+00
  in kB      -5.29311    -5.15990    -5.28511    -0.06450     0.06793     0.02141
  largest force 15.7 meV/Å
point 10
DAV:  14    -0.389765580437E+03   -0.15039E-07   -0.18701E-07 19144   0.454E-03
   1 F= -.38976558E+03 E0= -.38976558E+03  d E =0.000000E+00
  in kB      -5.28549    -5.15700    -5.28264    -0.06315     0.05986     0.02658
  largest force 11.3 meV/Å
point 11
DAV:  65    -0.389765636456E+03   -0.12263E-05   -0.39030E-07 23385   0.636E-03
   1 F= -.38976564E+03 E0= -.38976564E+03  d E =0.000000E+00
  in kB      -5.36588    -5.10879    -4.64498     0.00457     0.14928    -0.04069
  largest force 38.6 meV/Å
point 12
DAV:  14    -0.389764693826E+03   -0.62733E-07   -0.47423E-07 24540   0.756E-03
   1 F= -.38976469E+03 E0= -.38976469E+03  d E =0.000000E+00
  in kB      -4.92988    -4.77487    -4.42927    -0.85709     0.03386     0.10245
  largest force 37.1 meV/Å
point 13
DAV:  14    -0.389765398098E+03   -0.72971E-07   -0.56043E-07 24180   0.933E-03
   1 F= -.38976540E+03 E0= -.38976540E+03  d E =0.000000E+00
  in kB      -5.22842    -5.00322    -4.75061    -0.18206     0.05098     0.07095
  largest force 30.1 meV/Å
point 14
DAV:  14    -0.389765597889E+03   -0.39250E-07   -0.30269E-07 20910   0.660E-03
   1 F= -.38976560E+03 E0= -.38976560E+03  d E =0.000000E+00
  in kB      -5.33447    -5.15265    -5.20466    -0.07411     0.04023     0.04184
  largest force 12.6 meV/Å
point 15
DAV:  43    -0.389765634600E+03    0.77342E-05   -0.36574E-05 36495   0.391E-02
   1 F= -.38976563E+03 E0= -.38976563E+03  d E =0.000000E+00
  in kB      -5.38804    -5.11206    -4.94560    -0.08037     0.06727     0.04549
  largest force 11.6 meV/Å
point 16
DAV:  14    -0.389765239895E+03   -0.44001E-07   -0.51372E-07 24510   0.852E-03
   1 F= -.38976524E+03 E0= -.38976524E+03  d E =0.000000E+00
  in kB      -5.16228    -5.02494    -5.04860    -0.77887     0.01412     0.09975
  largest force 40.3 meV/Å
point 17
DAV:  43    -0.389765634597E+03    0.77367E-05   -0.36574E-05 36495   0.391E-02
   1 F= -.38976563E+03 E0= -.38976563E+03  d E =0.000000E+00
  in kB      -5.38804    -5.11206    -4.94560    -0.08037     0.06727     0.04549
  largest force 11.6 meV/Å
point 18
DAV:  56    -0.389776255028E+03   -0.14058E-05   -0.16688E-06 26265   0.104E-02
   1 F= -.38977626E+03 E0= -.38977626E+03  d E =0.000000E+00
  in kB      -5.68111    -4.21505     0.19619    -0.09006    -0.05000     0.00737
  largest force 156.0 meV/Å
point 19
DAV:  14    -0.389751723755E+03    0.43301E-06   -0.69514E-06 31770   0.175E-02
   1 F= -.38975172E+03 E0= -.38975172E+03  d E =0.000000E+00
  in kB      -5.66539    -5.28581    -7.29983    -1.06634    -0.19572     0.17281
  largest force 157.7 meV/Å
point 20
DAV:  14    -0.389762818461E+03   -0.43296E-07   -0.91528E-07 28200   0.110E-02
   1 F= -.38976282E+03 E0= -.38976282E+03  d E =0.000000E+00
  in kB      -5.69056    -5.31160    -6.48879    -0.02718    -0.03361     0.05719
  largest force 102.9 meV/Å
point 21
DAV:  14    -0.389765199693E+03    0.27670E-07   -0.34171E-07 21690   0.677E-03
   1 F= -.38976520E+03 E0= -.38976520E+03  d E =0.000000E+00
  in kB      -5.26545    -5.10405    -5.71610    -0.09881     0.04152     0.07476
  largest force 50.4 meV/Å
point 22
DAV:  14    -0.389765465360E+03   -0.18954E-07   -0.20863E-07 20670   0.522E-03
   1 F= -.38976547E+03 E0= -.38976547E+03  d E =0.000000E+00
  in kB      -5.29887    -5.13156    -5.48990    -0.09163     0.04050     0.06087
  largest force 30.7 meV/Å
point 23
DAV:  14    -0.389765570078E+03   -0.36143E-07   -0.15851E-07 20670   0.486E-03
   1 F= -.38976557E+03 E0= -.38976557E+03  d E =0.000000E+00
  in kB      -5.36174    -5.16359    -5.35714    -0.13653     0.04329     0.06500
  largest force 20.1 meV/Å
point 24
DAV:  14    -0.389765592702E+03   -0.32014E-08   -0.12983E-07 20580   0.426E-03
   1 F= -.38976559E+03 E0= -.38976559E+03  d E =0.000000E+00
  in kB      -5.34301    -5.16201    -5.35625    -0.13281     0.03778     0.06147
  largest force 18.9 meV/Å
point 25
DAV:  14    -0.389765599876E+03   -0.14650E-07   -0.17018E-07 20325   0.454E-03
   1 F= -.38976560E+03 E0= -.38976560E+03  d E =0.000000E+00
  in kB      -5.35365    -5.16104    -5.34472    -0.13751     0.04101     0.06442
  largest force 17.8 meV/Å
point 26
DAV:  14    -0.389765597869E+03   -0.11732E-07   -0.15152E-07 20670   0.455E-03
   1 F= -.38976560E+03 E0= -.38976560E+03  d E =0.000000E+00
  in kB      -5.33573    -5.15331    -5.20796    -0.07366     0.04032     0.04118
  largest force 13.9 meV/Å
point 27
DAV:  14    -0.389765597982E+03    0.64028E-09   -0.22638E-08 20490   0.163E-03
   1 F= -.38976560E+03 E0= -.38976560E+03  d E =0.000000E+00
  in kB      -5.33685    -5.15381    -5.20954    -0.07405     0.04024     0.04186
  largest force 11.7 meV/Å
```

The last point's cell, and its atoms' positions in Å and forces in eV/Å, follow. The atoms are in the order 16 N, 8 Al, 2 S, 4 K and 6 Ti.

```
  volume of cell :      495.45
      direct lattice vectors                 reciprocal lattice vectors
     3.141656100 -0.000879500  0.000210500     0.318302404  0.000219608  0.016641246
    -0.003606300  5.266907400 -0.000526600     0.000052883  0.189865177  0.004014545
    -1.564976800 -0.632666800 29.942158700    -0.000002237  0.000003338  0.033397679

 POSITION                                       TOTAL-FORCE (eV/Angst)
 -----------------------------------------------------------------------------------
      2.25638      2.89510      1.55162        -0.001347      0.000099      0.001212
      0.67459      3.75687      3.75859        -0.004770      0.000122     -0.001377
      2.26264      4.60661      5.97135         0.000023      0.000839     -0.000188
      0.69187      3.77673      8.46629         0.000249      0.000775      0.004338
      2.26360      4.61986     10.96715        -0.000064     -0.000027      0.002335
      0.69267      3.77388     13.44903        -0.000137      0.000034     -0.000062
      2.26401      4.61816     15.91084        -0.000241     -0.001255      0.000024
      0.69534     -0.33518     23.73689        -0.000115      0.001214      0.000483
      0.68668      0.28492      1.52464        -0.001407      0.000371      0.002187
      2.26095      1.11410      3.77176         0.000680      0.001593     -0.002083
      0.69140      1.98068      5.97572        -0.001006     -0.000131     -0.000748
      2.26441      1.14204      8.46446        -0.000135      0.000733      0.004595
      0.69455      1.98375     10.96496        -0.000155      0.000170      0.001916
      2.26529      1.14643     13.46480        -0.000144     -0.000114     -0.000496
      0.69444      2.04766     16.02952        -0.000325      0.000868      0.000019
     -0.87710      2.32167     23.73839        -0.000122     -0.002288      0.001137
      2.26249      4.63226      7.84143         0.000086      0.000750     -0.000823
      0.69276      3.76506     10.34123        -0.000129     -0.000092     -0.004904
      2.26354      4.62326     12.84580        -0.000169     -0.000115     -0.000587
      0.69307      3.79942     15.33851        -0.000246     -0.000145     -0.000633
      0.69391      3.14728     23.12176        -0.000120     -0.000421     -0.002667
      0.69344      2.00026      7.84507        -0.000283      0.000937     -0.000659
      2.26536      1.12645     10.33831        -0.000201     -0.000060     -0.004975
      0.69446      2.00973     12.83680        -0.000189     -0.000099     -0.000817
      0.69538      3.15874     20.81961        -0.000132     -0.000245     -0.000180
     -0.87755      0.55705     26.69665        -0.000093     -0.000829     -0.003834
      0.69120      3.19440     26.28206         0.000035     -0.000193      0.001712
     -0.87543      3.13423     18.27826        -0.000066     -0.000110      0.004997
      0.69211      0.55850     29.34980        -0.000740     -0.000634     -0.007517
     -0.87336      0.52748     21.26633         0.000057     -0.000642      0.002716
      2.25944      4.68617      2.34609         0.000495     -0.001889     -0.000769
      2.30577      2.79492      5.00701         0.011390      0.001349      0.002471
      0.68282      2.07252      2.39445        -0.004852     -0.001875     -0.002711
      0.72165      0.15889      4.98335         0.004544      0.001441      0.002659
      2.26548      1.13901     15.44959        -0.000325      0.000357      0.000091
     -0.87579      0.55793     24.38839        -0.000045     -0.000488      0.003142
 -----------------------------------------------------------------------------------
    total drift:                                0.000424     -0.000506     -0.020659
```

This is the unstrained structure of polymorph F3. Reduced by its symmetry, with the conventional cell in Å and degrees and one atom of each site, it is:

```
P1; a 3.142, b 5.267, c 29.990, α 91.2, β 93.0, γ 90.1
K 0.658 0.712 0.878
K 0.026 0.668 0.610
K 0.709 0.224 0.980
K 0.076 0.185 0.710
Ti 0.759 0.899 0.078
Ti 0.818 0.551 0.167
Ti 0.258 0.403 0.080
Ti 0.313 0.050 0.166
Ti 0.978 0.278 0.516
Ti 0.127 0.204 0.815
Al 0.852 0.911 0.262
Al 0.393 0.756 0.345
Al 0.935 0.929 0.429
Al 0.477 0.783 0.512
Al 0.606 0.690 0.772
Al 0.352 0.411 0.262
Al 0.893 0.255 0.345
Al 0.435 0.433 0.429
S 0.568 0.683 0.695
S 0.165 0.213 0.892
N 0.745 0.556 0.052
N 0.278 0.728 0.126
N 0.821 0.899 0.199
N 0.362 0.751 0.283
N 0.904 0.921 0.366
N 0.445 0.771 0.449
N 0.986 0.941 0.531
N 0.616 0.032 0.793
N 0.244 0.060 0.051
N 0.783 0.227 0.126
N 0.320 0.400 0.200
N 0.862 0.251 0.283
N 0.404 0.421 0.366
N 0.945 0.272 0.450
N 0.488 0.453 0.535
N 0.116 0.536 0.793
K has 5 or 7 S/N at 2.74–3.12 Å; Ti has 4 or 6 S/N at 1.85–2.32 Å; Al has 4 S/N at 1.86–2.30 Å.
```

Tensors and directions refer to the frame that has x along a and y along b. In it the conventional cell's vectors, in Å, are:

```
a = 3.1417 -0.0009 0.0002
b = -0.0036 5.2669 -0.0005
c = -1.5650 -0.6327 29.9422
```

### The strained cells

Hooke's law in Voigt's notation is σ = C ε, where the indices 1 to 6 stand for xx, yy, zz, yz, xz and xy, and a shear is the engineering strain, twice the tensor's entry. The symmetry of this cell leaves 21 independent constants. Each strain gives six stresses, and 6 strains fix them all. Each is taken with both signs, and half the difference of the two stresses is used, which cancels the stress at rest and the term of second order. In each run the first point has the atoms carried along by the strain, and the later ones relax them at a fixed cell. The last geometry is calculated again, from its own orbitals, since the stress settles later than the energy. The forces' change between such repeats is their noise, and can take them a little over the limit.

Strain 1 is ε₄ = 3%.

```
point 1
DAV:  86    -0.389650026955E+03   -0.18187E-05   -0.33220E-06 20670   0.190E-02
   1 F= -.38965003E+03 E0= -.38965003E+03  d E =0.000000E+00
  in kB      -5.73136    -6.08104    -5.79285    -0.04708   -25.18875    -0.05548
  largest force 351.9 meV/Å
point 2
DAV:  72    -0.389650657382E+03    0.63833E-05   -0.47713E-06 20715   0.234E-02
   1 F= -.38965066E+03 E0= -.38965066E+03  d E =0.000000E+00
  in kB      -6.27399    -6.57474    -6.09317    -0.04534   -25.20131    -0.05183
  largest force 351.6 meV/Å
point 3
DAV:  72    -0.389650657942E+03    0.23891E-05   -0.48606E-06 20670   0.236E-02
   1 F= -.38965066E+03 E0= -.38965066E+03  d E =0.000000E+00
  in kB      -6.27509    -6.57625    -6.09762    -0.04542   -25.20108    -0.05185
  largest force 351.6 meV/Å
point 4
DAV:  72    -0.389650588660E+03    0.10219E-04   -0.73476E-06 20925   0.274E-02
   1 F= -.38965059E+03 E0= -.38965059E+03  d E =0.000000E+00
  in kB      -6.22530    -6.52401    -6.03442    -0.04512   -25.19807    -0.05186
  largest force 351.7 meV/Å
point 5
DAV:  65    -0.389650756859E+03   -0.27074E-06   -0.85970E-06 24315   0.325E-02
   1 F= -.38965076E+03 E0= -.38965076E+03  d E =0.000000E+00
  in kB      -6.19361    -6.48211    -6.03928    -0.03839   -25.16860    -0.07051
  largest force 352.2 meV/Å
point 6
DAV:  74    -0.389650575340E+03    0.45551E-05   -0.46934E-06 20670   0.247E-02
   1 F= -.38965058E+03 E0= -.38965058E+03  d E =0.000000E+00
  in kB      -6.21687    -6.53442    -6.08493    -0.04571   -25.20095    -0.05249
  largest force 351.6 meV/Å
point 7
DAV:  16    -0.389734532897E+03    0.75144E-06   -0.52560E-06 35715   0.170E-02
   1 F= -.38973453E+03 E0= -.38973453E+03  d E =0.000000E+00
  in kB      -5.63708    -5.55618    -5.90934    -1.03823    -8.04978     0.01977
  largest force 51.0 meV/Å
point 8
DAV:  14    -0.389647847890E+03    0.12687E-06   -0.11140E-05 48225   0.277E-02
   1 F= -.38964785E+03 E0= -.38964785E+03  d E =0.000000E+00
  in kB       0.25953    -2.46012    -2.18519     1.49854    -2.21661    -0.18516
  largest force 766.2 meV/Å
point 9
DAV:  16    -0.389737711894E+03    0.89521E-06   -0.92018E-06 43425   0.203E-02
   1 F= -.38973771E+03 E0= -.38973771E+03  d E =0.000000E+00
  in kB      -6.04683    -6.00666    -5.90262    -0.44841    -6.41051     0.03874
  largest force 45.3 meV/Å
point 10
DAV:  14    -0.389738268324E+03   -0.38923E-07   -0.21726E-07 20985   0.570E-03
   1 F= -.38973827E+03 E0= -.38973827E+03  d E =0.000000E+00
  in kB      -5.70081    -6.06286    -5.82315    -0.65756    -6.16393     0.03054
  largest force 16.4 meV/Å
point 11
DAV:  14    -0.389738440809E+03   -0.12937E-07   -0.16003E-07 20805   0.439E-03
   1 F= -.38973844E+03 E0= -.38973844E+03  d E =0.000000E+00
  in kB      -5.49691    -6.06311    -5.78203    -0.65669    -6.19218     0.10782
  largest force 5.1 meV/Å
point 12
DAV:  14    -0.389738459520E+03   -0.10994E-07   -0.23157E-07 20670   0.447E-03
   1 F= -.38973846E+03 E0= -.38973846E+03  d E =0.000000E+00
  in kB      -5.45105    -6.05006    -5.76539    -0.67978    -6.11692     0.03565
  largest force 2.6 meV/Å
point 13
DAV:  14    -0.389738462309E+03   -0.24775E-07   -0.19943E-07 20625   0.463E-03
   1 F= -.38973846E+03 E0= -.38973846E+03  d E =0.000000E+00
  in kB      -5.48292    -6.07016    -5.77199    -0.66607    -6.19090     0.10152
  largest force 2.3 meV/Å
point 14
DAV:  14    -0.389738462409E+03   -0.62864E-08   -0.34718E-08 20175   0.195E-03
   1 F= -.38973846E+03 E0= -.38973846E+03  d E =0.000000E+00
  in kB      -5.47956    -6.06717    -5.77027    -0.66636    -6.19117     0.10173
  largest force 1.4 meV/Å
```

The last point's cell, positions and forces are:

```
  volume of cell :      495.34
      direct lattice vectors                 reciprocal lattice vectors
     3.141656100 -0.000876300  0.000197300     0.318302404 -0.000030017  0.016641696
    -0.003606300  5.266899500  0.078477000     0.000052881  0.189847674  0.001166830
    -1.564976800 -0.183534400 29.932668700    -0.000002237 -0.000497739  0.033405145

 POSITION                                       TOTAL-FORCE (eV/Angst)
 -----------------------------------------------------------------------------------
      2.25292      3.09568      1.58596        -0.000301      0.000293     -0.000343
      0.67332      3.93438      3.81274        -0.000534      0.000388      0.000408
      2.26449      4.75991      6.04026        -0.000777     -0.000467     -0.000730
      0.69336      3.91406      8.52239        -0.000167     -0.000331     -0.000159
      2.26428      4.73384     11.03595         0.000346     -0.000260     -0.000259
      0.69265      3.86325     13.50284         0.000187      0.000001     -0.000152
      2.26349      4.68297     15.97124         0.000454     -0.000148     -0.000167
      0.69179      0.01608     23.73603         0.000134     -0.000304     -0.000099
      0.68304      0.48258      1.53644        -0.000172      0.000102     -0.000149
      2.25536      1.29534      3.78774         0.000219     -0.000129      0.001003
      0.69470      2.13195      6.00423        -0.000576     -0.000725      0.000304
      2.26598      1.27963      8.48075        -0.000181     -0.000126     -0.000113
      0.69526      2.09718     10.99414         0.000318     -0.000178      0.000074
      2.26528      1.23721     13.48366         0.000238     -0.000054      0.000029
      0.69382      2.11253     16.06658         0.000250      0.000015      0.000091
     -0.88056      2.67534     23.77391         0.000322     -0.000214     -0.000679
      2.26400      4.77779      7.91068         0.000235      0.000510      0.000356
      0.69353      3.88672     10.39744        -0.000057     -0.000150      0.000369
      2.26358      4.72222     12.91507         0.000096     -0.000198      0.000144
      0.69257      3.87000     15.39043         0.000132     -0.000337      0.000081
      0.69046      3.50594     23.16926        -0.000027     -0.000031      0.000028
      0.69503      2.14597      7.87424         0.000033      0.000362      0.000240
      2.26616      1.24820     10.35425        -0.000124     -0.000219      0.000415
      0.69451      2.10697     12.86628         0.000110     -0.000287      0.000326
      0.69245      3.53159     20.86648         0.000308     -0.000231      0.000383
     -0.88117      0.89058     26.70731         0.000023     -0.000028      0.000736
      0.68795      3.53985     26.32776        -0.000231      0.000090     -0.000871
     -0.87772      3.27235     18.33229        -0.000034     -0.000039     -0.000789
      0.68798      1.13014     29.35408         0.000121     -0.000249      0.000370
     -0.87605      0.88292     21.28215        -0.000160      0.000264      0.000110
      2.25552      4.86725      2.42485         0.000198      0.000968      0.000178
      2.32297      2.96287      5.04359         0.000086      0.000909      0.000204
      0.68027      2.25713      2.41607        -0.000982      0.000968     -0.000058
      0.74569      0.33085      4.98886        -0.000751      0.000198     -0.000183
      2.26492      1.21252     15.47115         0.000712     -0.000837     -0.000349
     -0.87935      0.90578     24.40006         0.000552      0.000473     -0.000749
 -----------------------------------------------------------------------------------
    total drift:                                0.000525      0.001752     -0.015571
```

Strain 1 reversed is ε₄ = −3%.

```
point 1
DAV:  56    -0.389647596385E+03   -0.12922E-05   -0.10894E-06 23055   0.107E-02
   1 F= -.38964760E+03 E0= -.38964760E+03  d E =0.000000E+00
  in kB      -4.41003    -3.43160    -4.38900    -0.10911    25.29495     0.12614
  largest force 353.0 meV/Å
point 2
DAV:  16    -0.389733251361E+03   -0.50017E-06   -0.35440E-06 32235   0.156E-02
   1 F= -.38973325E+03 E0= -.38973325E+03  d E =0.000000E+00
  in kB      -5.71237    -4.55990    -5.29940     0.27361     8.62406    -0.06773
  largest force 43.8 meV/Å
point 3
DAV:  11    -0.389736134460E+03    0.83855E-08   -0.57839E-06 33975   0.246E-02
   1 F= -.38973613E+03 E0= -.38973613E+03  d E =0.000000E+00
  in kB      -5.19661    -5.02510    -5.14268    -0.15246     6.48764     0.05788
  largest force 21.6 meV/Å
point 4
DAV:   9    -0.389736193001E+03   -0.70787E-06   -0.14989E-05 48825   0.275E-02
   1 F= -.38973619E+03 E0= -.38973619E+03  d E =0.000000E+00
  in kB      -5.11053    -5.21256    -5.29341    -0.15722     6.60074     0.00318
  largest force 25.9 meV/Å
point 5
DAV:  14    -0.389736329552E+03   -0.33502E-07   -0.22755E-07 21570   0.539E-03
   1 F= -.38973633E+03 E0= -.38973633E+03  d E =0.000000E+00
  in kB      -5.07143    -5.17184    -5.34380    -0.37593     6.44735     0.12967
  largest force 7.8 meV/Å
point 6
DAV:  14    -0.389736390030E+03   -0.17302E-07   -0.19938E-07 20760   0.462E-03
   1 F= -.38973639E+03 E0= -.38973639E+03  d E =0.000000E+00
  in kB      -5.10874    -5.18984    -5.39553    -0.28738     6.39082     0.04780
  largest force 3.9 meV/Å
point 7
DAV:  14    -0.389736388263E+03   -0.16684E-07   -0.18941E-07 20670   0.460E-03
   1 F= -.38973639E+03 E0= -.38973639E+03  d E =0.000000E+00
  in kB      -5.08735    -5.17443    -5.39172    -0.30790     6.42931     0.10204
  largest force 3.5 meV/Å
point 8
DAV:  14    -0.389736395340E+03   -0.12700E-07   -0.16655E-07 20535   0.448E-03
   1 F= -.38973640E+03 E0= -.38973640E+03  d E =0.000000E+00
  in kB      -5.07576    -5.17738    -5.38341    -0.29820     6.36073     0.07907
  largest force 2.4 meV/Å
point 9
DAV:  14    -0.389736395388E+03   -0.42673E-08   -0.26164E-08 20355   0.138E-03
   1 F= -.38973640E+03 E0= -.38973640E+03  d E =0.000000E+00
  in kB      -5.08194    -5.18262    -5.38847    -0.29839     6.35959     0.07885
  largest force 1.2 meV/Å
```

The last point's cell, positions and forces are:

```
  volume of cell :      495.34
      direct lattice vectors                 reciprocal lattice vectors
     3.141656100 -0.000882700  0.000223700     0.318302404  0.000469333  0.016648286
    -0.003606300  5.266915300 -0.079530200     0.000052886  0.189968138  0.006864068
    -1.564976800 -1.081799200 29.951648700    -0.000002237  0.000504416  0.033405245

 POSITION                                       TOTAL-FORCE (eV/Angst)
 -----------------------------------------------------------------------------------
      2.25462      2.70172      1.51480         0.000112      0.000257      0.000186
      0.66152      3.58813      3.70228         0.000105     -0.000232      0.000017
      2.26678      4.46260      5.90194        -0.000309     -0.000584     -0.000155
      0.69356      3.64667      8.41016         0.000316      0.000251     -0.000703
      2.26466      4.51181     10.89839         0.000114      0.000403     -0.000257
      0.69322      3.68904     13.39557         0.000065      0.000440     -0.000190
      2.26425      4.55723     15.85069        -0.000010      0.000429      0.000045
      0.69289     -0.70742     23.74198        -0.000053     -0.000053     -0.000316
      0.68516      0.09344      1.51149         0.000067      0.000150     -0.000021
      2.27016      0.94271      3.75358         0.000333     -0.000498      0.000481
      0.69148      1.83673      5.94711         0.000440     -0.001140      0.000206
      2.26584      1.01167      8.44850         0.000294      0.000252     -0.000754
      0.69551      1.87639     10.93563         0.000125      0.000361     -0.000403
      2.26582      1.06007     13.44562         0.000044      0.000288      0.000214
      0.69462      1.98617     15.99228         0.000125      0.000298     -0.000007
     -0.87936      1.94726     23.70235        -0.000197     -0.000293      0.000453
      2.26414      4.49419      7.77217         0.000116      0.000330      0.000548
      0.69389      3.64943     10.28492        -0.000059      0.000039      0.000278
      2.26414      4.52889     12.77690        -0.000049      0.000022      0.000212
      0.69331      3.73248     15.28767        -0.000088      0.000009      0.000068
      0.69165      2.76914     23.07351        -0.000021      0.000086      0.000202
      0.69496      1.86192      7.81632        -0.000043      0.000271      0.000559
      2.26637      1.01069     10.32248        -0.000049      0.000046      0.000220
      0.69502      1.91740     12.80736        -0.000044      0.000045      0.000178
      0.69382      2.76873     20.77082        -0.000081     -0.000329      0.000427
     -0.88045      0.20523     26.68826        -0.000114     -0.000008     -0.000198
      0.68872      2.83073     26.23028        -0.000012     -0.000316     -0.000195
     -0.87646      2.99279     18.23512        -0.000182     -0.000467     -0.000586
      0.68791     -0.02427     29.33520         0.000353      0.000971     -0.000035
     -0.87490      0.15500     21.26208        -0.000255     -0.000247     -0.000125
      2.26445      4.50993      2.26647         0.000484     -0.000442      0.000308
      2.32630      2.63738      4.96827        -0.000281      0.000352     -0.000644
      0.67643      1.89299      2.36817        -0.000129     -0.000222      0.000277
      0.71499     -0.00195      4.97878        -0.000515      0.000614     -0.000321
      2.26571      1.06880     15.42798        -0.000397     -0.000347     -0.000368
     -0.87825      0.19039     24.38075        -0.000203     -0.000739      0.000396
 -----------------------------------------------------------------------------------
    total drift:                                0.001138      0.000507     -0.024211
```

Strain 2 is ε₅ = 3%.

```
point 1
DAV:  72    -0.389652890864E+03   -0.32604E-06   -0.10646E-05 46305   0.181E-02
   1 F= -.38965289E+03 E0= -.38965289E+03  d E =0.000000E+00
  in kB      -4.74667    -4.89070    -3.85121    -0.57161     0.00358   -24.19082
  largest force 383.0 meV/Å
point 2
DAV:  14    -0.389721767077E+03   -0.17895E-06   -0.31546E-06 31905   0.179E-02
   1 F= -.38972177E+03 E0= -.38972177E+03  d E =0.000000E+00
  in kB      -4.66666    -4.63371    -3.62119     1.15418    -0.06609   -10.13443
  largest force 97.8 meV/Å
point 3
DAV:  16    -0.389723142630E+03   -0.10349E-05   -0.77473E-06 41340   0.181E-02
   1 F= -.38972314E+03 E0= -.38972314E+03  d E =0.000000E+00
  in kB      -4.08850    -4.73352    -3.94806    -1.03502     0.23075    -8.22174
  largest force 128.2 meV/Å
point 4
DAV:  13    -0.389725195533E+03    0.18329E-06   -0.23173E-06 30300   0.139E-02
   1 F= -.38972520E+03 E0= -.38972520E+03  d E =0.000000E+00
  in kB      -5.61325    -4.86467    -3.88843    -0.08281     0.32545    -8.74347
  largest force 80.4 meV/Å
point 5
DAV:  14    -0.389726716224E+03   -0.36653E-07   -0.43144E-07 23685   0.771E-03
   1 F= -.38972672E+03 E0= -.38972672E+03  d E =0.000000E+00
  in kB      -5.10205    -4.58217    -3.52645    -1.03710     0.24640    -8.40024
  largest force 33.5 meV/Å
point 6
DAV:  74    -0.389726726144E+03    0.11578E-05   -0.92656E-06 39375   0.244E-02
   1 F= -.38972673E+03 E0= -.38972673E+03  d E =0.000000E+00
  in kB      -5.17013    -4.61920    -3.63583    -1.03384     0.25008    -8.40792
  largest force 33.7 meV/Å
point 7
DAV:  14    -0.389726602527E+03   -0.96734E-08   -0.25505E-07 22110   0.612E-03
   1 F= -.38972660E+03 E0= -.38972660E+03  d E =0.000000E+00
  in kB      -4.90001    -4.79470    -3.96356    -0.69755     0.22963    -8.36650
  largest force 24.6 meV/Å
point 8
DAV:  14    -0.389726814797E+03   -0.76725E-08   -0.18326E-07 21615   0.479E-03
   1 F= -.38972681E+03 E0= -.38972681E+03  d E =0.000000E+00
  in kB      -4.98263    -4.80117    -3.96904    -1.07319     0.21899    -8.22831
  largest force 16.1 meV/Å
point 9
DAV:  14    -0.389726892538E+03    0.13151E-07   -0.15807E-07 20850   0.480E-03
   1 F= -.38972689E+03 E0= -.38972689E+03  d E =0.000000E+00
  in kB      -4.92801    -4.71976    -3.73032    -0.89094     0.21386    -8.26746
  largest force 8.4 meV/Å
point 10
DAV:  14    -0.389726908241E+03   -0.28311E-07   -0.21693E-07 20670   0.447E-03
   1 F= -.38972691E+03 E0= -.38972691E+03  d E =0.000000E+00
  in kB      -4.97563    -4.70554    -3.67364    -0.98278     0.20504    -8.31706
  largest force 4.3 meV/Å
point 11
DAV:  14    -0.389726908346E+03   -0.68540E-08   -0.30915E-08 20355   0.167E-03
   1 F= -.38972691E+03 E0= -.38972691E+03  d E =0.000000E+00
  in kB      -4.97059    -4.70077    -3.66906    -0.98311     0.20471    -8.31704
  largest force 2.5 meV/Å
```

The last point's cell, positions and forces are:

```
  volume of cell :      495.34
      direct lattice vectors                 reciprocal lattice vectors
     3.141659300 -0.000879500  0.047335300     0.318124359  0.000219608  0.011869380
    -0.003614200  5.266907400 -0.000580700    -0.000007336  0.189865177  0.004014655
    -1.115844400 -0.632666800 29.918684000    -0.000503315  0.000003338  0.033405229

 POSITION                                       TOTAL-FORCE (eV/Angst)
 -----------------------------------------------------------------------------------
      2.42455      2.89331      1.58496         0.000254      0.000098     -0.001037
      0.81744      3.75711      3.76702         0.000119     -0.000667      0.000448
      2.39810      4.60614      6.00497        -0.001112      0.000303     -0.000218
      0.81551      3.77455      8.47576        -0.000506     -0.000038      0.000140
      2.36633      4.61681     10.99896        -0.000454     -0.000294     -0.000468
      0.77490      3.77012     13.45594        -0.000322      0.000031     -0.000570
      2.32481      4.61204     15.94306        -0.000747     -0.000617     -0.000057
      1.09106     -0.33142     23.74956         0.000438      0.000005     -0.000794
      0.84855      0.28305      1.53543         0.001234     -0.000119      0.000578
      2.41967      1.11409      3.80581         0.000404      0.000494     -0.001054
      0.82461      1.97945      5.98639         0.000835     -0.000519      0.001972
      2.38784      1.13982      8.49774        -0.000600      0.000267     -0.000215
      0.79688      1.98066     10.97369        -0.000518     -0.000265     -0.000409
      2.34693      1.14215     13.49639        -0.000420      0.000026     -0.000748
      0.75999      2.04234     16.03290        -0.000350     -0.000097     -0.000073
     -0.50652      2.32504     23.72866        -0.000468      0.000182     -0.001083
      2.39384      4.63012      7.87500         0.000751     -0.000191      0.000867
      0.80307      3.76206     10.35038         0.000157      0.000167      0.000892
      2.35322      4.61958     12.87717         0.000292     -0.000148      0.000405
      0.76410      3.79449     15.34448         0.000429      0.000182     -0.000225
      1.07123      3.15126     23.13626         0.000532      0.000028     -0.000102
      0.82462      1.99804      7.85569         0.000130      0.000152      0.001284
      2.37544      1.12356     10.37118         0.000204      0.000165      0.000988
      0.78415      2.00540     12.84559         0.000327     -0.000174      0.000482
      1.02887      3.16427     20.83546         0.000100      0.000126      0.000617
     -0.42756      0.56165     26.68385         0.000016      0.000142     -0.000586
      1.12646      3.19874     26.29750        -0.000245      0.000076      0.000592
     -0.58355      3.16144     18.27373         0.000028     -0.000009     -0.002071
      1.22463      0.56428     29.35932         0.000228      0.000413     -0.000220
     -0.53635      0.53378     21.25670        -0.000055      0.000143      0.000805
      2.41482      4.68367      2.37920         0.001667      0.000680      0.000419
      2.47585      2.79504      5.04293        -0.000678      0.001307     -0.001742
      0.82491      2.07005      2.40424        -0.000335      0.000299      0.001647
      0.87713      0.15898      4.99431        -0.000734     -0.002236      0.000806
      2.33529      1.13374     15.48183        -0.000163      0.000075     -0.000697
     -0.48558      0.56141     24.37779        -0.000437      0.000011     -0.000575
 -----------------------------------------------------------------------------------
    total drift:                               -0.001181     -0.000802     -0.020331
```

Strain 2 reversed is ε₅ = −3%.

```
point 1
DAV:  91    -0.389650276902E+03   -0.46190E-06   -0.46267E-06 35670   0.130E-02
   1 F= -.38965028E+03 E0= -.38965028E+03  d E =0.000000E+00
  in kB      -4.55297    -4.58118    -3.98812     0.24721    -0.06122    24.85343
  largest force 382.6 meV/Å
point 2
DAV:  20    -0.389721538619E+03    0.79427E-06   -0.80727E-07 25245   0.996E-03
   1 F= -.38972154E+03 E0= -.38972154E+03  d E =0.000000E+00
  in kB      -4.19934    -4.74622    -3.30276     1.02257    -0.17009    10.12679
  largest force 117.9 meV/Å
point 3
DAV:  14    -0.389721127903E+03   -0.44493E-06   -0.97490E-07 29010   0.114E-02
   1 F= -.38972113E+03 E0= -.38972113E+03  d E =0.000000E+00
  in kB      -5.62225    -4.67433    -3.37572     0.68855     0.24443     7.62717
  largest force 148.8 meV/Å
point 4
DAV:  11    -0.389724124017E+03    0.75711E-06   -0.12880E-05 44265   0.394E-02
   1 F= -.38972412E+03 E0= -.38972412E+03  d E =0.000000E+00
  in kB      -5.05810    -4.85244    -3.67429     1.07753     0.10330     9.74533
  largest force 37.7 meV/Å
point 5
DAV:  14    -0.389725144240E+03    0.24738E-09   -0.79411E-07 24330   0.103E-02
   1 F= -.38972514E+03 E0= -.38972514E+03  d E =0.000000E+00
  in kB      -5.89767    -4.74698    -3.82588     1.04878     0.31702     8.34998
  largest force 32.8 meV/Å
point 6
DAV:  14    -0.389725458001E+03   -0.36212E-07   -0.49407E-07 22695   0.767E-03
   1 F= -.38972546E+03 E0= -.38972546E+03  d E =0.000000E+00
  in kB      -5.57353    -4.83774    -3.73595     1.16366     0.17228     8.08030
  largest force 27.5 meV/Å
point 7
DAV:  14    -0.389725989188E+03   -0.11139E-07   -0.27801E-07 21630   0.621E-03
   1 F= -.38972599E+03 E0= -.38972599E+03  d E =0.000000E+00
  in kB      -5.22355    -4.89671    -3.58291     1.44895     0.01842     8.21689
  largest force 44.5 meV/Å
point 8
DAV:  16    -0.389708256516E+03   -0.90270E-06   -0.75651E-06 33555   0.153E-02
   1 F= -.38970826E+03 E0= -.38970826E+03  d E =0.000000E+00
  in kB      -0.74012    -4.15511    -0.87652     4.72895    -1.02719     6.60476
  largest force 344.4 meV/Å
point 9
DAV:  16    -0.389726530567E+03   -0.14389E-06   -0.25567E-06 31125   0.187E-02
   1 F= -.38972653E+03 E0= -.38972653E+03  d E =0.000000E+00
  in kB      -5.23239    -4.90631    -3.66697     1.75832     0.13580     8.33011
  largest force 35.9 meV/Å
point 10
DAV:  14    -0.389727266463E+03   -0.13690E-07   -0.43664E-07 22755   0.863E-03
   1 F= -.38972727E+03 E0= -.38972727E+03  d E =0.000000E+00
  in kB      -5.08115    -4.85162    -3.55857     2.26315     0.25356     8.49816
  largest force 31.2 meV/Å
point 11
DAV:  25    -0.389727266103E+03   -0.86635E-06   -0.84066E-06 46545   0.161E-02
   1 F= -.38972727E+03 E0= -.38972727E+03  d E =0.000000E+00
  in kB      -5.07341    -4.84564    -3.57163     2.26157     0.26004     8.50183
  largest force 29.2 meV/Å
point 12
DAV:  14    -0.389724744164E+03   -0.16221E-06   -0.18495E-06 29790   0.148E-02
   1 F= -.38972474E+03 E0= -.38972474E+03  d E =0.000000E+00
  in kB      -4.47678    -4.35481    -3.20694     3.58962     0.18695     7.94386
  largest force 81.2 meV/Å
point 13
DAV:  15    -0.389727895668E+03   -0.13468E-06   -0.24772E-06 31680   0.121E-02
   1 F= -.38972790E+03 E0= -.38972790E+03  d E =0.000000E+00
  in kB      -5.10885    -4.78387    -3.75605     2.52304     0.30861     8.24679
  largest force 12.7 meV/Å
point 14
DAV:  14    -0.389728066307E+03   -0.59692E-07   -0.38666E-07 21960   0.710E-03
   1 F= -.38972807E+03 E0= -.38972807E+03  d E =0.000000E+00
  in kB      -4.99003    -4.64295    -3.57300     2.73051     0.18519     7.99655
  largest force 9.2 meV/Å
point 15
DAV:  14    -0.389728114439E+03   -0.24393E-07   -0.19537E-07 20670   0.554E-03
   1 F= -.38972811E+03 E0= -.38972811E+03  d E =0.000000E+00
  in kB      -5.02497    -4.72777    -3.68061     2.66348     0.19359     8.05700
  largest force 3.0 meV/Å
point 16
DAV:  14    -0.389728114530E+03   -0.56207E-08   -0.26492E-08 20550   0.150E-03
   1 F= -.38972811E+03 E0= -.38972811E+03  d E =0.000000E+00
  in kB      -5.02919    -4.73192    -3.68451     2.66375     0.19401     8.05692
  largest force 1.6 meV/Å
```

The last point's cell, positions and forces are:

```
  volume of cell :      495.34
      direct lattice vectors                 reciprocal lattice vectors
     3.141652900 -0.000879500 -0.046914300     0.318623717  0.000219608  0.021420602
    -0.003598400  5.266907400 -0.000472500     0.000113127  0.189865177  0.004016242
    -2.014109200 -0.632666800 29.965633400     0.000498840  0.000003338  0.033405162

 POSITION                                       TOTAL-FORCE (eV/Angst)
 -----------------------------------------------------------------------------------
      2.10218      2.89270      1.51719        -0.000492     -0.000282      0.000573
      0.56850      3.75578      3.74689        -0.000159     -0.000426     -0.000142
      2.13187      4.60548      5.93740        -0.000602     -0.000820      0.000151
      0.57245      3.77343      8.45536         0.000353     -0.000077     -0.001346
      2.16454      4.61562     10.93140        -0.000101     -0.000088     -0.000912
      0.61379      3.76894     13.43533        -0.000257     -0.000042     -0.000820
     -0.93543      4.61165     15.92218        -0.000622      0.000075     -0.000350
      0.29455     -0.32799     23.72760         0.000885      0.000308      0.000783
      0.53927      0.28229      1.51474         0.000695     -0.000298      0.000690
      2.11397      1.11338      3.73765        -0.000675      0.000101     -0.000949
      0.56673      1.97835      5.96594        -0.000396      0.000310     -0.000305
      2.14544      1.13871      8.43022         0.000159      0.000089     -0.001244
      0.59597      1.97947     10.95325        -0.000129     -0.000085     -0.000935
      2.18704      1.14094     13.42868        -0.000317     -0.000106     -0.000491
      0.63174      2.04115     16.01197        -0.000027      0.000065     -0.000189
     -1.25392      2.32839     23.75417         0.000295     -0.000314      0.000590
      2.13569      4.62901      7.80748         0.000388      0.000296      0.000913
      0.58614      3.76087     10.32996        -0.000360      0.000091      0.000145
      2.17722      4.61838     12.80951        -0.000358      0.000092      0.000199
      0.62494      3.79331     15.32368        -0.000299     -0.000282     -0.000205
      0.31016      3.15459     23.11466         0.000521     -0.000140      0.000360
      0.56696      1.99692      7.83519        -0.000137      0.000041      0.000180
      2.15906      1.12239     10.30361        -0.000333      0.000125     -0.000003
      0.60815      2.00417     12.82509        -0.000348      0.000058     -0.000064
      0.35268      3.16746     20.81405         0.000097      0.000066      0.000184
     -1.32638      0.56476     26.70944         0.000462     -0.000110      0.000390
      0.25676      3.20169     26.27595         0.000336      0.000196      0.000083
     -1.17481      3.16326     18.29971        -0.000050     -0.000261      0.000009
      0.16741      0.56385     29.33847         0.000377     -0.000129      0.000665
     -1.22192      0.53698     21.28223        -0.000138     -0.000219     -0.000789
      2.10769      4.68317      2.31167         0.000071     -0.000104      0.000455
      2.05733      2.79405      4.97459         0.001569      0.000209      0.000461
      0.55850      2.06938      2.38372        -0.000496      0.000485      0.000406
      0.51588      0.15795      4.97394         0.000565      0.000471      0.000891
     -0.94303      1.13341     15.46097        -0.000193      0.000467      0.000042
     -1.27069      0.56468     24.40319        -0.000285      0.000239      0.000572
 -----------------------------------------------------------------------------------
    total drift:                               -0.002605     -0.001661     -0.022534
```

Strain 3 is ε₆ = 3%.

```
point 1
DAV:  43    -0.389603507353E+03    0.10016E-05   -0.11418E-06 26910   0.791E-03
   1 F= -.38960351E+03 E0= -.38960351E+03  d E =0.000000E+00
  in kB      -3.11310    -2.99639    -5.14272   -35.09586    -0.09349    -0.23353
  largest force 443.6 meV/Å
point 2
DAV:  20    -0.389659264223E+03   -0.34240E-06   -0.13002E-06 28755   0.838E-03
   1 F= -.38965926E+03 E0= -.38965926E+03  d E =0.000000E+00
  in kB      -1.23351    -2.63994    -3.21075   -23.18149    -0.87675    -1.41008
  largest force 291.2 meV/Å
point 3
DAV:  22    -0.389623783911E+03    0.15310E-05   -0.41151E-06 27015   0.811E-03
   1 F= -.38962378E+03 E0= -.38962378E+03  d E =0.000000E+00
  in kB      -5.68014    -2.25900    -4.13505   -19.24321     0.36563     0.99459
  largest force 312.0 meV/Å
point 4
DAV:  18    -0.389669403005E+03    0.11754E-05   -0.28652E-06 32325   0.122E-02
   1 F= -.38966940E+03 E0= -.38966940E+03  d E =0.000000E+00
  in kB      -4.10234    -3.40116    -4.93616   -23.59160     0.09737    -0.52862
  largest force 86.8 meV/Å
point 5
DAV:  14    -0.389670437793E+03   -0.12342E-06   -0.34630E-07 25860   0.672E-03
   1 F= -.38967044E+03 E0= -.38967044E+03  d E =0.000000E+00
  in kB      -2.52439    -2.74561    -4.15665   -21.61396    -0.15123    -0.90435
  largest force 119.1 meV/Å
point 6
DAV:  14    -0.389654242628E+03   -0.63360E-06   -0.11260E-06 28860   0.124E-02
   1 F= -.38965424E+03 E0= -.38965424E+03  d E =0.000000E+00
  in kB      -1.83985    -2.16528    -4.14628   -21.19907    -0.44921    -1.14064
  largest force 461.7 meV/Å
point 7
DAV:  14    -0.389672654034E+03   -0.36072E-06   -0.88010E-07 28635   0.994E-03
   1 F= -.38967265E+03 E0= -.38967265E+03  d E =0.000000E+00
  in kB      -3.24537    -3.10183    -4.60010   -22.34739    -0.01503    -0.68661
  largest force 31.2 meV/Å
point 8
DAV:  14    -0.389672950031E+03   -0.18757E-07   -0.24964E-07 20760   0.579E-03
   1 F= -.38967295E+03 E0= -.38967295E+03  d E =0.000000E+00
  in kB      -3.38524    -3.11536    -4.84659   -22.47069     0.00837    -0.64739
  largest force 10.6 meV/Å
point 9
DAV:  14    -0.389673013790E+03   -0.21555E-07   -0.30430E-07 20760   0.594E-03
   1 F= -.38967301E+03 E0= -.38967301E+03  d E =0.000000E+00
  in kB      -3.33703    -3.10834    -4.85139   -22.42999    -0.03457    -0.71561
  largest force 8.7 meV/Å
point 10
DAV:  14    -0.389672984892E+03   -0.19692E-07   -0.23886E-07 20730   0.564E-03
   1 F= -.38967298E+03 E0= -.38967298E+03  d E =0.000000E+00
  in kB      -3.31261    -3.08814    -4.76719   -22.42433     0.03103    -0.63216
  largest force 4.9 meV/Å
point 11
DAV:  14    -0.389672984964E+03   -0.10034E-07   -0.24822E-08 20445   0.162E-03
   1 F= -.38967298E+03 E0= -.38967298E+03  d E =0.000000E+00
  in kB      -3.31089    -3.08654    -4.76519   -22.42381     0.03116    -0.63188
  largest force 5.0 meV/Å
```

The last point's cell, positions and forces are:

```
  volume of cell :      495.34
      direct lattice vectors                 reciprocal lattice vectors
     3.141642900  0.046245300  0.000210500     0.318370744 -0.004555952  0.016641246
     0.075397300  5.266853300 -0.000526600    -0.002795721  0.189907113  0.004014546
    -1.574466800 -0.656141500 29.942158700    -0.000002287  0.000003372  0.033397679

 POSITION                                       TOTAL-FORCE (eV/Angst)
 -----------------------------------------------------------------------------------
      2.35445      2.93865      1.54514         0.002024     -0.000633      0.000442
      0.76466      3.77696      3.75403        -0.000074      0.000927     -0.002551
      2.29596      4.64354      5.97397        -0.003814     -0.002032      0.002463
      0.74512      3.78770      8.46864         0.000497      0.000394      0.000376
      2.30030      4.65468     10.96901         0.001130     -0.000186      0.000096
      0.74701      3.78345     13.45008         0.000666      0.000187      0.000250
      2.30187      4.65088     15.91144         0.001000     -0.000061     -0.000550
      0.73343     -0.33317     23.73603         0.001178      0.000205      0.000127
      0.75006      0.30450      1.52108         0.001308     -0.000339      0.000539
      2.28459      1.15849      3.76720         0.000809     -0.000303     -0.000745
      0.68621      1.99275      5.97755        -0.000148     -0.000173      0.000139
      2.27786      1.17674      8.46684         0.000353      0.000240      0.000633
      0.69137      1.99494     10.96681         0.001011     -0.000101      0.000146
      2.27985      1.17961     13.46647         0.000594      0.000137      0.000194
      0.71150      2.05743     16.03062         0.001064     -0.000358     -0.000819
     -0.79632      2.30024     23.73703        -0.000128      0.000443     -0.000302
      2.31166      4.66734      7.84391         0.000718     -0.000077     -0.000473
      0.73485      3.77591     10.34333         0.000084      0.000329     -0.000302
      2.31134      4.65692     12.84752         0.000506      0.000188     -0.000417
      0.74100      3.80832     15.33931         0.000313      0.000266      0.000374
      0.76625      3.14995     23.12102         0.000789     -0.000356     -0.000116
      0.70260      2.01181      7.84723         0.000519     -0.000157     -0.001023
      2.26765      1.16093     10.34028         0.000161      0.000409     -0.000251
      0.70400      2.01968     12.83846         0.000478      0.000079     -0.000047
      0.74949      3.16115     20.81910        -0.001561      0.000431     -0.000083
     -0.82188      0.53665     26.69437        -0.001582      0.000849      0.000899
      0.78854      3.19828     26.28151        -0.002207     -0.000371      0.000639
     -0.82910      3.11920     18.27950        -0.000677      0.000270      0.000284
      0.75574      0.57190     29.34533         0.000025      0.000457      0.000126
     -0.85131      0.50726     21.26710        -0.002945     -0.000625      0.000076
      2.41038      4.72829      2.34140        -0.000361     -0.000262     -0.001396
      2.17073      2.82826      5.01077        -0.000773     -0.002221      0.003106
      0.81146      2.09250      2.38778        -0.000711     -0.000120     -0.002555
      0.56765      0.16985      4.98818         0.001559      0.002329      0.000707
      2.28118      1.17141     15.45130        -0.000582      0.000779      0.000180
     -0.83705      0.53713     24.38716        -0.001223     -0.000546     -0.000164
 -----------------------------------------------------------------------------------
    total drift:                                0.002069     -0.002355     -0.028718
```

Strain 3 reversed is ε₆ = −3%.

```
point 1
DAV:  99    -0.389604560685E+03    0.11004E-05   -0.64459E-06 34875   0.154E-02
   1 F= -.38960456E+03 E0= -.38960456E+03  d E =0.000000E+00
  in kB      -4.19842    -3.17643    -4.81198    34.93276    -0.19994     0.32616
  largest force 442.5 meV/Å
point 2
DAV:  17    -0.389647867664E+03    0.50804E-06   -0.33714E-06 35430   0.163E-02
   1 F= -.38964787E+03 E0= -.38964787E+03  d E =0.000000E+00
  in kB      -0.56161    -2.08254    -3.48051    24.09146    -0.56210     1.55119
  largest force 256.3 meV/Å
point 3
DAV:  18    -0.389627000146E+03   -0.17937E-05   -0.16861E-06 29085   0.103E-02
   1 F= -.38962700E+03 E0= -.38962700E+03  d E =0.000000E+00
  in kB      -3.52573    -2.40463    -5.60437    20.04088    -0.13348     0.63731
  largest force 372.1 meV/Å
point 4
DAV:  13    -0.389657629739E+03   -0.70586E-06   -0.28741E-06 32070   0.145E-02
   1 F= -.38965763E+03 E0= -.38965763E+03  d E =0.000000E+00
  in kB      -3.46991    -2.74196    -4.66359    24.91081     0.11425     0.58902
  largest force 97.8 meV/Å
point 5
DAV:  14    -0.389658793840E+03   -0.76259E-07   -0.61274E-07 24855   0.896E-03
   1 F= -.38965879E+03 E0= -.38965879E+03  d E =0.000000E+00
  in kB      -3.02705    -2.85664    -4.86775    24.02888     0.11585     0.64651
  largest force 32.3 meV/Å
point 6
DAV:  14    -0.389659011173E+03   -0.59365E-07   -0.42430E-07 22170   0.740E-03
   1 F= -.38965901E+03 E0= -.38965901E+03  d E =0.000000E+00
  in kB      -3.20927    -2.87847    -4.79793    23.82080     0.03175     0.45653
  largest force 26.5 meV/Å
point 7
DAV:  84    -0.389659014148E+03    0.82081E-06   -0.97219E-07 22485   0.101E-02
   1 F= -.38965901E+03 E0= -.38965901E+03  d E =0.000000E+00
  in kB      -3.24244    -2.95326    -4.98127    23.81731     0.01617     0.46051
  largest force 26.9 meV/Å
point 8
DAV:  14    -0.389659181588E+03   -0.65193E-08   -0.34004E-07 21135   0.688E-03
   1 F= -.38965918E+03 E0= -.38965918E+03  d E =0.000000E+00
  in kB      -3.17665    -2.95699    -4.81670    24.05733    -0.01440     0.56338
  largest force 15.9 meV/Å
point 9
DAV:  14    -0.389659265407E+03   -0.37024E-07   -0.23323E-07 21030   0.581E-03
   1 F= -.38965927E+03 E0= -.38965927E+03  d E =0.000000E+00
  in kB      -3.23617    -2.90788    -4.81628    24.04568    -0.02354     0.62732
  largest force 8.5 meV/Å
point 10
DAV:  14    -0.389659285021E+03   -0.16818E-07   -0.19204E-07 20670   0.502E-03
   1 F= -.38965929E+03 E0= -.38965929E+03  d E =0.000000E+00
  in kB      -3.20336    -2.88795    -4.77797    24.01209     0.10292     0.55211
  largest force 3.5 meV/Å
point 11
DAV:  14    -0.389659285068E+03    0.14479E-08   -0.26251E-08 20535   0.158E-03
   1 F= -.38965929E+03 E0= -.38965929E+03  d E =0.000000E+00
  in kB      -3.20099    -2.88578    -4.77559    24.01224     0.10322     0.55182
  largest force 2.6 meV/Å
```

The last point's cell, positions and forces are:

```
  volume of cell :      495.34
      direct lattice vectors                 reciprocal lattice vectors
     3.141669300 -0.048004300  0.000210500     0.318377333  0.004995268  0.016641246
    -0.082609900  5.266961500 -0.000526600     0.002901511  0.189908699  0.004014545
    -1.555486800 -0.609192100 29.942158700    -0.000002187  0.000003305  0.033397679

 POSITION                                       TOTAL-FORCE (eV/Angst)
 -----------------------------------------------------------------------------------
      2.16732      2.87229      1.54476        -0.000394     -0.000862     -0.000324
      0.61634      3.75698      3.75357         0.000549      0.000502      0.000438
      2.22767      4.57512      5.97418         0.002073      0.000936      0.000924
      0.63502      3.76550      8.46883         0.000425      0.000091      0.000472
      2.22191      4.58512     10.96915        -0.000038      0.000502      0.000318
      0.63297      3.76061     13.45008         0.000066      0.000529      0.000305
      2.22111      4.58092     15.91125        -0.000398      0.000948     -0.000416
      0.67190     -0.35173     23.73597         0.000042     -0.000312      0.000217
      0.63376      0.28529      1.52064        -0.000223     -0.001011     -0.000278
      2.24253      1.09095      3.76712        -0.000253      0.001133      0.000084
      0.69914      1.97152      5.97775         0.002333      0.001155      0.000348
      2.24756      1.10736      8.46700         0.000419      0.000146      0.000702
      0.69281      1.97242     10.96695        -0.000069      0.000437      0.000389
      2.24543      1.10963     13.46665        -0.000043      0.000425      0.000299
      0.67268      2.03464     16.03076        -0.000057      0.000469     -0.000631
     -0.94404      2.32892     23.73688        -0.000152     -0.000134      0.000203
      2.21021      4.59813      7.84409        -0.001077      0.000380     -0.000670
      0.64579      3.75341     10.34353        -0.000285      0.000300     -0.000591
      2.21039      4.58712     12.84765        -0.000186      0.000168     -0.000483
      0.64020      3.78541     15.33924        -0.000074      0.000101      0.000025
      0.63528      3.13151     23.12095         0.000040      0.000093      0.000195
      0.68124      1.98969      7.84745        -0.001143      0.000401     -0.000520
      2.25828      1.09126     10.34045        -0.000238      0.000310     -0.000605
      0.67964      1.99690     12.83861        -0.000178      0.000269     -0.000396
      0.65345      3.14254     20.81899         0.000060      0.000229     -0.000564
     -0.91642      0.56587     26.69424         0.000949      0.000060      0.000336
      0.61247      3.18017     26.28163        -0.000457     -0.000432      0.000429
     -0.91402      3.14471     18.27937        -0.000127      0.000015      0.001016
      0.64312      0.55314     29.34506        -0.000936      0.000071     -0.000144
     -0.88209      0.53529     21.26723         0.000145     -0.000103      0.000227
      2.10687      4.66228      2.34077         0.000850     -0.001341      0.000078
      2.35818      2.76044      5.01147        -0.000710     -0.002144     -0.000297
      0.56744      2.07364      2.38716         0.001341     -0.001530     -0.000052
      0.82241      0.14926      4.98854         0.000005     -0.002398     -0.000996
      2.24494      1.10137     15.45152        -0.000547      0.000611     -0.000233
     -0.89967      0.56589     24.38705        -0.001711     -0.000015      0.000195
 -----------------------------------------------------------------------------------
    total drift:                                0.001988     -0.002849     -0.027774
```

Strain 4 is ε₁ = 2%.

```
point 1
DAV:  22    -0.389563946492E+03   -0.91419E-06   -0.32318E-06 28740   0.137E-02
   1 F= -.38956395E+03 E0= -.38956395E+03  d E =0.000000E+00
  in kB     -67.97767   -23.27585   -14.64029    -0.04304    -0.47771     0.03528
  largest force 359.4 meV/Å
point 2
DAV:  19    -0.389590168972E+03   -0.19261E-06   -0.29114E-06 34500   0.890E-03
   1 F= -.38959017E+03 E0= -.38959017E+03  d E =0.000000E+00
  in kB     -49.02338   -21.70496    -8.72677    -1.87563     0.57460     0.98068
  largest force 421.3 meV/Å
point 3
DAV:  30    -0.389582942483E+03    0.16672E-05   -0.13896E-06 25125   0.504E-03
   1 F= -.38958294E+03 E0= -.38958294E+03  d E =0.000000E+00
  in kB     -48.74764   -23.78487    -8.86558     0.11483     0.00574    -0.24727
  largest force 233.6 meV/Å
point 4
DAV:  17    -0.389608965028E+03    0.13409E-05   -0.30347E-06 30120   0.141E-02
   1 F= -.38960897E+03 E0= -.38960897E+03  d E =0.000000E+00
  in kB     -51.70896   -22.96707   -10.10426    -1.16736     0.67489    -0.08938
  largest force 109.3 meV/Å
point 5
DAV:  14    -0.389610965112E+03   -0.20227E-07   -0.51855E-07 25650   0.821E-03
   1 F= -.38961097E+03 E0= -.38961097E+03  d E =0.000000E+00
  in kB     -51.71337   -22.74516   -10.32025    -1.04998    -0.02222     0.16407
  largest force 140.6 meV/Å
point 6
DAV:  14    -0.389612297474E+03   -0.91415E-07   -0.58663E-07 24825   0.810E-03
   1 F= -.38961230E+03 E0= -.38961230E+03  d E =0.000000E+00
  in kB     -53.71564   -23.40527   -11.50794    -0.48853    -0.28202     0.23584
  largest force 55.4 meV/Å
point 7
DAV:  14    -0.389614273337E+03   -0.14697E-07   -0.36974E-07 24000   0.676E-03
   1 F= -.38961427E+03 E0= -.38961427E+03  d E =0.000000E+00
  in kB     -52.80922   -23.07582   -10.87303    -0.56976    -0.09820    -0.07894
  largest force 35.6 meV/Å
point 8
DAV:  14    -0.389617196751E+03    0.13471E-06   -0.61275E-07 27915   0.831E-03
   1 F= -.38961720E+03 E0= -.38961720E+03  d E =0.000000E+00
  in kB     -49.47575   -20.69903    -9.03031    -0.08917    -0.12466    -0.75541
  largest force 156.8 meV/Å
point 9
DAV:  14    -0.389621300234E+03   -0.15083E-07   -0.18033E-07 23730   0.518E-03
   1 F= -.38962130E+03 E0= -.38962130E+03  d E =0.000000E+00
  in kB     -49.50339   -20.70615    -9.40263    -0.01792    -0.08600    -0.31998
  largest force 74.5 meV/Å
point 10
DAV:  14    -0.389615856151E+03   -0.23581E-07   -0.68294E-07 27270   0.849E-03
   1 F= -.38961586E+03 E0= -.38961586E+03  d E =0.000000E+00
  in kB     -46.14820   -18.56385    -8.99231     0.51224    -0.66962     0.18644
  largest force 239.8 meV/Å
point 11
DAV:  14    -0.389623228459E+03   -0.68951E-07   -0.78245E-07 27420   0.102E-02
   1 F= -.38962323E+03 E0= -.38962323E+03  d E =0.000000E+00
  in kB     -49.99719   -21.06701   -10.64571     0.23126    -0.28005     0.07514
  largest force 52.8 meV/Å
point 12
DAV:  14    -0.389623888308E+03   -0.57094E-07   -0.28467E-07 22830   0.645E-03
   1 F= -.38962389E+03 E0= -.38962389E+03  d E =0.000000E+00
  in kB     -49.44280   -20.53656   -10.39318     0.48056    -0.11522     0.12024
  largest force 23.6 meV/Å
point 13
DAV:  14    -0.389623937394E+03   -0.30817E-07   -0.29143E-07 20670   0.619E-03
   1 F= -.38962394E+03 E0= -.38962394E+03  d E =0.000000E+00
  in kB     -49.28297   -20.46322   -10.31708     0.51366    -0.27596     0.10802
  largest force 11.2 meV/Å
point 14
DAV:  14    -0.389623946718E+03   -0.22850E-07   -0.19101E-07 20670   0.402E-03
   1 F= -.38962395E+03 E0= -.38962395E+03  d E =0.000000E+00
  in kB     -49.28220   -20.44046   -10.31493     0.51862    -0.10956     0.13737
  largest force 6.5 meV/Å
point 15
DAV:  14    -0.389623952702E+03   -0.15789E-07   -0.20401E-07 20670   0.466E-03
   1 F= -.38962395E+03 E0= -.38962395E+03  d E =0.000000E+00
  in kB     -49.30116   -20.44923   -10.33416     0.53007    -0.18091     0.14287
  largest force 6.7 meV/Å
point 16
DAV:  14    -0.389623954693E+03   -0.15043E-07   -0.23744E-07 20580   0.606E-03
   1 F= -.38962395E+03 E0= -.38962395E+03  d E =0.000000E+00
  in kB     -49.29324   -20.44807   -10.32624     0.52995    -0.15005     0.12710
  largest force 4.6 meV/Å
point 17
DAV:  14    -0.389623954830E+03   -0.14188E-08   -0.32932E-08 20400   0.189E-03
   1 F= -.38962395E+03 E0= -.38962395E+03  d E =0.000000E+00
  in kB     -49.29261   -20.44581   -10.32425     0.53069    -0.14818     0.12665
  largest force 1.3 meV/Å
```

The last point's cell, positions and forces are:

```
  volume of cell :      505.36
      direct lattice vectors                 reciprocal lattice vectors
     3.204489200 -0.000879500  0.000210500     0.312061183  0.000219607  0.016641245
    -0.003678400  5.266907400 -0.000526600     0.000051846  0.189865177  0.004014545
    -1.596276300 -0.632666800 29.942158700    -0.000002193  0.000003338  0.033397679

 POSITION                                       TOTAL-FORCE (eV/Angst)
 -----------------------------------------------------------------------------------
      2.30741      2.92812      1.57220         0.000172     -0.000091      0.000277
      0.60573      3.75618      3.77370        -0.000208     -0.000333     -0.000163
      2.32086      4.58711      5.98166         0.000163     -0.000407      0.000573
      0.70985      3.78516      8.46907        -0.000236     -0.000117     -0.000212
      2.31217      4.60682     10.96013        -0.000203     -0.000041     -0.000146
      0.70917      3.78203     13.42963        -0.000187      0.000147     -0.000288
      2.31132      4.60592     15.87087        -0.000140      0.000036     -0.000104
      0.70199     -0.33416     23.75158        -0.000021      0.000249     -0.000046
      0.71123      0.31624      1.54526         0.000087     -0.000046      0.000140
      2.40996      1.11369      3.78488        -0.000162      0.000181     -0.000070
      0.70400      1.95858      5.98644         0.000334      0.000044      0.000235
      2.31376      1.15066      8.46728        -0.000201     -0.000206     -0.000274
      0.71159      1.97026     10.95845        -0.000217      0.000009     -0.000006
      2.31322      1.15435     13.44784        -0.000153      0.000200     -0.000119
      0.71029      2.03173     15.99162        -0.000135      0.000200     -0.000085
     -0.90162      2.31874     23.72336        -0.000005      0.000125      0.000027
      2.31144      4.62855      7.85815        -0.000184     -0.000012      0.000145
      0.71002      3.76489     10.34910        -0.000105      0.000070      0.000116
      2.31148      4.61767     12.84407        -0.000077      0.000068      0.000022
      0.70897      3.79753     15.32360        -0.000088      0.000069     -0.000025
      0.70080      3.14232     23.12203        -0.000026      0.000011     -0.000246
      0.71202      1.99659      7.86190        -0.000177      0.000035      0.000060
      2.31390      1.12590     10.34557        -0.000100      0.000060      0.000147
      0.71096      2.00494     12.83491        -0.000085      0.000081      0.000043
      0.70339      3.15511     20.81545         0.000054      0.000556      0.000234
     -0.90278      0.56217     26.69289         0.000161      0.000367     -0.000281
      0.69802      3.19911     26.27718        -0.000018      0.000157     -0.000199
     -0.89721      3.13097     18.28964        -0.000003      0.000515      0.000140
      0.69670      0.58333     29.33294        -0.000090     -0.000785      0.000263
     -0.89685      0.52470     21.26169         0.000014      0.000004      0.000116
      2.36690      4.74620      2.35260         0.000927     -0.000953      0.000183
      2.42842      2.73842      5.02474         0.000207     -0.000787      0.000330
      0.65419      2.13102      2.39116         0.000432     -0.000878     -0.000064
      0.60993      0.10528      5.01106         0.000711      0.000091     -0.000364
      2.31291      1.13882     15.43501        -0.000213      0.000830     -0.000145
     -0.90062      0.55186     24.37885        -0.000229      0.000551     -0.000212
 -----------------------------------------------------------------------------------
    total drift:                                0.002095     -0.002064     -0.031024
```

Strain 4 reversed is ε₁ = −2%.

```
point 1
DAV:  47    -0.389550044082E+03    0.28930E-05   -0.17311E-05 25020   0.320E-02
   1 F= -.38955004E+03 E0= -.38955004E+03  d E =0.000000E+00
  in kB      66.43731    15.02621     5.79973    -0.11876     0.22481     0.05397
  largest force 430.9 meV/Å
point 2
DAV:  47    -0.389550044078E+03    0.29016E-05   -0.17336E-05 25035   0.320E-02
   1 F= -.38955004E+03 E0= -.38955004E+03  d E =0.000000E+00
  in kB      66.43749    15.02638     5.79989    -0.11875     0.22483     0.05398
  largest force 430.9 meV/Å
point 3
DAV:  17    -0.389600500589E+03    0.65437E-06   -0.33214E-06 34545   0.115E-02
   1 F= -.38960050E+03 E0= -.38960050E+03  d E =0.000000E+00
  in kB      50.48865    15.50240     0.82049    -0.07703    -0.23904     0.15440
  largest force 68.6 meV/Å
point 4
DAV:  47    -0.389600581028E+03    0.10528E-04   -0.51029E-05 39420   0.573E-02
   1 F= -.38960058E+03 E0= -.38960058E+03  d E =0.000000E+00
  in kB      50.48874    15.65198     1.24457    -0.07250    -0.20619     0.13693
  largest force 74.2 meV/Å
point 5
DAV:  10    -0.389601680114E+03    0.54097E-06   -0.11881E-05 45870   0.261E-02
   1 F= -.38960168E+03 E0= -.38960168E+03  d E =0.000000E+00
  in kB      49.88451    15.47222     1.23428     0.72953     0.08265     0.34734
  largest force 29.0 meV/Å
point 6
DAV:  38    -0.389601686139E+03   -0.15070E-05   -0.32819E-05 35325   0.458E-02
   1 F= -.38960169E+03 E0= -.38960169E+03  d E =0.000000E+00
  in kB      49.89920    15.51977     1.40343     0.73042     0.10360     0.35745
  largest force 29.1 meV/Å
point 7
DAV:  13    -0.389601551522E+03   -0.15552E-05   -0.91817E-06 32055   0.108E-02
   1 F= -.38960155E+03 E0= -.38960155E+03  d E =0.000000E+00
  in kB      49.60641    15.77647     1.18186     0.36348     0.09444    -0.27336
  largest force 33.9 meV/Å
point 8
DAV:  38    -0.389601686134E+03   -0.15051E-05   -0.32819E-05 35325   0.458E-02
   1 F= -.38960169E+03 E0= -.38960169E+03  d E =0.000000E+00
  in kB      49.89920    15.51977     1.40343     0.73042     0.10360     0.35745
  largest force 29.1 meV/Å
point 9
DAV:  14    -0.389601551307E+03    0.21765E-06   -0.17426E-06 28050   0.956E-03
   1 F= -.38960155E+03 E0= -.38960155E+03  d E =0.000000E+00
  in kB      49.62497    15.76086     1.06885     0.36355     0.09087    -0.27356
  largest force 33.5 meV/Å
point 10
DAV:  16    -0.389602205562E+03    0.10464E-06   -0.15404E-06 26265   0.633E-03
   1 F= -.38960221E+03 E0= -.38960221E+03  d E =0.000000E+00
  in kB      49.68026    15.55377     0.63227     0.78041     0.23873     0.15836
  largest force 15.3 meV/Å
point 11
DAV:  16    -0.389602262752E+03    0.84465E-06   -0.36648E-07 21210   0.616E-03
   1 F= -.38960226E+03 E0= -.38960226E+03  d E =0.000000E+00
  in kB      49.62858    15.51523     0.41216     0.85780     0.18214    -0.14471
  largest force 8.8 meV/Å
point 12
DAV:  17    -0.389602334089E+03    0.53813E-07   -0.28225E-06 27045   0.688E-03
   1 F= -.38960233E+03 E0= -.38960233E+03  d E =0.000000E+00
  in kB      49.49093    15.64376     1.23240     0.97239     0.16200    -0.00308
  largest force 24.5 meV/Å
point 13
DAV:  14    -0.389601987785E+03   -0.53587E-08   -0.11860E-06 21765   0.751E-03
   1 F= -.38960199E+03 E0= -.38960199E+03  d E =0.000000E+00
  in kB      49.57251    15.79130     1.28181     1.32784     0.07313     0.18963
  largest force 26.1 meV/Å
point 14
DAV:  19    -0.389602370534E+03    0.16662E-05   -0.14623E-06 23280   0.443E-03
   1 F= -.38960237E+03 E0= -.38960237E+03  d E =0.000000E+00
  in kB      49.56548    15.63785     1.17681     1.06740     0.18839     0.04843
  largest force 6.8 meV/Å
point 15
DAV:  14    -0.389602377310E+03    0.47981E-07   -0.32615E-07 20670   0.665E-03
   1 F= -.38960238E+03 E0= -.38960238E+03  d E =0.000000E+00
  in kB      49.47898    15.70555     1.11211     1.21583     0.18587     0.02760
  largest force 6.3 meV/Å
point 16
DAV:  15    -0.389602396524E+03    0.13775E-05   -0.10244E-06 21585   0.709E-03
   1 F= -.38960240E+03 E0= -.38960240E+03  d E =0.000000E+00
  in kB      49.60609    15.57699     0.38712     1.12854     0.19221    -0.01824
  largest force 19.5 meV/Å
point 17
DAV:  17    -0.389602320275E+03    0.44830E-06   -0.36935E-07 21600   0.668E-03
   1 F= -.38960232E+03 E0= -.38960232E+03  d E =0.000000E+00
  in kB      49.51326    15.63952     1.27846     0.98519     0.25126    -0.18667
  largest force 23.9 meV/Å
point 18
DAV:  18    -0.389602406215E+03    0.50117E-07   -0.16987E-06 27780   0.497E-03
   1 F= -.38960241E+03 E0= -.38960241E+03  d E =0.000000E+00
  in kB      49.50422    15.66977     1.10641     1.11184     0.21106    -0.04587
  largest force 7.4 meV/Å
point 19
DAV:  14    -0.389602412016E+03   -0.37974E-06   -0.58692E-07 20670   0.791E-03
   1 F= -.38960241E+03 E0= -.38960241E+03  d E =0.000000E+00
  in kB      49.62813    15.54785     0.19300     1.15050     0.19172    -0.11200
  largest force 22.2 meV/Å
point 20
DAV:  15    -0.389602410136E+03   -0.16439E-05   -0.39594E-06 28890   0.683E-03
   1 F= -.38960241E+03 E0= -.38960241E+03  d E =0.000000E+00
  in kB      49.51343    15.64462     0.95578     1.11178     0.19601    -0.08589
  largest force 3.5 meV/Å
point 21
DAV:  14    -0.389602410447E+03   -0.12672E-05   -0.14699E-06 25215   0.540E-03
   1 F= -.38960241E+03 E0= -.38960241E+03  d E =0.000000E+00
  in kB      49.49953    15.66156     1.05635     1.11264     0.19846    -0.08731
  largest force 6.1 meV/Å
point 22
DAV:  40    -0.389602455664E+03   -0.82024E-05   -0.20630E-05 31650   0.281E-02
   1 F= -.38960246E+03 E0= -.38960246E+03  d E =0.000000E+00
  in kB      49.18273    15.48697     1.08467     1.11287     0.26390    -0.08581
  largest force 17.1 meV/Å
point 23
DAV:  40    -0.389602455663E+03   -0.82042E-05   -0.20630E-05 31650   0.281E-02
   1 F= -.38960246E+03 E0= -.38960246E+03  d E =0.000000E+00
  in kB      49.18273    15.48697     1.08467     1.11287     0.26390    -0.08581
  largest force 17.1 meV/Å
point 24
DAV:  14    -0.389602326898E+03    0.38926E-09   -0.35713E-07 21165   0.680E-03
   1 F= -.38960233E+03 E0= -.38960233E+03  d E =0.000000E+00
  in kB      49.52260    15.76073     1.18435     1.18111     0.17169    -0.07072
  largest force 17.4 meV/Å
point 25
DAV:  14    -0.389602362035E+03    0.55531E-06   -0.81882E-06 20760   0.879E-03
   1 F= -.38960236E+03 E0= -.38960236E+03  d E =0.000000E+00
  in kB      49.62520    15.59535     0.59916     1.04788     0.19451    -0.10689
  largest force 23.4 meV/Å
point 26
DAV:  14    -0.389602399199E+03   -0.21948E-06   -0.70669E-07 22515   0.546E-03
   1 F= -.38960240E+03 E0= -.38960240E+03  d E =0.000000E+00
  in kB      49.57272    15.65133     0.80503     1.13138     0.18105    -0.08299
  largest force 9.9 meV/Å
point 27
DAV:  16    -0.389602393826E+03    0.55968E-06   -0.49708E-06 21255   0.489E-03
   1 F= -.38960239E+03 E0= -.38960239E+03  d E =0.000000E+00
  in kB      49.60640    15.64045     0.78529     1.05540     0.19644    -0.15223
  largest force 3.4 meV/Å
point 28
DAV:  14    -0.389602394361E+03   -0.17455E-06   -0.50159E-07 20445   0.258E-03
   1 F= -.38960239E+03 E0= -.38960239E+03  d E =0.000000E+00
  in kB      49.54584    15.69018     1.12709     1.05708     0.20243    -0.15434
  largest force 12.1 meV/Å
point 29
DAV:  14    -0.389602394320E+03    0.19907E-07   -0.89615E-08 20400   0.308E-03
   1 F= -.38960239E+03 E0= -.38960239E+03  d E =0.000000E+00
  in kB      49.53562    15.70753     1.21345     1.05754     0.20458    -0.15487
  largest force 14.5 meV/Å
```

The last point's cell, positions and forces are:

```
  volume of cell :      485.54
      direct lattice vectors                 reciprocal lattice vectors
     3.078823000 -0.000879500  0.000210500     0.324798369  0.000219610  0.016641246
    -0.003534200  5.266907400 -0.000526600     0.000053963  0.189865177  0.004014545
    -1.533677300 -0.632666800 29.942158700    -0.000002282  0.000003338  0.033397679

 POSITION                                       TOTAL-FORCE (eV/Angst)
 -----------------------------------------------------------------------------------
      2.21639      2.87975      1.51790         0.000993      0.001716     -0.002580
      0.67776      3.76443      3.74086         0.000547      0.000966     -0.000708
      2.21727      4.62899      5.96793         0.000131     -0.002405      0.005446
      0.67876      3.76977      8.46898        -0.000206      0.000122      0.000519
      2.21882      4.63395     10.97896        -0.000105      0.000198      0.000474
      0.67918      3.76517     13.47323        -0.000065      0.000076      0.000014
      2.21918      4.62959     15.95539        -0.000064      0.000073      0.000115
      0.68459     -0.35185     23.71517         0.000014      0.000317     -0.001812
      0.67884      0.27018      1.49622         0.000794      0.001993     -0.002004
      2.21791      1.12462      3.75403         0.001009      0.001527     -0.001529
      0.67986      2.00168      5.97081        -0.000010     -0.002764      0.005654
      2.21998      1.13515      8.46749        -0.000228      0.000061      0.000412
      0.68120      1.99856     10.97608        -0.000167      0.000110      0.000771
      2.22036      1.13770     13.48451        -0.000062      0.000137      0.000248
      0.68102      2.06169     16.06842        -0.000004      0.000146     -0.000096
     -0.85663      2.30827     23.75445        -0.000081     -0.000190      0.000206
      2.21825      4.63825      7.83140        -0.000364     -0.000323     -0.003981
      0.67938      3.76589     10.33846        -0.000277      0.000246     -0.000157
      2.21867      4.62854     12.85241        -0.000136      0.000292      0.000031
      0.67965      3.79979     15.35837        -0.000076      0.000043      0.000337
      0.68299      3.13540     23.11476        -0.000022     -0.000240     -0.000089
      0.68063      2.00596      7.83379        -0.000421     -0.000405     -0.003923
      2.22059      1.12775     10.33620        -0.000269      0.000246     -0.000126
      0.68099      2.01466     12.84307        -0.000144      0.000070      0.000009
      0.68391      3.14248     20.82352         0.000002     -0.000156     -0.000053
     -0.85644      0.53307     26.69503         0.000230      0.000495      0.009881
      0.68064      3.17193     26.27968        -0.000055     -0.000345     -0.000383
     -0.85593      3.13191     18.27566        -0.000101      0.000112      0.001220
      0.68364      0.53757     29.35068         0.000421      0.000072      0.014526
     -0.85333      0.51142     21.26572        -0.000199     -0.000085     -0.003094
      2.21519      4.64531      2.33214         0.001488     -0.001999      0.002836
      2.21017      2.87389      4.98767        -0.001303      0.001962     -0.007075
      0.67836      2.03318      2.38281         0.001158     -0.002780      0.003658
      0.67401      0.23756      4.96645        -0.001799      0.001435     -0.005872
      2.22057      1.13742     15.46648        -0.000259      0.000122      0.000771
     -0.85502      0.54717     24.39177        -0.000371     -0.000845     -0.013646
 -----------------------------------------------------------------------------------
    total drift:                                0.000273     -0.001423      0.005731
```

Strain 5 is ε₂ = 2%.

```
point 1
DAV:  95    -0.389565990052E+03    0.59873E-06   -0.16954E-05 45165   0.186E-02
   1 F= -.38956599E+03 E0= -.38956599E+03  d E =0.000000E+00
  in kB     -23.01526   -67.55997   -15.42539    -0.08023    -0.36978    -0.03382
  largest force 455.1 meV/Å
point 2
DAV:  12    -0.389599100766E+03   -0.25913E-06   -0.41834E-06 33765   0.206E-02
   1 F= -.38959910E+03 E0= -.38959910E+03  d E =0.000000E+00
  in kB     -22.91032   -56.57793   -10.69993    -0.96585    -0.06294     0.24299
  largest force 48.7 meV/Å
point 3
DAV:  18    -0.389594304725E+03    0.80104E-06   -0.25878E-06 27690   0.134E-02
   1 F= -.38959430E+03 E0= -.38959430E+03  d E =0.000000E+00
  in kB     -22.82279   -56.25623   -10.93078     0.49196    -0.36348    -0.14555
  largest force 78.8 meV/Å
point 4
DAV:  13    -0.389599938195E+03   -0.10383E-05   -0.47278E-06 35445   0.169E-02
   1 F= -.38959994E+03 E0= -.38959994E+03  d E =0.000000E+00
  in kB     -23.55773   -57.43563   -11.35775    -0.40795    -0.00910    -0.01068
  largest force 38.7 meV/Å
point 5
DAV:  14    -0.389601006344E+03   -0.32538E-07   -0.41715E-07 23550   0.772E-03
   1 F= -.38960101E+03 E0= -.38960101E+03  d E =0.000000E+00
  in kB     -22.71773   -57.46943   -11.70093    -0.51572    -0.14798    -0.11833
  largest force 31.3 meV/Å
point 6
DAV:  14    -0.389601391012E+03   -0.48269E-07   -0.65230E-07 27210   0.977E-03
   1 F= -.38960139E+03 E0= -.38960139E+03  d E =0.000000E+00
  in kB     -20.26611   -55.58344   -11.08433    -0.06797    -0.76709    -0.19983
  largest force 130.6 meV/Å
point 7
DAV:  14    -0.389603641161E+03   -0.59372E-07   -0.61015E-07 24315   0.968E-03
   1 F= -.38960364E+03 E0= -.38960364E+03  d E =0.000000E+00
  in kB     -21.92380   -56.21599   -11.55939    -0.08248    -0.42393     0.15491
  largest force 37.9 meV/Å
point 8
DAV:  86    -0.389603671673E+03    0.16819E-06   -0.32762E-06 33345   0.126E-02
   1 F= -.38960367E+03 E0= -.38960367E+03  d E =0.000000E+00
  in kB     -22.00800   -56.15687   -11.32856    -0.07740    -0.35499     0.14565
  largest force 39.1 meV/Å
point 9
DAV:  43    -0.389603669026E+03   -0.16888E-05   -0.63722E-05 46245   0.781E-02
   1 F= -.38960367E+03 E0= -.38960367E+03  d E =0.000000E+00
  in kB     -22.03199   -56.36716   -11.92258    -0.08713    -0.40524     0.16189
  largest force 38.1 meV/Å
point 10
DAV:  14    -0.389603777789E+03    0.23672E-07   -0.16396E-06 27810   0.111E-02
   1 F= -.38960378E+03 E0= -.38960378E+03  d E =0.000000E+00
  in kB     -19.90944   -55.57554   -11.10064     0.63989    -0.28164     0.25635
  largest force 56.9 meV/Å
point 11
DAV:  14    -0.389603778819E+03   -0.25084E-07   -0.14896E-07 21855   0.432E-03
   1 F= -.38960378E+03 E0= -.38960378E+03  d E =0.000000E+00
  in kB     -19.92730   -55.58590   -11.12616     0.64204    -0.27867     0.25631
  largest force 57.4 meV/Å
point 12
DAV:  91    -0.389603780733E+03   -0.78322E-07   -0.36590E-06 35340   0.105E-02
   1 F= -.38960378E+03 E0= -.38960378E+03  d E =0.000000E+00
  in kB     -19.92437   -55.59482   -11.13543     0.64138    -0.27263     0.25702
  largest force 57.2 meV/Å
point 13
DAV:  14    -0.389604535691E+03    0.30428E-07   -0.26991E-07 22515   0.576E-03
   1 F= -.38960454E+03 E0= -.38960454E+03  d E =0.000000E+00
  in kB     -20.45644   -55.63180   -10.86791     0.43040    -0.27957    -0.03327
  largest force 26.1 meV/Å
point 14
DAV:  14    -0.389604782175E+03   -0.22210E-07   -0.18204E-07 21300   0.448E-03
   1 F= -.38960478E+03 E0= -.38960478E+03  d E =0.000000E+00
  in kB     -20.41725   -55.89309   -10.93085     0.31516    -0.30364     0.00571
  largest force 8.8 meV/Å
point 15
DAV:  14    -0.389604810846E+03   -0.21173E-07   -0.21243E-07 20670   0.431E-03
   1 F= -.38960481E+03 E0= -.38960481E+03  d E =0.000000E+00
  in kB     -20.54584   -55.90089   -11.05535     0.31468    -0.33860     0.06316
  largest force 2.8 meV/Å
point 16
DAV:  14    -0.389604810963E+03    0.24738E-09   -0.27719E-08 20580   0.195E-03
   1 F= -.38960481E+03 E0= -.38960481E+03  d E =0.000000E+00
  in kB     -20.54373   -55.89815   -11.05323     0.31471    -0.33886     0.06287
  largest force 2.4 meV/Å
```

The last point's cell, positions and forces are:

```
  volume of cell :      505.36
      direct lattice vectors                 reciprocal lattice vectors
     3.141656100 -0.000897100  0.000210500     0.318302404  0.000215302  0.016641246
    -0.003606300  5.372245500 -0.000526600     0.000052884  0.186142332  0.004014545
    -1.564976800 -0.645320100 29.942158700    -0.000002237  0.000003272  0.033397679

 POSITION                                       TOTAL-FORCE (eV/Angst)
 -----------------------------------------------------------------------------------
      2.26214      2.96254      1.57446         0.000398      0.001418     -0.000032
      0.62225      3.85337      3.76751         0.000305      0.000357     -0.000129
      2.27909      4.71330      5.97543        -0.001899     -0.000873      0.001173
      0.69524      3.83938      8.46598        -0.000063     -0.000123      0.000646
      2.26590      4.72317     10.96028        -0.000095     -0.000260      0.000273
      0.69434      3.83748     13.43321        -0.000118     -0.000330     -0.000037
      2.26534      4.71699     15.88636        -0.000157     -0.000288     -0.000485
      0.69196     -0.37048     23.74962        -0.000205     -0.000075      0.000026
      0.69104      0.30354      1.54589         0.000908      0.000621     -0.000578
      2.32944      1.15716      3.78606         0.000258     -0.000391      0.000072
      0.68381      2.03526      5.98171        -0.000523     -0.000509     -0.000334
      2.26626      1.15191      8.46430         0.000011      0.000001      0.000790
      0.69636      2.03377     10.95913        -0.000066     -0.000192      0.000406
      2.26682      1.15708     13.45217        -0.000035     -0.000266     -0.000072
      0.69560      2.09346     15.98904        -0.000130     -0.000291     -0.000480
     -0.88044      2.34049     23.73457         0.000113     -0.000180     -0.000253
      2.26553      4.72560      7.84965         0.000473     -0.000415     -0.000083
      0.69516      3.83700     10.34379         0.000026     -0.000157     -0.000485
      2.26525      4.71670     12.84166         0.000054     -0.000190     -0.000290
      0.69437      3.87061     15.32515         0.000090     -0.000178     -0.000105
      0.69056      3.19872     23.13196         0.000159      0.000071      0.000152
      0.69571      2.04084      7.85452         0.000393     -0.000316     -0.001124
      2.26716      1.14524     10.34095         0.000065     -0.000233     -0.000345
      0.69599      2.05367     12.83428         0.000040     -0.000212     -0.000249
      0.69265      3.22327     20.82368         0.000118     -0.000170     -0.000044
     -0.88082      0.55944     26.68506        -0.000553     -0.000100      0.000149
      0.68842      3.25004     26.27686        -0.000465      0.000019     -0.000599
     -0.87728      3.19995     18.27173         0.000232     -0.000029      0.000252
      0.68724      0.58077     29.35687        -0.000233      0.000282      0.000798
     -0.87609      0.53610     21.26704         0.000320     -0.000079      0.000966
      2.29194      4.77372      2.35308        -0.000972      0.000496      0.000038
      2.36808      2.86774      5.01718         0.001586      0.001268     -0.000030
      0.65832      2.11059      2.40716        -0.000782      0.000992      0.000193
      0.61759      0.17717      4.99201         0.000568      0.001378     -0.000219
      2.26671      1.15047     15.43641        -0.000040     -0.000474     -0.000067
     -0.87919      0.55831     24.38176         0.000217     -0.000570      0.000106
 -----------------------------------------------------------------------------------
    total drift:                                0.000763      0.002232     -0.028471
```

Strain 5 reversed is ε₂ = −2%.

```
point 1
DAV:  16    -0.389551431764E+03    0.14313E-05   -0.32180E-06 32595   0.149E-02
   1 F= -.38955143E+03 E0= -.38955143E+03  d E =0.000000E+00
  in kB      15.12215    66.00243     6.38205    -0.06219     1.31719     0.14403
  largest force 578.6 meV/Å
point 2
DAV:  12    -0.389593406401E+03   -0.11416E-05   -0.88975E-06 38625   0.200E-02
   1 F= -.38959341E+03 E0= -.38959341E+03  d E =0.000000E+00
  in kB      15.06143    51.59858     1.18757    -0.11752     0.49888     0.00176
  largest force 57.6 meV/Å
point 3
DAV:  10    -0.389593828489E+03   -0.67840E-06   -0.50947E-06 37995   0.178E-02
   1 F= -.38959383E+03 E0= -.38959383E+03  d E =0.000000E+00
  in kB      15.67524    51.45051     1.47238     0.05990     0.50676     0.06671
  largest force 16.0 meV/Å
point 4
DAV:   9    -0.389593886527E+03    0.33311E-06   -0.12356E-05 41280   0.272E-02
   1 F= -.38959389E+03 E0= -.38959389E+03  d E =0.000000E+00
  in kB      15.64671    51.41013     1.33714    -0.29918     0.34998     0.00593
  largest force 12.1 meV/Å
point 5
DAV:  14    -0.389593946716E+03   -0.17801E-07   -0.25785E-07 20730   0.554E-03
   1 F= -.38959395E+03 E0= -.38959395E+03  d E =0.000000E+00
  in kB      15.54363    51.41055     1.37858    -0.05728     0.31666     0.04300
  largest force 5.9 meV/Å
point 6
DAV:  14    -0.389593972284E+03   -0.25593E-07   -0.21878E-07 20670   0.523E-03
   1 F= -.38959397E+03 E0= -.38959397E+03  d E =0.000000E+00
  in kB      15.58045    51.40624     1.39611    -0.12967     0.38025     0.02056
  largest force 2.2 meV/Å
point 7
DAV:  14    -0.389593964102E+03   -0.24094E-07   -0.23249E-07 20625   0.550E-03
   1 F= -.38959396E+03 E0= -.38959396E+03  d E =0.000000E+00
  in kB      15.58622    51.38598     1.37341    -0.11257     0.29204     0.06338
  largest force 2.7 meV/Å
point 8
DAV:  14    -0.389593972135E+03   -0.14050E-07   -0.13339E-07 20580   0.433E-03
   1 F= -.38959397E+03 E0= -.38959397E+03  d E =0.000000E+00
  in kB      15.56624    51.39517     1.35490    -0.10631     0.35269     0.04870
  largest force 1.5 meV/Å
point 9
DAV:  14    -0.389593972174E+03   -0.96770E-09   -0.20229E-08 20400   0.154E-03
   1 F= -.38959397E+03 E0= -.38959397E+03  d E =0.000000E+00
  in kB      15.56611    51.39472     1.35578    -0.10654     0.35277     0.04880
  largest force 1.1 meV/Å
```

The last point's cell, positions and forces are:

```
  volume of cell :      485.54
      direct lattice vectors                 reciprocal lattice vectors
     3.141656100 -0.000861900  0.000210500     0.318302404  0.000224090  0.016641246
    -0.003606300  5.161569300 -0.000526600     0.000052883  0.193739975  0.004014546
    -1.564976800 -0.620013500 29.942158700    -0.000002237  0.000003406  0.033397679

 POSITION                                       TOTAL-FORCE (eV/Angst)
 -----------------------------------------------------------------------------------
      2.25547      2.82561      1.52026        -0.000213      0.000216     -0.000086
      0.67947      3.66668      3.74462        -0.000043      0.000129     -0.000311
      2.26450      4.50698      5.97018         0.000093      0.000179     -0.000140
      0.69319      3.72405      8.46938         0.000028      0.000108      0.000088
      2.26436      4.52387     10.97701         0.000007     -0.000165     -0.000023
      0.69302      3.71876     13.46797         0.000003      0.000011     -0.000063
      2.26407      4.52633     15.93735        -0.000040     -0.000054      0.000250
      0.69387     -0.31153     23.71782         0.000008     -0.000289      0.000921
      0.68588      0.26371      1.49745        -0.000250     -0.000084     -0.000036
      2.26018      1.07816      3.75467        -0.000252      0.000265     -0.000164
      0.69428      1.93111      5.97380         0.000199      0.000064     -0.000054
      2.26574      1.14197      8.46784         0.000064      0.000162     -0.000138
      0.69532      1.94117     10.97326         0.000002     -0.000220      0.000192
      2.26566      1.14457     13.47918        -0.000015      0.000090     -0.000122
      0.69448      2.00785     16.07256        -0.000002     -0.000114      0.000159
     -0.87851      2.29056     23.74804        -0.000101     -0.000662     -0.000922
      2.26391      4.54742      7.83572         0.000005     -0.000088      0.000260
      0.69356      3.70211     10.34099         0.000000      0.000117      0.000148
      2.26393      4.53683     12.85289        -0.000008      0.000029      0.000064
      0.69314      3.73615     15.35513        -0.000010      0.000009     -0.000048
      0.69250      3.07904     23.11181        -0.000017     -0.000038     -0.000233
      0.69483      1.96794      7.83886         0.000011     -0.000092      0.000259
      2.26617      1.11638     10.33824        -0.000006      0.000115      0.000157
      0.69486      1.97356     12.84156        -0.000007     -0.000029     -0.000013
      0.69413      3.07487     20.81724        -0.000050      0.000441     -0.000289
     -0.87912      0.53326     26.70562         0.000026      0.000435      0.000196
      0.68982      3.11860     26.28484         0.000072     -0.000135     -0.000205
     -0.87633      3.06916     18.28987        -0.000055     -0.000001     -0.000011
      0.69053      0.52212     29.33219         0.000036     -0.000105     -0.000618
     -0.87473      0.50009     21.26770        -0.000077     -0.000093     -0.000152
      2.25530      4.59647      2.33288        -0.000064     -0.000119      0.000174
      2.30268      2.72369      4.99328         0.000284     -0.000083      0.000221
      0.68163      2.03279      2.37164         0.000086     -0.000003      0.000617
      0.72636      0.14256      4.97687         0.000662     -0.000076      0.000478
      2.26555      1.13579     15.46404        -0.000188      0.000411     -0.000302
     -0.87724      0.54059     24.39378        -0.000189     -0.000330     -0.000255
 -----------------------------------------------------------------------------------
    total drift:                                0.000861     -0.000675     -0.002255
```

Strain 6 is ε₃ = 2%.

```
point 1
DAV:  23    -0.389574204974E+03    0.65270E-06   -0.30508E-06 32445   0.147E-02
   1 F= -.38957420E+03 E0= -.38957420E+03  d E =0.000000E+00
  in kB     -14.48809   -15.36254   -64.80459    -0.02258    -0.55754     0.05691
  largest force 388.6 meV/Å
point 2
DAV:  16    -0.389669583442E+03   -0.14910E-05   -0.69616E-06 40380   0.161E-02
   1 F= -.38966958E+03 E0= -.38966958E+03  d E =0.000000E+00
  in kB      -9.86230   -10.46080   -30.40730    -0.57748     0.12243     0.13162
  largest force 78.6 meV/Å
point 3
DAV:  14    -0.389669891011E+03    0.32048E-06   -0.57048E-06 38130   0.192E-02
   1 F= -.38966989E+03 E0= -.38966989E+03  d E =0.000000E+00
  in kB      -9.71638   -10.48296   -32.88894    -0.29462    -0.05085    -0.10598
  largest force 58.6 meV/Å
point 4
DAV:  14    -0.389669404354E+03    0.93862E-06   -0.31792E-06 31170   0.141E-02
   1 F= -.38966940E+03 E0= -.38966940E+03  d E =0.000000E+00
  in kB     -10.69748   -10.26383   -35.06633    -0.42082    -0.18386     0.19977
  largest force 76.2 meV/Å
point 5
DAV:  14    -0.389671300529E+03    0.46302E-06   -0.21243E-06 31260   0.128E-02
   1 F= -.38967130E+03 E0= -.38967130E+03  d E =0.000000E+00
  in kB     -10.03184   -10.73782   -33.10747    -0.37089    -0.00117     0.06103
  largest force 18.6 meV/Å
point 6
DAV:  14    -0.389671832343E+03   -0.35237E-07   -0.34418E-07 22830   0.723E-03
   1 F= -.38967183E+03 E0= -.38967183E+03  d E =0.000000E+00
  in kB     -10.23769   -10.69994   -33.28130    -0.62458    -0.04328     0.12871
  largest force 9.8 meV/Å
point 7
DAV:  14    -0.389671810822E+03   -0.19394E-07   -0.26179E-07 22020   0.573E-03
   1 F= -.38967181E+03 E0= -.38967181E+03  d E =0.000000E+00
  in kB     -10.03290   -10.47759   -33.15450    -0.69808    -0.04801     0.09605
  largest force 13.0 meV/Å
point 8
DAV:  14    -0.389671890744E+03   -0.16003E-07   -0.18826E-07 20940   0.489E-03
   1 F= -.38967189E+03 E0= -.38967189E+03  d E =0.000000E+00
  in kB     -10.23016   -10.56571   -33.21244    -0.54061    -0.09968     0.07625
  largest force 8.7 meV/Å
point 9
DAV:  14    -0.389671911788E+03   -0.28194E-07   -0.27992E-07 20670   0.539E-03
   1 F= -.38967191E+03 E0= -.38967191E+03  d E =0.000000E+00
  in kB     -10.09546   -10.59435   -33.24755    -0.54718    -0.01154     0.04150
  largest force 4.5 meV/Å
point 10
DAV:  14    -0.389671911896E+03   -0.73524E-08   -0.57569E-08 20220   0.239E-03
   1 F= -.38967191E+03 E0= -.38967191E+03  d E =0.000000E+00
  in kB     -10.09833   -10.59730   -33.24928    -0.54741    -0.01126     0.04178
  largest force 2.7 meV/Å
```

The last point's cell, positions and forces are:

```
  volume of cell :      505.36
      direct lattice vectors                 reciprocal lattice vectors
     3.141656100 -0.000879500  0.000214700     0.318302404  0.000219608  0.016314947
    -0.003606300  5.266907400 -0.000537100     0.000052883  0.189865177  0.003935829
    -1.564976800 -0.632666800 30.541001900    -0.000002237  0.000003337  0.032742823

 POSITION                                       TOTAL-FORCE (eV/Angst)
 -----------------------------------------------------------------------------------
      2.25141      2.90222      1.68542         0.000584     -0.000295      0.000237
      0.65656      3.76347      3.90217        -0.000042     -0.000496     -0.000295
      2.26728      4.61059      6.13067        -0.001718     -0.000460     -0.001355
      0.69450      3.77863      8.64239        -0.000054      0.000544     -0.000323
      2.26564      4.62094     11.15980        -0.000160      0.000460      0.000430
      0.69423      3.77436     13.65958        -0.000083      0.000552      0.000270
      2.26522      4.61972     16.13637        -0.000191      0.000333      0.001010
      0.69222     -0.36331     24.22994        -0.000100     -0.000596     -0.000175
      0.68141      0.29390      1.65191         0.001324     -0.000709      0.000622
      2.26921      1.11867      3.91614         0.001226     -0.000835     -0.000500
      0.69064      1.98358      6.13716         0.001819     -0.000264     -0.001301
      2.26668      1.14345      8.64132        -0.000283      0.000408      0.000043
      0.69648      1.98547     11.15690        -0.000079      0.000545     -0.000164
      2.26684      1.14698     13.67251        -0.000117      0.000353      0.000014
      0.69555      2.04768     16.25502        -0.000035      0.000101      0.001152
     -0.88000      2.29104     24.17754        -0.000138     -0.000252     -0.000671
      2.26508      4.63435      8.00817        -0.000439      0.000036      0.000294
      0.69487      3.76639     10.52497        -0.000166     -0.000010     -0.000010
      2.26514      4.62388     13.04628        -0.000135      0.000072     -0.000491
      0.69428      3.79945     15.55864        -0.000113      0.000065     -0.000343
      0.69103      3.12953     23.56965        -0.000039      0.000078      0.000417
      0.69574      2.00214      8.01381        -0.000541      0.000033     -0.000272
      2.26733      1.12752     10.52280        -0.000161      0.000076     -0.000174
      0.69603      2.01076     13.03620        -0.000119      0.000007     -0.000578
      0.69321      3.16155     21.23792        -0.000127     -0.000026     -0.000602
     -0.88140      0.56150     27.20525         0.000031      0.000011     -0.000415
      0.68795      3.19465     26.76169         0.000054     -0.000274     -0.000614
     -0.87648      3.14140     18.59141        -0.000118      0.000260     -0.000111
      0.68467      0.56650     30.02020         0.000252      0.000214      0.000808
     -0.87542      0.52747     21.72508        -0.000088      0.000020     -0.000003
      2.26208      4.69780      2.48200         0.001691     -0.001987      0.000570
      2.33481      2.79402      5.15970         0.000540      0.001339      0.000859
      0.67127      2.08118      2.53012        -0.000351     -0.000267      0.001266
      0.72070      0.15726      5.13612        -0.001784      0.001034     -0.000487
      2.26666      1.14072     15.66575        -0.000129      0.000344     -0.000005
     -0.87895      0.54134     24.87623        -0.000211     -0.000414      0.000896
 -----------------------------------------------------------------------------------
    total drift:                                0.001911      0.000057     -0.000419
```

Strain 6 reversed is ε₃ = −2%.

```
point 1
DAV:  94    -0.389561930202E+03    0.17331E-05   -0.85241E-07 25755   0.909E-03
   1 F= -.38956193E+03 E0= -.38956193E+03  d E =0.000000E+00
  in kB       5.40063     6.72333    62.82310    -0.13569     0.78632    -0.00055
  largest force 485.6 meV/Å
point 2
DAV:  15    -0.389666864721E+03   -0.15587E-05   -0.10833E-05 44655   0.177E-02
   1 F= -.38966686E+03 E0= -.38966686E+03  d E =0.000000E+00
  in kB       1.37342     1.66406    28.25903    -0.11170     0.22016     0.09896
  largest force 49.4 meV/Å
point 3
DAV:  10    -0.389667573485E+03    0.36806E-06   -0.12133E-06 27525   0.131E-02
   1 F= -.38966757E+03 E0= -.38966757E+03  d E =0.000000E+00
  in kB       1.50318     2.08186    28.35560    -0.25100     0.20183     0.02045
  largest force 16.0 meV/Å
point 4
DAV:   8    -0.389667620494E+03    0.14559E-05   -0.64481E-06 35850   0.216E-02
   1 F= -.38966762E+03 E0= -.38966762E+03  d E =0.000000E+00
  in kB       1.55728     2.13713    28.36327    -0.12765     0.25308     0.07373
  largest force 6.4 meV/Å
point 5
DAV:  14    -0.389667622550E+03   -0.22199E-07   -0.18868E-07 20670   0.473E-03
   1 F= -.38966762E+03 E0= -.38966762E+03  d E =0.000000E+00
  in kB       1.53469     2.11943    28.28308    -0.21654     0.16124    -0.05087
  largest force 7.4 meV/Å
point 6
DAV:  14    -0.389667635248E+03   -0.35205E-07   -0.25655E-07 20670   0.463E-03
   1 F= -.38966764E+03 E0= -.38966764E+03  d E =0.000000E+00
  in kB       1.47965     2.11088    28.28593    -0.23016     0.22619     0.03792
  largest force 3.6 meV/Å
point 7
DAV:  14    -0.389667636273E+03   -0.17877E-07   -0.16600E-07 20670   0.411E-03
   1 F= -.38966764E+03 E0= -.38966764E+03  d E =0.000000E+00
  in kB       1.49143     2.10905    28.29824    -0.18555     0.17730    -0.00671
  largest force 2.8 meV/Å
point 8
DAV:  14    -0.389667636314E+03   -0.39472E-08   -0.26696E-08 20535   0.170E-03
   1 F= -.38966764E+03 E0= -.38966764E+03  d E =0.000000E+00
  in kB       1.48780     2.10493    28.29358    -0.18510     0.17724    -0.00655
  largest force 1.8 meV/Å
```

The last point's cell, positions and forces are:

```
  volume of cell :      485.54
      direct lattice vectors                 reciprocal lattice vectors
     3.141656100 -0.000879500  0.000206300     0.318302404  0.000219609  0.016980863
    -0.003606300  5.266907400 -0.000516100     0.000052883  0.189865177  0.004096475
    -1.564976800 -0.632666800 29.343315500    -0.000002237  0.000003338  0.034079265

 POSITION                                       TOTAL-FORCE (eV/Angst)
 -----------------------------------------------------------------------------------
      2.25543      2.89240      1.42264        -0.000165      0.000115      0.000174
      0.67290      3.75571      3.61862         0.000000      0.000209     -0.000292
      2.26425      4.60908      5.81540         0.000541      0.000353     -0.000962
      0.69284      3.78016      8.29280         0.000252      0.000353     -0.000880
      2.26444      4.62227     10.77521        -0.000120      0.000084     -0.000613
      0.69342      3.77632     13.23729        -0.000355     -0.000242     -0.000475
      2.26466      4.61914     15.68176        -0.000552     -0.000326      0.000494
      0.69346     -0.30791     23.22280        -0.000168     -0.000083      0.000138
      0.68570      0.27929      1.40483         0.000063      0.000299      0.000039
      2.26307      1.11568      3.63248        -0.000332      0.000302     -0.000066
      0.69250      1.98197      5.82026         0.000674      0.000184     -0.000953
      2.26532      1.14542      8.29090         0.000272      0.000339     -0.000876
      0.69536      1.98584     10.77331        -0.000142      0.000098     -0.000544
      2.26602      1.14854     13.25392        -0.000389     -0.000224      0.000071
      0.69502      2.04930     15.79685        -0.000315     -0.000093      0.000907
     -0.87879      2.35116     23.30403        -0.000117     -0.000322      0.000566
      2.26347      4.63543      7.67745        -0.000126     -0.000235      0.001329
      0.69360      3.76770     10.15909        -0.000124     -0.000068      0.001009
      2.26430      4.62514     12.64507        -0.000153     -0.000025      0.000423
      0.69371      3.80213     15.11671        -0.000087     -0.000035     -0.000273
      0.69223      3.15885     22.67505        -0.000059     -0.000134     -0.000457
      0.69440      2.00343      7.68157        -0.000150     -0.000292      0.001421
      2.26617      1.12898     10.15582        -0.000124     -0.000037      0.001040
      0.69519      2.01189     12.63672        -0.000146     -0.000236      0.000333
      0.69461      3.13585     20.40324        -0.000153     -0.000300      0.000698
     -0.88022      0.53076     26.16862         0.000056     -0.000025     -0.000154
      0.68862      3.17562     25.80290         0.000260     -0.000383     -0.000013
     -0.87593      3.12036     17.96202        -0.000146     -0.000249     -0.001745
      0.68942      0.54485     28.69221         0.000587      0.000487      0.000535
     -0.87411      0.50939     20.79542        -0.000293      0.000023     -0.000302
      2.25953      4.67772      2.21763         0.000055      0.000258     -0.000333
      2.31093      2.80214      4.85850         0.000514      0.000593      0.000067
      0.68089      2.06770      2.26434         0.000498      0.000327     -0.000914
      0.72169      0.16747      4.83692         0.001115      0.000761      0.000699
      2.26608      1.13922     15.22872        -0.000636     -0.000620     -0.000477
     -0.87770      0.56781     23.88505        -0.000035     -0.000856      0.000388
 -----------------------------------------------------------------------------------
    total drift:                                0.001097     -0.000938     -0.008341
```

### From the stresses to their changes

With a finite basis, VASP's normal stresses carry an offset, which its energies don't, and which falls as one over the volume. It can be read from any strain that changes the volume, provided that both its cells settled and stayed in the same state. Between the two signs, Simpson's rule gives the work per volume as (σ₊ + 4σ₀ + σ₋)·ε/3, and the excess of that over the rise in energy per volume, divided by the change in relative volume, is the offset.

| strain | work (MPa) | rise in energy (MPa) | change in relative volume | offset (GPa) |
| --- | --- | --- | --- | --- |
| 4 | 14.07 | -6.97 | 0.040 | 0.526 |
| 5 | 16.75 | -3.51 | 0.040 | 0.506 |
| 6 | 17.20 | -1.38 | 0.040 | 0.464 |

Their median, 0.506 GPa, times the unstrained volume over the cell's own, is taken off every normal stress from here on. The values span 0.062 GPa. That leaves the unstrained cell with a stress of 0.027 0.009 0.015 -0.004 -0.004 0.007 GPa.

Strain 1. Less the offset, the relaxed stress is 0.042 0.100 0.071 0.619 -0.010 0.067 GPa, and the opposite strain's 0.002 0.012 0.032 -0.636 -0.008 0.030. Half their difference is 0.020 0.044 0.019 0.628 -0.001 0.018 GPa. From the first points, with the atoms clamped, it is 0.066 0.132 0.070 2.524 0.009 -0.003 GPa. The atoms relaxed away from where the strain put them. Taking half the difference between the two signs, the root mean square and the largest shift of each element are, in mÅ: N 108.7 and 177.4; Al 78.4 and 161.4; S 63.7 and 69.1; K 100.5 and 137.0; Ti 118.4 and 159.9.

Strain 2. Less the offset, the relaxed stress is -0.009 -0.036 -0.139 -0.020 0.832 0.098 GPa, and the opposite strain's -0.003 -0.033 -0.138 -0.019 -0.806 -0.266. Half their difference is -0.003 -0.002 -0.001 -0.001 0.819 0.182 GPa. From the first points, with the atoms clamped, it is 0.010 0.015 -0.007 -0.003 2.452 0.041 GPa. The atoms relaxed away from where the strain put them. Taking half the difference between the two signs, the root mean square and the largest shift of each element are, in mÅ: N 99.0 and 179.4; Al 81.7 and 160.5; S 39.2 and 49.0; K 51.2 and 88.4; Ti 115.5 and 163.4.

Strain 3. Less the offset, the relaxed stress is -0.175 -0.198 -0.030 -0.003 0.063 2.242 GPa, and the opposite strain's -0.186 -0.218 -0.029 -0.010 -0.055 -2.401. Half their difference is 0.005 0.010 -0.001 0.004 0.059 2.322 GPa. From the first points, with the atoms clamped, it is -0.054 -0.009 0.017 -0.005 0.028 3.501 GPa. The atoms relaxed away from where the strain put them. Taking half the difference between the two signs, the root mean square and the largest shift of each element are, in mÅ: N 29.5 and 53.9; Al 16.1 and 19.3; S 27.5 and 38.9; K 31.6 and 47.9; Ti 91.9 and 135.7.

Strain 4. Less the offset, the relaxed stress is 4.433 1.548 0.536 0.015 -0.013 -0.053 GPa, and the opposite strain's -5.470 -2.087 -0.638 -0.020 0.015 -0.106. Half their difference is 4.952 1.818 0.587 0.018 -0.014 0.026 GPa. From the first points, with the atoms clamped, it is 6.731 1.925 1.032 0.035 0.001 -0.004 GPa. The atoms relaxed away from where the strain put them. Taking half the difference between the two signs, the root mean square and the largest shift of each element are, in mÅ: N 30.7 and 53.4; Al 10.8 and 17.4; S 12.6 and 15.6; K 15.8 and 25.6; Ti 61.8 and 94.3.

Strain 5. Less the offset, the relaxed stress is 1.558 5.093 0.609 0.034 -0.006 -0.031 GPa, and the opposite strain's -2.073 -5.656 -0.652 -0.035 -0.005 0.011. Half their difference is 1.816 5.375 0.631 0.035 -0.001 -0.021 GPa. From the first points, with the atoms clamped, it is 1.917 6.688 1.101 0.084 0.009 0.001 GPa. The atoms relaxed away from where the strain put them. Taking half the difference between the two signs, the root mean square and the largest shift of each element are, in mÅ: N 25.8 and 41.8; Al 9.6 and 17.4; S 11.0 and 11.5; K 12.7 and 22.0; Ti 31.8 and 56.7.

Strain 6. Less the offset, the relaxed stress is 0.513 0.563 2.829 0.001 -0.004 0.055 GPa, and the opposite strain's -0.665 -0.727 -3.346 -0.018 0.001 0.019. Half their difference is 0.589 0.645 3.087 0.009 -0.002 0.018 GPa. From the first points, with the atoms clamped, it is 1.005 1.114 6.392 0.067 -0.003 -0.006 GPa. The atoms relaxed away from where the strain put them. Taking half the difference between the two signs, the root mean square and the largest shift of each element are, in mÅ: N 61.1 and 100.5; Al 44.0 and 85.8; S 18.0 and 21.9; K 56.2 and 77.8; Ti 68.7 and 90.5.

### Checks

The energies give a second estimate of each strain's stiffness, ε·Cε/|ε|², which owes nothing to the stresses. It can be much noisier, since the number of plane waves changes in steps with the cell, and so is only a check against gross errors. The sag is the work done on a cell, by the trapezoid rule, less its rise in energy, as a mean over the two signs. It is near zero if the response is linear, and large if the atoms or electrons fell into another state.

| strain | stiffness from the stresses (GPa) | from the energies (GPa) | mean sag (meV/atom) | largest shift of an atom (mÅ) | largest stress that the fit misses (GPa) |
| --- | --- | --- | --- | --- | --- |
| 1 | 20.9 | 20.2 | 0.026 | 179.1 | 0.007 |
| 2 | 27.3 | 27.4 | -0.003 | 181.0 | 0.062 |
| 3 | 77.4 | 71.5 | 0.229 | 177.0 | 0.062 |
| 4 | 247.6 | 246.5 | 0.019 | 139.8 | 0.016 |
| 5 | 268.7 | 268.7 | 0.000 | 105.5 | 0.019 |
| 6 | 154.4 | 154.9 | -0.010 | 103.1 | 0.013 |

To test the strain's size, strain 3 was repeated at half of it.

For ε₆ = 1.5%, the points were:

```
point 1
DAV:  64    -0.389724711745E+03    0.52712E-06   -0.73284E-07 21630   0.889E-03
   1 F= -.38972471E+03 E0= -.38972471E+03  d E =0.000000E+00
  in kB      -5.07795    -4.66564    -4.78811   -17.56834     0.00108    -0.15044
  largest force 221.3 meV/Å
point 2
DAV:  17    -0.389735815717E+03   -0.14052E-06   -0.20895E-06 29715   0.126E-02
   1 F= -.38973582E+03 E0= -.38973582E+03  d E =0.000000E+00
  in kB      -1.60623    -3.87036    -3.72622   -10.27073    -0.68740    -0.61683
  largest force 335.9 meV/Å
point 3
DAV:  23    -0.389715170199E+03   -0.11994E-05   -0.13373E-06 25995   0.101E-02
   1 F= -.38971517E+03 E0= -.38971517E+03  d E =0.000000E+00
  in kB      -5.62704    -4.22300    -4.97127    -5.82803    -0.03998     0.61680
  largest force 352.7 meV/Å
point 4
DAV:  24    -0.389745045017E+03   -0.14297E-06   -0.15446E-07 21210   0.395E-03
   1 F= -.38974505E+03 E0= -.38974505E+03  d E =0.000000E+00
  in kB      -3.92248    -4.80422    -5.33557   -10.90008     0.07318    -0.06466
  largest force 96.7 meV/Å
point 5
DAV:  14    -0.389747001787E+03    0.56963E-07   -0.43850E-07 24825   0.697E-03
   1 F= -.38974700E+03 E0= -.38974700E+03  d E =0.000000E+00
  in kB      -3.82443    -4.56941    -4.87948    -9.23496    -0.06441    -0.41655
  largest force 83.2 meV/Å
point 6
DAV:  14    -0.389747136798E+03   -0.26179E-07   -0.70693E-07 23430   0.990E-03
   1 F= -.38974714E+03 E0= -.38974714E+03  d E =0.000000E+00
  in kB      -4.72379    -4.62202    -5.43749    -9.94810    -0.05476    -0.44457
  largest force 65.4 meV/Å
point 7
DAV:  15    -0.389747879791E+03    0.17225E-05   -0.69033E-07 23955   0.728E-03
   1 F= -.38974788E+03 E0= -.38974788E+03  d E =0.000000E+00
  in kB      -4.43571    -4.44495    -4.70313   -10.06346     0.03355    -0.52231
  largest force 20.8 meV/Å
point 8
DAV:  17    -0.389747918299E+03    0.60657E-06   -0.31488E-07 21660   0.426E-03
   1 F= -.38974792E+03 E0= -.38974792E+03  d E =0.000000E+00
  in kB      -4.43790    -4.48053    -4.68056    -9.92295    -0.00890    -0.41273
  largest force 13.6 meV/Å
point 9
DAV:  14    -0.389747975106E+03    0.22072E-06   -0.83214E-07 22560   0.793E-03
   1 F= -.38974798E+03 E0= -.38974798E+03  d E =0.000000E+00
  in kB      -4.47508    -4.84065    -5.81684    -9.97996     0.04707    -0.45201
  largest force 31.3 meV/Å
point 10
DAV:  24    -0.389744876886E+03   -0.41906E-07   -0.62743E-07 22650   0.635E-03
   1 F= -.38974488E+03 E0= -.38974488E+03  d E =0.000000E+00
  in kB      -4.87167    -5.16499    -7.11329   -10.46386     0.48033    -0.71506
  largest force 86.7 meV/Å
point 11
DAV:  20    -0.389747953432E+03    0.39367E-06   -0.10016E-05 20850   0.534E-03
   1 F= -.38974795E+03 E0= -.38974795E+03  d E =0.000000E+00
  in kB      -4.49867    -4.84102    -5.88005   -10.04747     0.09640    -0.48326
  largest force 12.3 meV/Å
point 12
DAV:  16    -0.389747923194E+03    0.89279E-06   -0.47738E-07 22245   0.535E-03
   1 F= -.38974792E+03 E0= -.38974792E+03  d E =0.000000E+00
  in kB      -4.46139    -4.52279    -4.92216   -10.04524     0.19357    -0.46480
  largest force 23.0 meV/Å
point 13
DAV:  14    -0.389747965795E+03   -0.24429E-06   -0.29959E-07 20625   0.593E-03
   1 F= -.38974797E+03 E0= -.38974797E+03  d E =0.000000E+00
  in kB      -4.39680    -4.80666    -5.71930   -10.01134     0.08062    -0.45345
  largest force 9.3 meV/Å
point 14
DAV:  15    -0.389747970723E+03   -0.87085E-06   -0.45433E-06 29055   0.858E-03
   1 F= -.38974797E+03 E0= -.38974797E+03  d E =0.000000E+00
  in kB      -4.42374    -4.47628    -4.79335    -9.99862     0.15192    -0.43902
  largest force 16.7 meV/Å
point 15
DAV:  15    -0.389747974630E+03    0.15914E-05   -0.22799E-07 20355   0.543E-03
   1 F= -.38974797E+03 E0= -.38974797E+03  d E =0.000000E+00
  in kB      -4.39614    -4.81007    -5.76188    -9.98308     0.10143    -0.45905
  largest force 12.0 meV/Å
point 16
DAV:  26    -0.389748238066E+03   -0.37145E-06   -0.15850E-06 31590   0.960E-03
   1 F= -.38974824E+03 E0= -.38974824E+03  d E =0.000000E+00
  in kB      -3.92927    -4.17069    -4.55063   -10.00421     0.16058    -0.46765
  largest force 22.0 meV/Å
point 17
DAV:  14    -0.389747765316E+03    0.52657E-06   -0.83161E-07 23145   0.104E-02
   1 F= -.38974777E+03 E0= -.38974777E+03  d E =0.000000E+00
  in kB      -4.55534    -4.53292    -4.73063    -9.83219     0.00806    -0.51255
  largest force 21.9 meV/Å
point 18
DAV:  16    -0.389747954314E+03   -0.54202E-07   -0.51036E-07 22650   0.646E-03
   1 F= -.38974795E+03 E0= -.38974795E+03  d E =0.000000E+00
  in kB      -4.52033    -4.87085    -5.66673    -9.99336     0.05894    -0.45573
  largest force 22.5 meV/Å
point 19
DAV:  16    -0.389747961644E+03    0.33677E-07   -0.48730E-07 22455   0.492E-03
   1 F= -.38974796E+03 E0= -.38974796E+03  d E =0.000000E+00
  in kB      -4.49049    -4.52830    -4.77468    -9.94234     0.06910    -0.46955
  largest force 17.4 meV/Å
point 20
DAV:  14    -0.389747968857E+03    0.33448E-06   -0.55586E-07 22620   0.575E-03
   1 F= -.38974797E+03 E0= -.38974797E+03  d E =0.000000E+00
  in kB      -4.43778    -4.50090    -4.82457   -10.01814     0.10227    -0.45152
  largest force 17.5 meV/Å
point 21
DAV:  15    -0.389747964093E+03   -0.26234E-06   -0.10423E-05 20625   0.355E-03
   1 F= -.38974796E+03 E0= -.38974796E+03  d E =0.000000E+00
  in kB      -4.43815    -4.51329    -4.84254   -10.01793     0.10546    -0.45091
  largest force 16.2 meV/Å
point 22
DAV:  26    -0.389748238065E+03   -0.37150E-06   -0.15850E-06 31590   0.960E-03
   1 F= -.38974824E+03 E0= -.38974824E+03  d E =0.000000E+00
  in kB      -3.92928    -4.17069    -4.55061   -10.00421     0.16058    -0.46765
  largest force 22.0 meV/Å
point 23
DAV:  14    -0.389747761332E+03    0.50722E-06   -0.83192E-07 23100   0.104E-02
   1 F= -.38974776E+03 E0= -.38974776E+03  d E =0.000000E+00
  in kB      -4.55347    -4.53234    -4.73133    -9.82800     0.00865    -0.51326
  largest force 21.9 meV/Å
point 24
DAV:  15    -0.389747945570E+03   -0.62734E-06   -0.63751E-06 27420   0.942E-03
   1 F= -.38974795E+03 E0= -.38974795E+03  d E =0.000000E+00
  in kB      -4.51837    -4.85629    -5.62741    -9.99406     0.06240    -0.45440
  largest force 21.7 meV/Å
point 25
DAV:  17    -0.389747964233E+03    0.37212E-06   -0.16562E-07 20670   0.491E-03
   1 F= -.38974796E+03 E0= -.38974796E+03  d E =0.000000E+00
  in kB      -4.48170    -4.52222    -4.76866    -9.94163     0.06020    -0.46940
  largest force 17.1 meV/Å
point 26
DAV:  14    -0.389747980141E+03    0.62328E-06   -0.36533E-07 22035   0.590E-03
   1 F= -.38974798E+03 E0= -.38974798E+03  d E =0.000000E+00
  in kB      -4.49499    -4.50680    -4.79724    -9.95525     0.06479    -0.47351
  largest force 6.4 meV/Å
point 27
DAV:  14    -0.389747983159E+03   -0.28615E-06   -0.87775E-06 30405   0.827E-03
   1 F= -.38974798E+03 E0= -.38974798E+03  d E =0.000000E+00
  in kB      -4.45467    -4.83197    -5.73199    -9.97018    -0.00332    -0.46517
  largest force 23.4 meV/Å
point 28
DAV:  15    -0.389747975103E+03    0.16899E-05   -0.62708E-06 28155   0.864E-03
   1 F= -.38974798E+03 E0= -.38974798E+03  d E =0.000000E+00
  in kB      -4.44263    -4.82681    -5.71616    -9.96064     0.08574    -0.44945
  largest force 12.7 meV/Å
point 29
DAV:  15    -0.389747968755E+03    0.39329E-06   -0.43355E-07 22065   0.527E-03
   1 F= -.38974797E+03 E0= -.38974797E+03  d E =0.000000E+00
  in kB      -4.45912    -4.51514    -4.73000    -9.97363     0.02586    -0.46031
  largest force 17.4 meV/Å
point 30
DAV:  19    -0.389747975927E+03    0.62652E-06   -0.21043E-07 20265   0.523E-03
   1 F= -.38974798E+03 E0= -.38974798E+03  d E =0.000000E+00
  in kB      -4.42321    -4.80432    -5.65524    -9.93781     0.06488    -0.47618
  largest force 15.1 meV/Å
point 31
DAV:  15    -0.389747980566E+03    0.90853E-06   -0.65365E-06 27645   0.917E-03
   1 F= -.38974798E+03 E0= -.38974798E+03  d E =0.000000E+00
  in kB      -4.40693    -4.81491    -5.66728    -9.96827     0.03405    -0.45287
  largest force 10.2 meV/Å
point 32
DAV:  14    -0.389747974356E+03    0.71240E-06   -0.20636E-07 20580   0.510E-03
   1 F= -.38974797E+03 E0= -.38974797E+03  d E =0.000000E+00
  in kB      -4.43372    -4.48144    -4.76995   -10.01826     0.10836    -0.44986
  largest force 18.4 meV/Å
point 33
DAV:  16    -0.389747969020E+03    0.50236E-06   -0.51672E-07 22575   0.532E-03
   1 F= -.38974797E+03 E0= -.38974797E+03  d E =0.000000E+00
  in kB      -4.43590    -4.49911    -4.81782   -10.01775     0.10259    -0.45233
  largest force 17.2 meV/Å
point 34
DAV:  26    -0.389748238069E+03   -0.37403E-06   -0.15850E-06 31590   0.960E-03
   1 F= -.38974824E+03 E0= -.38974824E+03  d E =0.000000E+00
  in kB      -3.92928    -4.17069    -4.55061   -10.00422     0.16058    -0.46765
  largest force 22.0 meV/Å
point 35
DAV:  14    -0.389747765316E+03    0.51980E-06   -0.83171E-07 23145   0.104E-02
   1 F= -.38974777E+03 E0= -.38974777E+03  d E =0.000000E+00
  in kB      -4.55533    -4.53290    -4.73061    -9.83219     0.00806    -0.51255
  largest force 21.9 meV/Å
point 36
DAV:  16    -0.389747954132E+03   -0.18412E-07   -0.50638E-07 22620   0.645E-03
   1 F= -.38974795E+03 E0= -.38974795E+03  d E =0.000000E+00
  in kB      -4.52035    -4.87064    -5.66602    -9.99335     0.05901    -0.45571
  largest force 22.5 meV/Å
point 37
DAV:  16    -0.389747961670E+03    0.29566E-07   -0.48864E-07 22455   0.491E-03
   1 F= -.38974796E+03 E0= -.38974796E+03  d E =0.000000E+00
  in kB      -4.49052    -4.52825    -4.77456    -9.94228     0.06910    -0.46959
  largest force 17.4 meV/Å
point 38
DAV:  15    -0.389747977907E+03    0.26246E-06   -0.50500E-07 22095   0.580E-03
   1 F= -.38974798E+03 E0= -.38974798E+03  d E =0.000000E+00
  in kB      -4.48840    -4.52071    -4.81936    -9.95539     0.07769    -0.47655
  largest force 7.0 meV/Å
point 39
DAV:  14    -0.389747983139E+03    0.70556E-06   -0.49701E-07 20580   0.619E-03
   1 F= -.38974798E+03 E0= -.38974798E+03  d E =0.000000E+00
  in kB      -4.50349    -4.52504    -4.83719    -9.96879     0.01369    -0.45330
  largest force 4.6 meV/Å
point 40
DAV:  19    -0.389747984558E+03    0.28054E-06   -0.18478E-07 20490   0.399E-03
   1 F= -.38974798E+03 E0= -.38974798E+03  d E =0.000000E+00
  in kB      -4.50607    -4.51917    -4.81894    -9.96906     0.01570    -0.45290
  largest force 4.6 meV/Å
```

For ε₆ = −1.5%, the points were:

```
point 1
DAV:  83    -0.389726032746E+03   -0.22143E-06   -0.89356E-07 22260   0.101E-02
   1 F= -.38972603E+03 E0= -.38972603E+03  d E =0.000000E+00
  in kB      -5.12391    -4.65112    -4.90730    17.44324     0.01080     0.11528
  largest force 220.8 meV/Å
point 2
DAV:  19    -0.389722137030E+03    0.51838E-06   -0.13944E-06 26175   0.103E-02
   1 F= -.38972214E+03 E0= -.38972214E+03  d E =0.000000E+00
  in kB      -0.86376    -3.24352    -3.31425    10.35082    -0.49158     0.76838
  largest force 366.6 meV/Å
point 3
DAV:  64    -0.389726218486E+03   -0.34646E-06   -0.74982E-07 24585   0.726E-03
   1 F= -.38972622E+03 E0= -.38972622E+03  d E =0.000000E+00
  in kB      -5.06465    -4.67336    -5.34912    17.44969     0.04987     0.10618
  largest force 220.8 meV/Å
point 4
DAV:  18    -0.389723005454E+03    0.97087E-06   -0.49281E-06 28020   0.154E-02
   1 F= -.38972301E+03 E0= -.38972301E+03  d E =0.000000E+00
  in kB      -0.86714    -3.17493    -3.24416    10.36024    -0.47589     0.78871
  largest force 352.9 meV/Å
point 5
DAV:  17    -0.389732283185E+03   -0.13388E-07   -0.21936E-06 30000   0.142E-02
   1 F= -.38973228E+03 E0= -.38973228E+03  d E =0.000000E+00
  in kB      -4.73890    -4.29233    -5.18587    10.26275     0.03726     0.68291
  largest force 199.4 meV/Å
point 6
DAV:  14    -0.389740063137E+03   -0.66317E-07   -0.58593E-07 24555   0.739E-03
   1 F= -.38974006E+03 E0= -.38974006E+03  d E =0.000000E+00
  in kB      -4.72566    -4.32176    -5.11307    12.01354     0.15553     0.40968
  largest force 51.8 meV/Å
point 7
DAV:  17    -0.389740786010E+03    0.37388E-06   -0.52070E-07 23835   0.581E-03
   1 F= -.38974079E+03 E0= -.38974079E+03  d E =0.000000E+00
  in kB      -4.59784    -4.47613    -4.78941    12.39929     0.12109     0.26741
  largest force 45.1 meV/Å
point 8
DAV:  43    -0.389747040386E+03   -0.23242E-06   -0.99235E-06 44205   0.143E-02
   1 F= -.38974704E+03 E0= -.38974704E+03  d E =0.000000E+00
  in kB      -2.35678    -4.57343    -8.26329    12.30061    -0.09525     0.52614
  largest force 112.9 meV/Å
point 9
DAV:  21    -0.389736506831E+03    0.17072E-05   -0.68029E-06 29475   0.850E-03
   1 F= -.38973651E+03 E0= -.38973651E+03  d E =0.000000E+00
  in kB      -4.63635    -4.56332    -5.25636    11.40519     0.16422     0.14511
  largest force 118.6 meV/Å
point 10
DAV:  18    -0.389740412687E+03   -0.97039E-06   -0.64936E-06 29415   0.757E-03
   1 F= -.38974041E+03 E0= -.38974041E+03  d E =0.000000E+00
  in kB      -4.49925    -4.37244    -4.64315    11.86686     0.15183     0.20970
  largest force 64.4 meV/Å
point 11
DAV:  14    -0.389740998616E+03    0.52435E-06   -0.53819E-07 22650   0.636E-03
   1 F= -.38974100E+03 E0= -.38974100E+03  d E =0.000000E+00
  in kB      -4.49732    -4.70761    -5.58553    11.93633     0.12773     0.29363
  largest force 41.1 meV/Å
point 12
DAV:  17    -0.389741093820E+03    0.47559E-07   -0.27192E-07 21480   0.543E-03
   1 F= -.38974109E+03 E0= -.38974109E+03  d E =0.000000E+00
  in kB      -4.49998    -4.39070    -4.64484    11.97463     0.12769     0.31172
  largest force 36.5 meV/Å
point 13
DAV:  18    -0.389741164754E+03   -0.47222E-06   -0.17112E-06 24615   0.547E-03
   1 F= -.38974116E+03 E0= -.38974116E+03  d E =0.000000E+00
  in kB      -4.55323    -4.41832    -4.71203    11.96206     0.13828     0.32641
  largest force 30.5 meV/Å
point 14
DAV:  14    -0.389741179005E+03    0.16709E-05   -0.12704E-06 22485   0.607E-03
   1 F= -.38974118E+03 E0= -.38974118E+03  d E =0.000000E+00
  in kB      -4.55638    -4.46810    -4.82682    11.97201     0.13187     0.32920
  largest force 30.3 meV/Å
point 15
DAV:  15    -0.389741201073E+03    0.39938E-06   -0.33861E-07 22095   0.539E-03
   1 F= -.38974120E+03 E0= -.38974120E+03  d E =0.000000E+00
  in kB      -4.52557    -4.73844    -5.61000    11.96139     0.10726     0.33709
  largest force 28.9 meV/Å
point 16
DAV:  14    -0.389741201471E+03    0.58688E-06   -0.58212E-06 26955   0.760E-03
   1 F= -.38974120E+03 E0= -.38974120E+03  d E =0.000000E+00
  in kB      -4.48795    -4.39921    -4.65519    11.95715     0.11572     0.34748
  largest force 31.5 meV/Å
point 17
DAV:  14    -0.389741215617E+03   -0.11032E-06   -0.51796E-06 26520   0.721E-03
   1 F= -.38974122E+03 E0= -.38974122E+03  d E =0.000000E+00
  in kB      -4.55154    -4.42997    -4.74831    11.95601     0.13085     0.34606
  largest force 28.6 meV/Å
point 18
DAV:  14    -0.389741207829E+03   -0.11256E-05   -0.42730E-06 24810   0.526E-03
   1 F= -.38974121E+03 E0= -.38974121E+03  d E =0.000000E+00
  in kB      -4.55395    -4.45090    -4.76499    11.97201     0.12883     0.34213
  largest force 28.9 meV/Å
point 19
DAV:  15    -0.389741215745E+03   -0.14251E-06   -0.16500E-07 20670   0.423E-03
   1 F= -.38974122E+03 E0= -.38974122E+03  d E =0.000000E+00
  in kB      -4.53128    -4.73427    -5.58928    11.95988     0.10882     0.34540
  largest force 28.6 meV/Å
point 20
DAV:  17    -0.389741211128E+03    0.17788E-05   -0.93946E-07 20535   0.400E-03
   1 F= -.38974121E+03 E0= -.38974121E+03  d E =0.000000E+00
  in kB      -4.49497    -4.44373    -4.77374    11.95545     0.11211     0.35465
  largest force 29.6 meV/Å
point 21
DAV:  15    -0.389740780120E+03    0.51914E-06   -0.56531E-07 20670   0.450E-03
   1 F= -.38974078E+03 E0= -.38974078E+03  d E =0.000000E+00
  in kB      -4.59546    -4.51263    -4.89543    12.39811     0.11506     0.26750
  largest force 47.7 meV/Å
point 22
DAV:  14    -0.389740784813E+03    0.58643E-06   -0.55742E-07 22920   0.618E-03
   1 F= -.38974078E+03 E0= -.38974078E+03  d E =0.000000E+00
  in kB      -4.59781    -4.48158    -4.80029    12.39940     0.11845     0.26716
  largest force 45.3 meV/Å
point 23
DAV:  34    -0.389741934101E+03   -0.55661E-05   -0.42313E-05 39495   0.368E-02
   1 F= -.38974193E+03 E0= -.38974193E+03  d E =0.000000E+00
  in kB      -2.95908    -2.70033    -2.07648    12.33749    -0.06485     0.42634
  largest force 68.5 meV/Å
point 24
DAV:  97    -0.389740784482E+03    0.26163E-06   -0.19622E-07 20670   0.417E-03
   1 F= -.38974078E+03 E0= -.38974078E+03  d E =0.000000E+00
  in kB      -4.55405    -4.78731    -5.71466    12.39388     0.09176     0.26688
  largest force 50.5 meV/Å
point 25
DAV:  18    -0.389740197266E+03    0.91322E-06   -0.47713E-07 22755   0.546E-03
   1 F= -.38974020E+03 E0= -.38974020E+03  d E =0.000000E+00
  in kB      -4.05941    -4.17616    -4.69662    11.10225     0.06467     0.33122
  largest force 50.0 meV/Å
point 26
DAV:  15    -0.389741451197E+03   -0.13929E-05   -0.76121E-06 31320   0.123E-02
   1 F= -.38974145E+03 E0= -.38974145E+03  d E =0.000000E+00
  in kB      -4.31349    -4.62637    -5.41127    11.60941     0.08059     0.38020
  largest force 16.7 meV/Å
point 27
DAV:  16    -0.389741546143E+03   -0.13413E-05   -0.58293E-06 28350   0.947E-03
   1 F= -.38974155E+03 E0= -.38974155E+03  d E =0.000000E+00
  in kB      -4.22181    -4.54314    -5.30649    11.42750     0.04192     0.37222
  largest force 7.5 meV/Å
point 28
DAV:  14    -0.389741549318E+03   -0.17489E-05   -0.81688E-07 22665   0.831E-03
   1 F= -.38974155E+03 E0= -.38974155E+03  d E =0.000000E+00
  in kB      -4.23528    -4.25898    -4.40606    11.52455     0.08549     0.36950
  largest force 27.5 meV/Å
point 29
DAV:  14    -0.389741562027E+03    0.14934E-06   -0.58110E-07 22410   0.698E-03
   1 F= -.38974156E+03 E0= -.38974156E+03  d E =0.000000E+00
  in kB      -4.25791    -4.59396    -5.29342    11.56577     0.04797     0.37517
  largest force 8.7 meV/Å
point 30
DAV:  32    -0.389741596352E+03    0.17793E-05   -0.36439E-06 31320   0.173E-02
   1 F= -.38974160E+03 E0= -.38974160E+03  d E =0.000000E+00
  in kB      -4.13616    -4.56940    -5.66224    11.42079     0.00888     0.39027
  largest force 7.9 meV/Å
point 31
DAV:  15    -0.389741545970E+03    0.47662E-06   -0.73200E-07 22620   0.596E-03
   1 F= -.38974155E+03 E0= -.38974155E+03  d E =0.000000E+00
  in kB      -4.22803    -4.54820    -5.31114    11.42867     0.04383     0.37013
  largest force 7.0 meV/Å
point 32
DAV:  14    -0.389741545110E+03    0.18101E-06   -0.79816E-08 20670   0.308E-03
   1 F= -.38974155E+03 E0= -.38974155E+03  d E =0.000000E+00
  in kB      -4.22886    -4.54128    -5.29102    11.42827     0.04667     0.36985
  largest force 6.5 meV/Å
```

Less the offset, the relaxed stress is -0.056 -0.054 -0.024 -0.002 0.045 0.997 GPa, and the opposite strain's -0.083 -0.052 0.023 -0.005 -0.037 -1.143. Half their difference is 0.014 -0.001 -0.024 0.002 0.041 1.070 GPa. Doubled, that is 0.028 -0.002 -0.047 0.003 0.082 2.140 GPa, against the whole strain's 0.005 0.010 -0.001 0.004 0.059 2.322. The difference has a part of 0.0122 GPa that is common to the three normal stresses, and at most 0.1821 GPa besides. The first is read as noise in the pressure, which any strain would have, and over a normal strain of 2% it is 0.61 GPa in a constant. The second holds noise as well as any curvature, and over the whole strain's smallest component, 3%, it is 6.07 GPa.

### The tensor

A least-squares fit of a tensor with the crystal's symmetry to all these stresses has 15 to spare. It leaves at most 3.08 GPa unexplained in a constant, and a standard deviation of 0.87 GPa. With the atoms relaxed it is, in GPa:

```
   247.6     90.8     29.4      0.7     -0.3      0.5
    90.8    268.7     31.9      1.6      0.0     -0.1
    29.4     31.9    154.4      0.6     -0.1      0.3
     0.7      1.6      0.6     20.9      0.0      0.4
    -0.3      0.0     -0.1      0.0     27.3      4.0
     0.5     -0.1      0.3      0.4      4.0     77.4
```

With the atoms clamped it is:

```
   336.5     96.1     50.9      2.1      0.2     -1.3
    96.1    334.4     55.4      4.4      0.5     -0.2
    50.9     55.4    319.6      2.7     -0.2      0.3
     2.1      4.4      2.7     84.1      0.1     -0.1
     0.2      0.5     -0.2      0.1     81.7      1.1
    -1.3     -0.2      0.3     -0.1      1.1    116.7
```

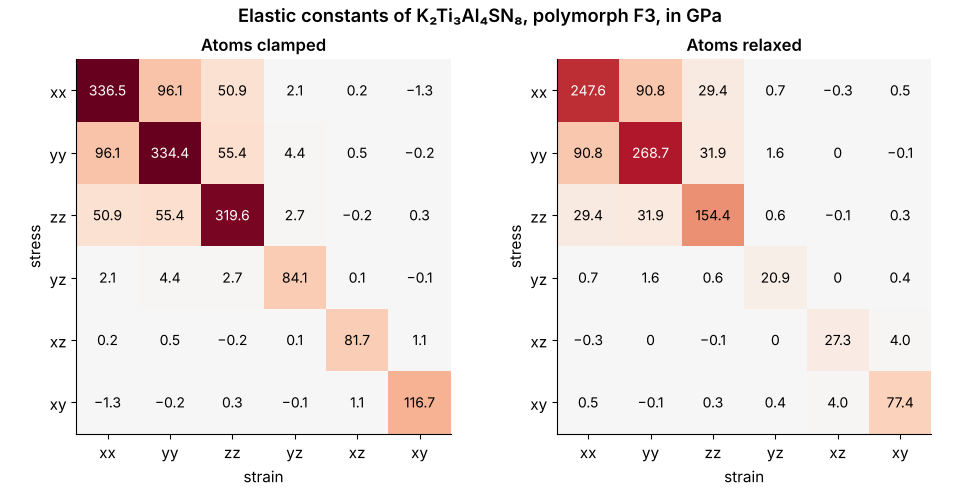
The elastic constants of polymorph F3 in GPa, with the atoms carried along by the strain (left) and after they relax (right). The atoms' own relaxation lowers the six diagonal constants by 20 to 75%.

The error bar of a constant is taken as the root of the summed squares of the fit's scatter and the change with the size of the strain, which is √(0.87² + 6.07²) = 6.13 GPa. A constant with an index of 1, 2 or 3 also has the noise in the pressure, which makes √(6.13² + 0.61²) = 6.16 GPa. It covers those alone, as far as the runs here test them. It leaves out the k-mesh, which wasn't tested, the cutoff, the Fourier grids, the limit on forces, the stress left in the unstrained cell, the functional's error and the effect of temperature.

A crystal is mechanically stable if every strain costs energy, which needs all six eigenvalues to be positive in Kelvin's form, where each shear's row and column is multiplied by √2. They are 41.8, 53.9, 145.1, 155.4, 166.8 and 358.8 GPa. It is mechanically stable, since the tensor's least eigenvalue is 41.8 GPa, for a strain in the proportions ε₄ = 1. This tests uniform strains only. The atoms relax within each strained cell's own size and symmetry, so an unstable vibration need not show.

A strain moves atoms by up to 0.18 Å, and one pair of cells lies 0.23 meV per atom below what a linear response would give, so the softer constants may depend on the strain's size.

In 2 of the 15 cells, the unstrained one among them, the relaxation stopped above the limit on forces, at up to 12 meV/Å.

### A polycrystal's moduli

The compliance is the tensor's inverse. In 1/TPa it is:

```
    4.66    -1.51    -0.58    -0.03     0.05    -0.03
   -1.51     4.30    -0.60    -0.25    -0.01     0.02
   -0.58    -0.60     6.71    -0.12     0.01    -0.02
   -0.03    -0.25    -0.12    47.83     0.08    -0.23
    0.05    -0.01     0.01     0.08    36.93    -1.92
   -0.03     0.02    -0.02    -0.23    -1.92    13.02
```

Voigt's bound gives every grain the same strain. With A = C₁₁ + C₂₂ + C₃₃ = 670.7, B = C₁₂ + C₁₃ + C₂₃ = 152.1 and D = C₄₄ + C₅₅ + C₆₆ = 125.6 GPa, the bulk modulus is (A + 2B)/9 = 108.3 GPa and the shear modulus (A − B + 3D)/15 = 59.7 GPa. Reuss's bound gives every grain the same stress. The same sums of the compliance are A′ = 15.68, B′ = -2.68 and D′ = 97.78 per TPa, so the bulk modulus is 1/(A′ + 2B′) = 97.0 GPa and the shear modulus 15/(4A′ − 4B′ + 3D′) = 40.9 GPa.

Hill's means of the two bounds are K = 102.7 GPa and G = 50.3 GPa. Young's modulus is then 9KG/(3K + G) = 129.7 GPa, and Poisson's ratio (3K − 2G)/(6K + 2G) = 0.289. The universal index of anisotropy comes from the ratios of the bounds, as 5 × 59.689/40.895 + 108.329/97.013 − 6 = 2.41, where an isotropic solid has 0. The bounds are so far apart that the means are only a rough guide.

Pugh's ratio K/G is 2.04. The larger it is, the more easily the crystal shears for its resistance to compression.

### How it depends on direction

Written with four indices, C_ijkl is the entry of Voigt's matrix, and S_ijkl is that of the compliance above, halved for each of its two pairs of indices that is a shear. Along a unit vector n, Young's modulus is 1/(S_ijkl n_i n_j n_k n_l), and the linear compressibility, by which a pressure shortens that direction, is S_ijkk n_i n_j. The shear modulus and Poisson's ratio also depend on a second direction at right angles, so the table has their ranges. The squares of the three sound speeds are the eigenvalues of C_ijkl n_j n_l over the density. The directions are those of the conventional cell.

| direction | Young's modulus (GPa) | linear compressibility (1/TPa) | shear modulus (GPa) | Poisson's ratio | sound speeds (km/s) |
| --- | --- | --- | --- | --- | --- |
| [1 0 0] | 214.6 | 2.58 | 27.0 to 77.7 | 0.12 to 0.32 | 2.91, 4.95, 8.83 |
| [0 1 0] | 232.4 | 2.20 | 20.9 to 76.8 | 0.14 to 0.35 | 2.57, 4.94, 9.20 |
| [0 0 1] | 147.2 | 5.53 | 21.0 to 27.2 | 0.09 to 0.10 | 2.58, 2.95, 6.96 |
| [1 1 0] | 217.2 | 2.28 | 22.2 to 82.2 | 0.12 to 0.39 | 2.66, 5.09, 9.03 |
| [1 −1 0] | 217.6 | 2.31 | 22.3 to 81.6 | 0.11 to 0.39 | 2.67, 5.07, 9.02 |
| [1 0 1] | 147.2 | 5.54 | 21.0 to 27.2 | 0.09 to 0.10 | 2.58, 2.95, 6.96 |
| [1 0 −1] | 137.8 | 5.46 | 21.3 to 28.8 | 0.09 to 0.16 | 2.64, 3.17, 6.91 |
| [0 1 1] | 133.6 | 5.39 | 22.5 to 28.2 | 0.08 to 0.20 | 2.87, 3.11, 6.91 |
| [0 1 −1] | 124.9 | 5.48 | 23.4 to 27.4 | 0.08 to 0.24 | 2.94, 3.06, 6.86 |
| [1 1 1] | 133.6 | 5.39 | 22.5 to 28.2 | 0.08 to 0.20 | 2.88, 3.11, 6.91 |
| [1 1 −1] | 119.1 | 5.41 | 23.4 to 29.3 | 0.09 to 0.26 | 2.94, 3.30, 6.82 |
| [1 −1 1] | 124.9 | 5.48 | 23.3 to 27.5 | 0.08 to 0.24 | 2.93, 3.07, 6.86 |
| [1 −1 −1] | 126.9 | 5.32 | 22.5 to 30.1 | 0.07 to 0.26 | 2.85, 3.37, 6.87 |

Over all directions, given as Cartesian unit vectors, Young's modulus runs from 68.3 GPa along (-0.03, -0.68, 0.73) to 232.5 GPa along (-0.01, 1.00, 0.01), and the linear compressibility runs from 2.18 per TPa along (0.04, 1.00, 0.06) to 5.55 per TPa along (0.01, -0.06, 1.00). The shear modulus runs from 20.9 to 83.5 GPa, and Poisson's ratio from 0.04 to 0.67.

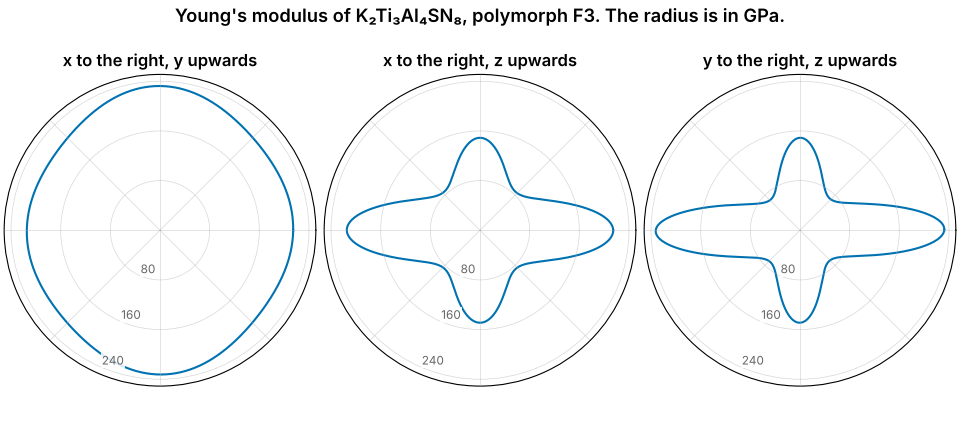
Young's modulus of polymorph F3 along each direction in the three Cartesian planes. An isotropic solid would give three equal circles. Over all directions, in these planes or not, it runs from 68.3 to 232.5 GPa.

### Sound and the Debye temperature

With the standard atomic masses, the cell's 947.68 u in 495.45 Å³ make a density ρ of 3.176 g/cm³. In a polycrystal the longitudinal speed is √((K + 4G/3)/ρ) = 7.310 km/s and the transverse √(G/ρ) = 3.979 km/s. With these as v_l and v_t, Debye's mean speed is v = [(2/v_t³ + 1/v_l³)/3]^(−1/3) = 4.439 km/s. Averaging the single crystal's own 1/v³ over directions gives 4.241 km/s instead. With 36 atoms in the cell, Debye's wave number is k_D = (6π² N/V)^(1/3) = 1.6265 per Å, and the Debye temperature is ħ k_D v/k_B = 551 K. It governs the lattice's heat capacity at low temperatures, and ignores the optical branches.

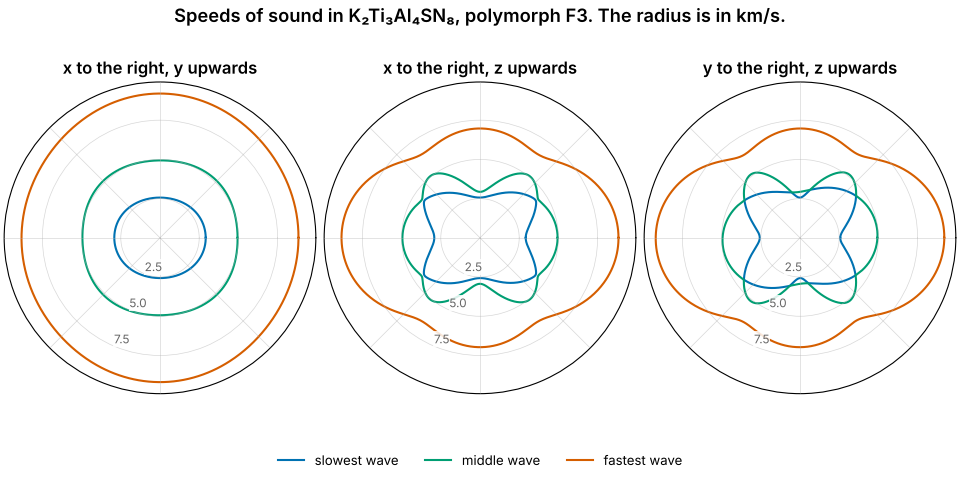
The phase speeds of the three sound waves of polymorph F3 along each direction in the three Cartesian planes. In these planes the slowest falls to 2.57 km/s, and the fastest reaches 9.20 km/s.

For error bars, the working above was repeated on 1,000 tensors. In each, every independent constant was shifted by a Gaussian draw with a standard deviation of 6.13 GPa. The noise in the pressure, 0.61 GPa, was drawn once for all the constants whose indices are both at most 3, and separately for each that has one such index. 8 of those tensors were unstable, and were left out. Half the range that holds the middle 68% of the results gives K = 102.7 ± 3.0 GPa, G = 50.3 ± 4.6 GPa, a Young's modulus of 129.7 ± 10.3 GPa, a Poisson's ratio of 0.289 ± 0.017, a longitudinal speed of 7.31 ± 0.15 km/s, a transverse speed of 3.98 ± 0.19 km/s and a Debye temperature of 551 ± 25 K. These leave out the uncertainty of Hill's mean itself, which the bounds put within ±5.7 GPa for K and ±9.4 GPa for G.

### Films

A film that is held to a substrate has an equal strain e in its plane and no stress on its faces. Its energy per volume is M e², where M is the plane's biaxial modulus, and its strain along the normal is proportional to e. The tensor gives these for the low-index planes:

| plane | biaxial modulus (GPa) | normal strain over e | energy at a misfit of 2% (meV/atom) |
| --- | --- | --- | --- |
| (1 0 0) | 213.5 | -0.50 | 7.3 |
| (0 1 0) | 202.0 | -0.46 | 6.9 |
| (0 0 1) | 336.7 | -0.40 | 11.6 |
| (1 1 0) | 205.4 | -0.51 | 7.1 |
| (1 0 1) | 207.9 | -0.57 | 7.1 |
| (1 0 −1) | 213.5 | -0.50 | 7.3 |
| (1 −1 0) | 204.2 | -0.52 | 7.0 |
| (0 1 1) | 188.3 | -0.61 | 6.5 |
| (0 1 −1) | 194.0 | -0.57 | 6.7 |
| (1 1 1) | 202.7 | -0.55 | 7.0 |
| (1 1 −1) | 203.5 | -0.52 | 7.0 |
| (1 −1 1) | 198.2 | -0.59 | 6.8 |
| (1 −1 −1) | 205.8 | -0.51 | 7.1 |

### How far to trust it

These are the constants of a perfect crystal at 0 K without vibrations. Warming usually softens a crystal, and pores soften a polycrystal much more. No error bar here covers the functional's own error.

Further known sources of error: the size of the finite steps or strains.

## The vibrations under pressure: polymorph F3 of K2Ti3Al4SN8

### Ordering F3-1 (P1)

It stands for 76% of the polymorph at 300 K. Its modes are its own, so what follows isn't averaged with other orderings.

The modes are from r²SCAN+rVV10, in our DFT code. The log of the vibrations tells of the occupations.

Pressure shortens bonds and usually raises their frequencies, and a mode that falls instead may point to a coming distortion. The elastic constants and the atoms' shifts under strain, from strained cells, gave the cell and the atoms for a small pressure of each sign. Each of those cells then had its force constants calculated as the relaxed one had, by displacements of 0.015 Å in r²SCAN+rVV10, in our DFT code.

The relaxed cell was strained in each of the six ways, in both senses, with the atoms held at their fractional places. The stress in GPa, positive in tension, and the forces in eV/Å are from r²SCAN+rVV10 on a mesh of 13×8×2 k-points. Shears are engineering strains, and tensors are listed as xx, yy, zz, yz, xz and xy. Our DFT code returned:

```
strain xx +1%
stress 3.2546 0.9694 0.4967 0.0185 -0.0002 -0.0035
N1 0.00170 0.02510 -0.14544
N2 0.01640 -0.00032 -0.02545
N3 0.01640 0.00141 0.11435
N4 -0.00058 -0.09264 0.07692
N5 0.00062 0.09496 0.07906
N6 -0.00061 -0.11127 0.07877
N7 0.00064 0.06135 0.11667
N8 -0.00069 -0.14693 -0.12488
N9 0.00531 0.02538 -0.13279
N10 0.01125 -0.00295 -0.02493
N11 0.01886 -0.00512 0.11676
N12 -0.00020 -0.09350 0.07640
N13 0.00064 0.09335 0.07730
N14 -0.00062 -0.08039 0.07439
N15 0.00091 0.14754 0.12354
N16 -0.00094 -0.02655 0.02662
Al1 0.00151 0.06830 -0.08920
Al2 -0.00067 -0.07671 -0.07994
Al3 0.00063 0.08036 -0.08264
Al4 -0.00033 -0.05559 -0.07502
Al5 0.00034 0.04626 -0.02003
Al6 0.00071 0.06907 -0.08737
Al7 -0.00039 -0.07354 -0.07865
Al8 0.00066 0.07700 -0.08518
S1 0.00026 0.01324 -0.00564
S2 0.00001 -0.00344 -0.04722
K1 -0.00009 -0.00272 0.00494
K2 0.00010 0.00430 -0.02863
K3 0.00021 0.00337 0.04068
K4 -0.00008 0.00152 0.00718
Ti1 -0.00583 -0.05328 0.09647
Ti2 -0.03669 0.05254 -0.06835
Ti3 -0.00141 -0.05943 0.11409
Ti4 -0.02776 0.04401 -0.06301
Ti5 -0.00135 -0.14228 -0.11737
Ti6 0.00093 0.11761 0.15775

strain xx -1%
stress -3.4585 -0.9475 -0.5129 -0.0078 -0.0037 0.0043
N1 -0.00129 -0.03618 0.14834
N2 -0.01327 0.00106 0.02655
N3 -0.01639 0.00519 -0.10098
N4 0.00044 0.10202 -0.06031
N5 -0.00061 -0.10427 -0.06443
N6 0.00060 0.12172 -0.06707
N7 -0.00075 -0.06884 -0.11025
N8 0.00110 0.14361 0.10201
N9 -0.00447 -0.03329 0.13260
N10 -0.01214 0.00019 0.02841
N11 -0.02270 0.01484 -0.10813
N12 0.00065 0.10318 -0.06010
N13 -0.00060 -0.10345 -0.06214
N14 0.00060 0.08871 -0.05347
N15 -0.00081 -0.16478 -0.11959
N16 0.00053 0.05830 -0.07676
Al1 -0.00112 -0.07831 0.06829
Al2 0.00037 0.08666 0.06452
Al3 -0.00058 -0.09296 0.06952
Al4 0.00037 0.06549 0.06936
Al5 -0.00057 -0.05141 0.10103
Al6 -0.00210 -0.07819 0.06658
Al7 0.00060 0.08295 0.06294
Al8 -0.00066 -0.08394 0.07172
S1 0.00024 -0.01359 -0.02147
S2 0.00009 0.00281 0.00094
K1 -0.00012 0.00358 0.00451
K2 0.00006 -0.00467 0.00947
K3 0.00006 -0.00344 -0.03058
K4 -0.00015 -0.00158 0.00499
Ti1 0.00622 0.06231 -0.09688
Ti2 0.03594 -0.05968 0.06145
Ti3 -0.00059 0.06541 -0.11834
Ti4 0.03108 -0.04701 0.04970
Ti5 0.00133 0.15829 0.11308
Ti6 -0.00142 -0.14072 -0.10540

strain yy +1%
stress 0.9380 3.2510 0.5482 0.0318 0.0025 0.0030
N1 -0.00200 -0.03486 -0.09893
N2 0.00382 -0.01645 -0.02283
N3 0.00511 -0.00213 0.07833
N4 -0.00040 0.10692 0.06256
N5 0.00026 -0.11270 0.06467
N6 -0.00031 0.13008 0.08373
N7 0.00039 -0.19662 0.09163
N8 -0.00021 0.06486 -0.03225
N9 0.00099 -0.03174 -0.09273
N10 0.00020 -0.01599 -0.03085
N11 0.00580 -0.01142 0.07641
N12 -0.00010 0.10484 0.06302
N13 0.00026 -0.10075 0.06077
N14 -0.00024 0.08340 0.03657
N15 0.00039 -0.07058 0.12732
N16 -0.00053 0.15555 -0.08032
Al1 0.00044 -0.08196 -0.07248
Al2 -0.00039 0.08348 -0.06456
Al3 0.00027 -0.06167 -0.07587
Al4 -0.00024 0.03862 -0.07192
Al5 0.00018 -0.04960 -0.01792
Al6 -0.00048 -0.08174 -0.07439
Al7 -0.00014 0.09099 -0.06243
Al8 0.00030 -0.12398 -0.06753
S1 0.00021 -0.01225 -0.04045
S2 0.00001 0.00721 0.02241
K1 -0.00008 0.00197 0.01284
K2 0.00009 -0.00294 0.00687
K3 0.00016 -0.00326 -0.00985
K4 -0.00011 -0.00215 0.01115
Ti1 -0.00260 0.06714 0.06952
Ti2 -0.01036 -0.00773 -0.01338
Ti3 0.00206 0.01739 0.04639
Ti4 -0.00257 0.01021 -0.00663
Ti5 -0.00055 0.22257 -0.10569
Ti6 0.00026 -0.16471 0.12693

strain yy -1%
stress -0.9806 -3.3944 -0.5617 -0.0562 -0.0062 -0.0028
N1 0.00223 0.04811 0.09894
N2 -0.00029 0.02005 0.02371
N3 -0.00434 -0.00820 -0.06819
N4 0.00025 -0.12377 -0.05221
N5 -0.00026 0.12954 -0.05627
N6 0.00029 -0.14799 -0.07718
N7 -0.00052 0.22049 -0.08153
N8 0.00064 -0.09914 -0.00314
N9 -0.00027 0.04648 0.09068
N10 -0.00051 0.01720 0.03432
N11 -0.00881 0.00468 -0.07025
N12 0.00054 -0.12153 -0.05299
N13 -0.00023 0.11706 -0.05223
N14 0.00022 -0.09941 -0.02313
N15 -0.00026 0.08671 -0.11978
N16 0.00013 -0.15419 0.04563
Al1 0.00003 0.09843 0.05841
Al2 0.00009 -0.10026 0.05528
Al3 -0.00023 0.07719 0.06809
Al4 0.00029 -0.05300 0.06955
Al5 -0.00043 0.07055 0.09904
Al6 -0.00082 0.09923 0.06050
Al7 0.00036 -0.10791 0.05351
Al8 -0.00031 0.14319 0.06074
S1 0.00029 0.01190 0.02028
S2 0.00010 -0.00838 -0.07032
K1 -0.00013 -0.00093 -0.00283
K2 0.00007 0.00281 -0.03539
K3 0.00010 0.00377 0.02197
K4 -0.00013 0.00250 -0.00141
Ti1 0.00327 -0.07757 -0.06647
Ti2 0.00832 0.00860 0.00410
Ti3 -0.00393 -0.02741 -0.04562
Ti4 0.00435 -0.00698 -0.00913
Ti5 0.00053 -0.24873 0.10051
Ti6 -0.00074 0.17687 -0.07709

strain zz +1%
stress 0.5023 0.5709 3.0794 0.0271 -0.0052 -0.0041
N1 -0.00046 0.00067 -0.14207
N2 0.00934 -0.00059 -0.01264
N3 0.00658 -0.00791 -0.06663
N4 -0.00020 0.00342 -0.11864
N5 0.00027 0.00075 -0.11714
N6 -0.00020 -0.00105 -0.13001
N7 0.00012 -0.01395 0.06041
N8 0.00001 -0.03432 -0.04304
N9 0.00118 -0.00483 -0.12781
N10 0.00380 -0.01100 -0.01233
N11 0.00697 -0.00569 -0.07079
N12 0.00000 0.00525 -0.12096
N13 0.00031 -0.01012 -0.11831
N14 -0.00020 0.00698 -0.11363
N15 0.00032 0.01506 0.06174
N16 -0.00038 0.03748 0.02401
Al1 0.00022 0.00028 0.13496
Al2 -0.00030 0.00595 0.12175
Al3 0.00018 -0.02260 0.13956
Al4 -0.00002 0.01021 0.15716
Al5 -0.00008 0.01098 0.06285
Al6 -0.00051 -0.00072 0.13599
Al7 -0.00005 -0.00079 0.11724
Al8 0.00014 0.01890 0.13550
S1 0.00033 -0.00087 -0.12499
S2 0.00002 -0.00331 0.17115
K1 -0.00010 0.00021 0.03881
K2 0.00008 -0.00285 -0.01408
K3 0.00009 0.00053 -0.05280
K4 -0.00012 -0.00179 -0.04402
Ti1 0.00117 -0.01991 -0.05115
Ti2 -0.01726 0.02256 0.01024
Ti3 0.00205 -0.00321 -0.04789
Ti4 -0.01298 0.02341 0.01319
Ti5 -0.00044 -0.00898 0.19952
Ti6 0.00004 -0.00816 -0.05503

strain zz -1%
stress -0.5083 -0.5386 -3.2727 -0.0286 0.0021 0.0045
N1 0.00095 -0.00365 0.13633
N2 -0.00668 0.00208 0.01189
N3 -0.00616 0.00784 0.11396
N4 0.00003 -0.00348 0.16957
N5 -0.00024 -0.00093 0.16636
N6 0.00016 0.00190 0.17594
N7 -0.00021 0.01920 -0.04514
N8 0.00039 0.01816 0.00950
N9 -0.00020 0.00706 0.11867
N10 -0.00473 0.00953 0.01343
N11 -0.01022 0.00804 0.11373
N12 0.00043 -0.00529 0.17163
N13 -0.00025 0.01008 0.16824
N14 0.00015 -0.00836 0.16869
N15 -0.00020 -0.01882 -0.04751
N16 -0.00005 -0.01634 -0.06841
Al1 0.00022 -0.00123 -0.19236
Al2 -0.00003 -0.00554 -0.17261
Al3 -0.00010 0.02069 -0.18882
Al4 0.00004 -0.01157 -0.19570
Al5 -0.00012 -0.00693 -0.00468
Al6 -0.00086 0.00097 -0.19335
Al7 0.00024 0.00106 -0.16785
Al8 -0.00010 -0.01733 -0.18467
S1 0.00015 0.00052 0.11196
S2 0.00010 0.00258 -0.23785
K1 -0.00011 0.00055 -0.03361
K2 0.00008 0.00330 -0.00316
K3 0.00018 -0.00052 0.06696
K4 -0.00012 0.00203 0.06100
Ti1 -0.00098 0.02287 0.06274
Ti2 0.01644 -0.02545 -0.02578
Ti3 -0.00434 0.00155 0.05500
Ti4 0.01616 -0.02288 -0.03415
Ti5 0.00040 0.00910 -0.23864
Ti6 -0.00050 -0.00080 0.13840

strain yz +2%
stress 0.0202 0.0846 0.0214 1.6896 -0.0101 0.0009
N1 0.00082 -0.23930 0.03095
N2 -0.00288 -0.04813 -0.00586
N3 -0.01461 0.16509 -0.02803
N4 0.00101 0.10714 0.01036
N5 0.00015 0.12931 -0.00504
N6 -0.00001 0.10138 -0.01172
N7 -0.00038 0.18150 0.01611
N8 -0.00027 0.02944 -0.02286
N9 0.00069 -0.21967 -0.01039
N10 -0.00516 -0.06153 -0.01973
N11 -0.01784 0.16000 -0.02817
N12 0.00131 0.10529 0.00953
N13 0.00019 0.11520 -0.01935
N14 0.00005 0.11434 0.02680
N15 0.00011 0.22849 -0.00936
N16 0.00004 -0.08605 0.00453
Al1 -0.00040 -0.13997 -0.00011
Al2 -0.00017 -0.12099 0.00829
Al3 -0.00008 -0.11978 0.00827
Al4 -0.00010 -0.06912 0.03475
Al5 -0.00007 -0.14165 0.04809
Al6 -0.00108 -0.14207 -0.00374
Al7 0.00010 -0.11977 0.00396
Al8 -0.00011 -0.10732 -0.01275
S1 0.00011 -0.08379 -0.01716
S2 0.00025 0.07376 -0.02859
K1 -0.00015 0.01600 0.00041
K2 0.00010 0.02446 -0.01710
K3 -0.00010 -0.02630 0.00289
K4 -0.00002 0.00988 0.00509
Ti1 0.00212 0.13654 -0.06105
Ti2 0.01900 -0.04958 0.06386
Ti3 -0.00089 0.08815 -0.00891
Ti4 0.01845 -0.02620 0.05689
Ti5 -0.00009 -0.16639 -0.03928
Ti6 -0.00020 0.18163 0.01850

strain yz -2%
stress -0.0351 -0.0889 -0.0890 -1.6948 0.0035 0.0000
N1 0.00216 0.23723 -0.03090
N2 0.00583 0.05077 0.00837
N3 0.01096 -0.15545 0.02787
N4 -0.00104 -0.12146 -0.00082
N5 -0.00016 -0.11430 0.01219
N6 -0.00001 -0.11710 0.01762
N7 0.00030 -0.17685 -0.00210
N8 0.00069 -0.05307 -0.00794
N9 0.00219 0.22282 0.00990
N10 0.00441 0.05858 0.02735
N11 0.00948 -0.14895 0.02359
N12 -0.00073 -0.11936 -0.00016
N13 -0.00015 -0.10120 0.02739
N14 -0.00007 -0.12737 -0.01269
N15 0.00001 -0.21780 0.01838
N16 -0.00046 0.09563 -0.04139
Al1 0.00068 0.14985 -0.00993
Al2 -0.00011 0.10950 -0.01637
Al3 0.00013 0.13013 -0.01435
Al4 0.00015 0.05903 -0.04497
Al5 -0.00015 0.15316 0.02258
Al6 -0.00044 0.15252 -0.00614
Al7 0.00014 0.10763 -0.01244
Al8 0.00011 0.12067 0.00631
S1 0.00039 0.08433 -0.00456
S2 -0.00015 -0.07371 -0.01356
K1 -0.00007 -0.01468 0.00499
K2 0.00006 -0.02397 -0.01429
K3 0.00037 0.02819 0.01622
K4 -0.00022 -0.00943 0.00849
Ti1 -0.00415 -0.13565 0.07626
Ti2 -0.01465 0.03939 -0.07948
Ti3 -0.00449 -0.08657 0.02358
Ti4 -0.01087 0.01615 -0.07853
Ti5 0.00005 0.16296 0.02514
Ti6 -0.00028 -0.18163 0.03451

strain xz +2%
stress -0.0150 0.0256 -0.0526 -0.0042 1.6211 0.0290
N1 -0.22666 -0.00365 -0.00260
N2 -0.02491 -0.00470 0.01954
N3 0.13392 -0.00756 0.01630
N4 0.10558 0.00748 0.00525
N5 0.10635 -0.00709 0.00538
N6 0.10874 0.00758 0.00340
N7 0.25223 -0.00552 0.00556
N8 -0.14579 -0.00420 -0.01194
N9 -0.19690 -0.00187 -0.00029
N10 -0.03705 -0.00166 0.01080
N11 0.14178 -0.01125 0.01726
N12 0.10624 0.00770 0.00522
N13 0.11616 -0.00715 0.00516
N14 0.13432 0.00653 0.00718
N15 0.16711 -0.00276 0.00712
N16 0.17088 0.01540 -0.02271
Al1 -0.14242 -0.00553 -0.00506
Al2 -0.11025 0.00572 -0.00532
Al3 -0.11526 -0.00658 -0.00416
Al4 -0.12953 0.00442 -0.00583
Al5 -0.14999 -0.00203 0.03778
Al6 -0.14267 -0.00445 -0.00420
Al7 -0.10940 0.00577 -0.00554
Al8 -0.11629 -0.00498 -0.00328
S1 -0.00608 -0.00125 -0.01483
S2 -0.00108 -0.00142 -0.02018
K1 0.00331 0.00018 0.00381
K2 -0.03338 -0.00089 -0.01058
K3 -0.00198 -0.00126 0.00920
K4 0.00267 -0.00012 0.00663
Ti1 0.09010 0.00883 0.01252
Ti2 -0.05529 0.00877 -0.04890
Ti3 0.10675 0.00282 0.01492
Ti4 -0.04642 0.00827 -0.04304
Ti5 -0.09685 0.00297 -0.00870
Ti6 0.14189 -0.00653 0.02427

strain xz -2%
stress -0.0225 0.0084 -0.0381 0.0112 -1.6425 -0.0233
N1 0.23858 -0.00231 0.00966
N2 0.03088 0.00854 -0.01886
N3 -0.15193 0.00928 -0.01925
N4 -0.10567 0.00617 0.00322
N5 -0.10627 -0.00739 0.00154
N6 -0.10879 0.00755 0.00213
N7 -0.25232 -0.00471 0.00374
N8 0.14620 -0.00348 -0.01047
N9 0.20709 -0.00058 -0.00319
N10 0.03905 0.00041 -0.00639
N11 -0.16531 0.01612 -0.02313
N12 -0.10570 0.00601 0.00290
N13 -0.11606 -0.00745 0.00116
N14 -0.13438 0.00645 0.00508
N15 -0.16701 -0.00322 0.00476
N16 -0.17129 0.01485 -0.02200
Al1 0.14126 -0.00361 -0.00449
Al2 0.10994 0.00579 -0.00186
Al3 0.11536 -0.00607 -0.00214
Al4 0.12957 0.00471 -0.00386
Al5 0.14977 -0.00192 0.03736
Al6 0.13982 -0.00393 -0.00530
Al7 0.10960 0.00592 -0.00203
Al8 0.11634 -0.00507 -0.00123
S1 0.00656 -0.00107 -0.01626
S2 0.00132 -0.00194 -0.01619
K1 -0.00353 0.00026 0.00190
K2 0.03364 -0.00087 -0.00855
K3 0.00203 -0.00070 0.00079
K4 -0.00291 -0.00027 0.00685
Ti1 -0.10054 -0.00047 0.00365
Ti2 0.07601 -0.01932 0.03885
Ti3 -0.12370 0.00070 -0.00447
Ti4 0.06797 -0.01524 0.02771
Ti5 0.09684 0.00327 -0.00572
Ti6 -0.14244 -0.00644 0.02416

strain xy +2%
stress -0.0477 -0.0446 -0.0073 0.0097 0.0239 2.3177
N1 0.05186 -0.00491 0.00284
N2 0.00048 0.00693 -0.01589
N3 0.00786 0.00388 -0.01841
N4 -0.18425 0.00590 0.00514
N5 0.18691 -0.00521 0.00298
N6 -0.21228 0.00546 0.00224
N7 0.28941 -0.00585 0.00385
N8 -0.12201 -0.00268 -0.01086
N9 0.03167 0.00080 -0.00130
N10 0.00285 -0.00042 -0.01237
N11 -0.00120 0.01075 -0.02259
N12 -0.18521 0.00587 0.00464
N13 0.19004 -0.00556 0.00312
N14 -0.15563 0.00535 0.00591
N15 0.13796 -0.00517 0.00468
N16 -0.22969 0.01494 -0.02423
Al1 0.13908 -0.00470 -0.00622
Al2 -0.15381 0.00589 -0.00318
Al3 0.17472 -0.00678 -0.00223
Al4 -0.21868 0.00551 0.00096
Al5 0.19543 -0.00279 0.03867
Al6 0.14046 -0.00428 -0.00660
Al7 -0.15152 0.00567 -0.00314
Al8 0.14427 -0.00458 -0.00231
S1 0.01501 -0.00028 -0.00838
S2 -0.00330 -0.00038 -0.02256
K1 -0.00316 0.00052 0.00430
K2 0.00454 -0.00037 -0.01394
K3 0.00472 -0.00043 0.00350
K4 -0.00130 -0.00002 0.00419
Ti1 -0.10419 -0.00359 0.00532
Ti2 0.09287 -0.01675 0.03437
Ti3 -0.11848 0.00413 -0.00045
Ti4 0.08584 -0.00372 0.02730
Ti5 -0.20093 0.00614 -0.00493
Ti6 0.14960 -0.00929 0.02569

strain xy -2%
stress -0.0318 -0.0564 0.0099 0.0085 -0.0291 -2.3162
N1 -0.05041 -0.00496 -0.00443
N2 0.00215 -0.00791 0.01479
N3 -0.01046 -0.00143 0.02662
N4 0.18418 0.00710 0.00223
N5 -0.18688 -0.00732 0.00205
N6 0.21225 0.00759 0.00171
N7 -0.28945 -0.00842 0.00395
N8 0.12242 -0.00035 -0.01071
N9 -0.03030 -0.00660 -0.00333
N10 -0.00416 -0.00411 0.01381
N11 -0.00570 -0.00501 0.02640
N12 0.18569 0.00741 0.00234
N13 -0.18998 -0.00759 0.00223
N14 0.15561 0.00722 0.00475
N15 -0.13786 -0.00771 0.00425
N16 0.22925 0.01727 -0.02586
Al1 -0.13883 -0.00842 -0.00458
Al2 0.15350 0.00743 -0.00253
Al3 -0.17466 -0.00847 -0.00144
Al4 0.21870 0.00660 0.00201
Al5 -0.19564 -0.00409 0.03958
Al6 -0.14200 -0.00800 -0.00414
Al7 0.15173 0.00734 -0.00256
Al8 -0.14426 -0.00666 -0.00138
S1 -0.01451 -0.00027 -0.00905
S2 0.00339 -0.00014 -0.02537
K1 0.00296 0.00043 0.00544
K2 -0.00435 -0.00048 -0.01307
K3 -0.00450 -0.00044 0.00854
K4 0.00112 -0.00016 0.00422
Ti1 0.10375 0.00758 0.00006
Ti2 -0.08971 0.01831 -0.04068
Ti3 0.11507 -0.00209 0.00122
Ti4 -0.07901 0.00864 -0.03876
Ti5 0.20087 0.01035 -0.00474
Ti6 -0.15004 -0.01267 0.02651
```

### The squeezed cell

Its vectors, as rows in Å, are:

```
 3.1330  -0.0002  -0.0001
-0.0063   5.2557   0.0033
-1.5532  -0.6333  29.7558
```

It returned this stress in GPa, positive in tension:

```
-1.2172   0.0018  -0.0039
 0.0018  -1.2092   0.0010
-0.0039   0.0010  -1.2233
```

So its pressure is +1.2165 GPa from the relaxed cell's 0.0000, at a volume -1.20% from it. The largest force left on an atom is 9.6 meV/Å. Its displaced cells returned these forces in eV/Å, with the shifts in Å:

```
at rest
N1 0.00036 -0.00102 0.00041
N2 0.00263 0.00014 0.00278
N3 -0.00156 0.00120 0.00025
N4 -0.00018 0.00015 -0.00114
N5 0.00008 -0.00012 -0.00254
N6 -0.00009 0.00007 -0.00213
N7 0.00000 -0.00232 0.00096
N8 0.00013 -0.00040 0.00239
N9 0.00065 0.00128 -0.00100
N10 0.00033 -0.00012 0.00383
N11 -0.00438 0.00364 -0.00311
N12 0.00015 0.00009 -0.00132
N13 0.00010 -0.00006 -0.00267
N14 -0.00009 0.00017 -0.00363
N15 0.00012 0.00106 0.00164
N16 -0.00031 -0.00094 -0.00040
Al1 0.00021 -0.00025 0.00092
Al2 -0.00023 -0.00007 0.00231
Al3 0.00010 0.00033 0.00249
Al4 -0.00001 0.00011 0.00260
Al5 -0.00004 -0.00009 -0.00549
Al6 -0.00066 0.00026 0.00079
Al7 0.00003 0.00029 0.00247
Al8 0.00010 -0.00042 0.00246
S1 0.00028 0.00027 -0.00220
S2 0.00003 0.00053 0.00957
K1 -0.00005 0.00007 -0.00088
K2 0.00010 0.00009 0.00008
K3 0.00012 -0.00016 -0.00396
K4 0.00000 0.00035 0.00068
Ti1 -0.00099 0.00037 -0.00133
Ti2 0.00211 -0.00310 0.00066
Ti3 -0.00126 -0.00084 -0.00301
Ti4 0.00254 -0.00189 -0.00342
Ti5 -0.00017 0.00103 0.00248
Ti6 -0.00017 0.00023 -0.00155

N1 moved by 0.01500 0.00000 0.00000
N1 -0.14189 -0.00301 0.00139
N2 0.02534 0.00030 0.00389
N3 -0.00221 0.00154 0.00037
N4 -0.00012 0.00014 -0.00087
N5 0.00011 -0.00012 -0.00229
N6 -0.00009 0.00008 -0.00193
N7 0.00000 -0.00230 0.00105
N8 0.00015 -0.00039 0.00230
N9 0.01639 0.00081 -0.00169
N10 0.02837 0.00054 0.00430
N11 -0.00630 0.00408 -0.00328
N12 0.00015 0.00006 -0.00101
N13 0.00012 -0.00006 -0.00242
N14 -0.00009 0.00016 -0.00335
N15 0.00011 0.00107 0.00174
N16 -0.00031 -0.00092 -0.00049
Al1 0.00004 -0.00030 0.00064
Al2 -0.00022 -0.00007 0.00206
Al3 0.00011 0.00029 0.00225
Al4 -0.00001 0.00010 0.00244
Al5 -0.00004 -0.00010 -0.00534
Al6 -0.00098 0.00030 0.00044
Al7 0.00003 0.00028 0.00221
Al8 0.00010 -0.00038 0.00223
S1 0.00028 0.00027 -0.00221
S2 -0.00002 0.00055 0.00914
K1 -0.00004 0.00007 -0.00069
K2 0.00010 0.00009 -0.00004
K3 0.00017 -0.00021 -0.00312
K4 0.00000 0.00035 0.00069
Ti1 0.02824 0.00051 -0.00141
Ti2 0.00442 -0.00387 0.00036
Ti3 0.04485 0.00140 -0.00408
Ti4 0.00358 -0.00257 -0.00405
Ti5 -0.00017 0.00101 0.00233
Ti6 -0.00019 0.00019 -0.00156

N1 moved by -0.01500 0.00000 0.00000
N1 0.14295 -0.00430 0.00607
N2 -0.01998 -0.00017 0.00085
N3 -0.00122 0.00078 -0.00007
N4 -0.00023 0.00016 -0.00146
N5 0.00006 -0.00012 -0.00285
N6 -0.00010 0.00007 -0.00239
N7 0.00000 -0.00235 0.00084
N8 0.00011 -0.00041 0.00247
N9 -0.01492 0.00319 0.00007
N10 -0.02756 -0.00028 0.00307
N11 -0.00285 0.00319 -0.00294
N12 0.00014 0.00011 -0.00171
N13 0.00008 -0.00006 -0.00299
N14 -0.00010 0.00018 -0.00397
N15 0.00012 0.00105 0.00152
N16 -0.00031 -0.00097 -0.00030
Al1 0.00036 -0.00020 0.00125
Al2 -0.00024 -0.00008 0.00263
Al3 0.00010 0.00037 0.00278
Al4 -0.00001 0.00013 0.00280
Al5 -0.00004 -0.00009 -0.00564
Al6 -0.00038 0.00021 0.00122
Al7 0.00003 0.00029 0.00280
Al8 0.00009 -0.00046 0.00276
S1 0.00028 0.00027 -0.00222
S2 0.00009 0.00052 0.01003
K1 -0.00007 0.00007 -0.00109
K2 0.00010 0.00009 0.00023
K3 0.00007 -0.00024 -0.00506
K4 0.00000 0.00035 0.00067
Ti1 -0.03040 -0.00127 -0.00144
Ti2 0.00021 -0.00208 0.00133
Ti3 -0.04790 0.00183 -0.00802
Ti4 0.00177 -0.00119 -0.00241
Ti5 -0.00017 0.00105 0.00267
Ti6 -0.00015 0.00027 -0.00153

N1 moved by -0.00002 0.01500 0.00001
N1 0.00118 -0.23359 -0.00689
N2 0.00252 -0.00163 0.02312
N3 -0.00163 0.00657 -0.00134
N4 -0.00018 0.00020 -0.00183
N5 0.00008 -0.00015 -0.00294
N6 -0.00009 0.00007 -0.00244
N7 0.00000 -0.00235 0.00082
N8 0.00013 -0.00038 0.00265
N9 -0.00012 0.08902 -0.00202
N10 -0.00010 0.04535 -0.01315
N11 -0.00417 0.00362 -0.00256
N12 0.00015 0.00008 -0.00140
N13 0.00010 -0.00001 -0.00303
N14 -0.00009 0.00018 -0.00405
N15 0.00012 0.00104 0.00149
N16 -0.00031 -0.00105 -0.00015
Al1 0.00024 0.00037 0.00170
Al2 -0.00022 -0.00008 0.00278
Al3 0.00010 0.00037 0.00285
Al4 -0.00001 0.00013 0.00284
Al5 -0.00004 -0.00010 -0.00589
Al6 -0.00064 0.00002 0.00086
Al7 0.00003 0.00031 0.00277
Al8 0.00010 -0.00046 0.00281
S1 0.00028 0.00027 -0.00212
S2 0.00003 0.00047 0.01108
K1 -0.00005 0.00010 -0.00110
K2 0.00010 0.00009 0.00028
K3 0.00009 0.00416 -0.00085
K4 0.00000 0.00035 0.00062
Ti1 -0.00008 0.04994 0.02295
Ti2 0.00257 0.00122 -0.00077
Ti3 -0.00193 0.04465 -0.02716
Ti4 0.00217 -0.01025 -0.00110
Ti5 -0.00017 0.00105 0.00271
Ti6 -0.00017 0.00037 -0.00155

N1 moved by 0.00002 -0.01500 -0.00001
N1 -0.00042 0.23919 0.01434
N2 0.00276 0.00223 -0.01766
N3 -0.00153 -0.00404 0.00180
N4 -0.00018 0.00010 -0.00047
N5 0.00008 -0.00008 -0.00218
N6 -0.00009 0.00007 -0.00186
N7 0.00000 -0.00229 0.00109
N8 0.00013 -0.00042 0.00212
N9 0.00140 -0.08728 0.00017
N10 0.00076 -0.04656 0.02043
N11 -0.00463 0.00381 -0.00370
N12 0.00014 0.00009 -0.00127
N13 0.00010 -0.00011 -0.00236
N14 -0.00009 0.00016 -0.00325
N15 0.00012 0.00107 0.00178
N16 -0.00031 -0.00083 -0.00064
Al1 0.00018 -0.00085 0.00016
Al2 -0.00023 -0.00006 0.00188
Al3 0.00011 0.00029 0.00216
Al4 -0.00001 0.00009 0.00238
Al5 -0.00004 -0.00008 -0.00509
Al6 -0.00068 0.00052 0.00077
Al7 0.00003 0.00027 0.00221
Al8 0.00010 -0.00038 0.00215
S1 0.00028 0.00027 -0.00230
S2 0.00003 0.00060 0.00810
K1 -0.00005 0.00004 -0.00067
K2 0.00010 0.00009 -0.00010
K3 0.00016 -0.00418 -0.00679
K4 0.00000 0.00035 0.00074
Ti1 -0.00187 -0.05762 -0.03013
Ti2 0.00168 -0.00750 0.00217
Ti3 -0.00065 -0.04444 0.01883
Ti4 0.00295 0.00628 -0.00555
Ti5 -0.00017 0.00101 0.00227
Ti6 -0.00017 0.00009 -0.00154

N1 moved by -0.00078 -0.00032 0.01498
N1 0.00510 -0.00700 -0.20953
N2 0.00090 0.01664 0.02968
N3 -0.00106 -0.00043 0.00029
N4 -0.00017 0.00006 -0.00097
N5 0.00008 -0.00008 -0.00274
N6 -0.00009 0.00006 -0.00231
N7 0.00000 -0.00241 0.00095
N8 0.00013 -0.00052 0.00399
N9 -0.00085 -0.00042 -0.02769
N10 -0.00120 -0.01610 0.02192
N11 -0.00474 0.00468 -0.00327
N12 0.00015 0.00018 -0.00176
N13 0.00010 -0.00009 -0.00291
N14 -0.00009 0.00019 -0.00388
N15 0.00012 0.00108 0.00163
N16 -0.00031 -0.00146 0.00140
Al1 0.00024 -0.00037 0.00096
Al2 -0.00023 -0.00008 0.00245
Al3 0.00010 0.00037 0.00269
Al4 -0.00001 0.00013 0.00273
Al5 -0.00004 -0.00001 -0.00811
Al6 -0.00063 0.00031 0.00146
Al7 0.00003 0.00030 0.00276
Al8 0.00010 -0.00046 0.00268
S1 0.00028 0.00025 -0.00102
S2 0.00004 0.00048 0.01637
K1 -0.00005 0.00025 -0.00452
K2 0.00010 0.00009 0.00021
K3 0.00014 0.00883 -0.00001
K4 0.00000 0.00033 0.00016
Ti1 -0.00160 0.04386 0.06406
Ti2 0.00269 -0.00080 0.00071
Ti3 -0.00119 -0.04433 0.11927
Ti4 0.00228 -0.00568 -0.00837
Ti5 -0.00017 0.00107 0.00255
Ti6 -0.00017 0.00101 -0.00181

N1 moved by 0.00078 0.00032 -0.01498
N1 -0.00502 0.00385 0.21079
N2 0.00441 -0.01671 -0.02477
N3 -0.00208 0.00285 0.00008
N4 -0.00018 0.00025 -0.00132
N5 0.00008 -0.00015 -0.00236
N6 -0.00009 0.00008 -0.00197
N7 0.00000 -0.00224 0.00096
N8 0.00013 -0.00031 0.00076
N9 0.00211 0.00289 0.02580
N10 0.00188 0.01616 -0.01417
N11 -0.00406 0.00261 -0.00293
N12 0.00015 -0.00001 -0.00090
N13 0.00010 -0.00003 -0.00246
N14 -0.00009 0.00015 -0.00340
N15 0.00012 0.00104 0.00164
N16 -0.00031 -0.00039 -0.00223
Al1 0.00019 -0.00014 0.00089
Al2 -0.00023 -0.00006 0.00220
Al3 0.00011 0.00028 0.00231
Al4 -0.00001 0.00009 0.00248
Al5 -0.00004 -0.00016 -0.00280
Al6 -0.00069 0.00021 0.00014
Al7 0.00003 0.00027 0.00221
Al8 0.00010 -0.00037 0.00227
S1 0.00028 0.00029 -0.00343
S2 0.00003 0.00058 0.00279
K1 -0.00005 -0.00010 0.00270
K2 0.00010 0.00009 -0.00004
K3 0.00012 -0.00854 -0.00733
K4 0.00000 0.00037 0.00122
Ti1 -0.00038 -0.04497 -0.06677
Ti2 0.00156 -0.00557 0.00072
Ti3 -0.00072 0.04512 -0.12596
Ti4 0.00281 0.00204 0.00165
Ti5 -0.00017 0.00099 0.00242
Ti6 -0.00017 -0.00056 -0.00121

N2 moved by 0.01500 0.00000 0.00000
N1 0.02303 -0.00097 -0.00001
N2 -0.09196 -0.00343 0.00848
N3 0.01698 0.00083 0.00149
N4 0.00013 0.00020 -0.00099
N5 0.00010 -0.00013 -0.00227
N6 -0.00009 0.00008 -0.00190
N7 0.00000 -0.00230 0.00107
N8 0.00013 -0.00039 0.00235
N9 0.02785 0.00084 -0.00103
N10 0.02344 0.00077 0.00336
N11 0.02804 0.00426 -0.00242
N12 -0.00001 0.00009 -0.00092
N13 0.00009 -0.00005 -0.00239
N14 -0.00009 0.00016 -0.00332
N15 0.00012 0.00107 0.00176
N16 -0.00031 -0.00094 -0.00043
Al1 0.00143 -0.00029 0.00066
Al2 -0.00019 -0.00006 0.00205
Al3 0.00011 0.00029 0.00223
Al4 -0.00001 0.00010 0.00242
Al5 -0.00004 -0.00010 -0.00542
Al6 -0.00025 0.00046 0.00045
Al7 0.00001 0.00028 0.00217
Al8 0.00009 -0.00038 0.00220
S1 0.00028 0.00027 -0.00215
S2 0.00002 0.00054 0.00936
K1 -0.00005 0.00007 -0.00078
K2 0.00010 0.00009 -0.00006
K3 -0.00014 -0.00014 -0.00350
K4 0.00000 0.00035 0.00067
Ti1 -0.03636 -0.00015 0.00069
Ti2 -0.03663 0.00144 -0.00510
Ti3 0.01643 0.00065 -0.00256
Ti4 0.02810 -0.00483 -0.00688
Ti5 -0.00017 0.00102 0.00231
Ti6 -0.00017 0.00021 -0.00157

N2 moved by -0.01500 0.00000 0.00000
N1 -0.02229 -0.00078 0.00114
N2 0.09715 0.00317 -0.00254
N3 -0.02019 0.00128 -0.00121
N4 -0.00049 0.00011 -0.00131
N5 0.00007 -0.00011 -0.00281
N6 -0.00009 0.00007 -0.00236
N7 0.00000 -0.00234 0.00085
N8 0.00012 -0.00041 0.00242
N9 -0.02652 0.00131 -0.00110
N10 -0.02279 -0.00075 0.00428
N11 -0.03703 0.00343 -0.00369
N12 0.00031 0.00008 -0.00171
N13 0.00011 -0.00006 -0.00296
N14 -0.00009 0.00018 -0.00394
N15 0.00012 0.00105 0.00153
N16 -0.00031 -0.00095 -0.00036
Al1 -0.00101 -0.00022 0.00114
Al2 -0.00026 -0.00009 0.00258
Al3 0.00010 0.00037 0.00275
Al4 -0.00001 0.00012 0.00278
Al5 -0.00004 -0.00009 -0.00555
Al6 -0.00107 0.00008 0.00115
Al7 0.00005 0.00029 0.00278
Al8 0.00010 -0.00046 0.00273
S1 0.00028 0.00027 -0.00225
S2 0.00004 0.00053 0.00980
K1 -0.00005 0.00007 -0.00099
K2 0.00010 0.00009 0.00022
K3 0.00039 -0.00018 -0.00443
K4 0.00000 0.00035 0.00069
Ti1 0.03433 0.00003 -0.00192
Ti2 0.04140 -0.00635 0.00463
Ti3 -0.01901 -0.00154 -0.00285
Ti4 -0.02309 0.00006 -0.00063
Ti5 -0.00017 0.00104 0.00265
Ti6 -0.00016 0.00025 -0.00153

N2 moved by -0.00002 0.01500 0.00001
N1 0.00060 -0.00314 0.01706
N2 -0.00057 -0.18039 -0.02825
N3 -0.00066 0.00108 0.01834
N4 -0.00012 -0.00057 0.00008
N5 0.00009 0.00008 -0.00281
N6 -0.00009 0.00005 -0.00243
N7 0.00000 -0.00235 0.00082
N8 0.00013 -0.00042 0.00251
N9 0.00043 0.04692 -0.01422
N10 0.00072 0.07082 -0.00130
N11 -0.00587 0.05522 -0.02433
N12 0.00017 0.00112 -0.00308
N13 0.00010 -0.00026 -0.00307
N14 -0.00009 0.00020 -0.00398
N15 0.00012 0.00104 0.00151
N16 -0.00031 -0.00097 -0.00026
Al1 0.00026 -0.00129 -0.00243
Al2 -0.00022 -0.00014 0.00215
Al3 0.00011 0.00041 0.00277
Al4 -0.00001 0.00012 0.00282
Al5 -0.00004 -0.00008 -0.00570
Al6 -0.00057 0.00343 0.00467
Al7 0.00004 0.00038 0.00334
Al8 0.00010 -0.00050 0.00281
S1 0.00028 0.00027 -0.00220
S2 0.00003 0.00053 0.01015
K1 -0.00005 0.00008 -0.00122
K2 0.00010 0.00009 0.00026
K3 0.00010 -0.00029 -0.00472
K4 0.00000 0.00035 0.00066
Ti1 -0.00057 0.02091 0.01489
Ti2 0.00499 0.01546 0.02301
Ti3 -0.00158 -0.01799 -0.00609
Ti4 0.00274 -0.01158 -0.00295
Ti5 -0.00017 0.00105 0.00268
Ti6 -0.00017 0.00029 -0.00154

N2 moved by 0.00002 -0.01500 -0.00001
N1 0.00018 0.00071 -0.01632
N2 0.00582 0.18175 0.03483
N3 -0.00262 0.00190 -0.01764
N4 -0.00023 0.00088 -0.00243
N5 0.00008 -0.00032 -0.00234
N6 -0.00009 0.00010 -0.00189
N7 0.00000 -0.00230 0.00107
N8 0.00013 -0.00038 0.00227
N9 0.00093 -0.04380 0.01233
N10 -0.00002 -0.07105 0.00911
N11 -0.00296 -0.04825 0.01785
N12 0.00013 -0.00095 0.00038
N13 0.00010 0.00014 -0.00233
N14 -0.00009 0.00014 -0.00335
N15 0.00012 0.00107 0.00175
N16 -0.00031 -0.00091 -0.00053
Al1 0.00015 0.00081 0.00436
Al2 -0.00023 -0.00001 0.00254
Al3 0.00010 0.00025 0.00226
Al4 -0.00001 0.00010 0.00242
Al5 -0.00004 -0.00010 -0.00529
Al6 -0.00076 -0.00291 -0.00306
Al7 0.00003 0.00019 0.00167
Al8 0.00010 -0.00034 0.00218
S1 0.00028 0.00027 -0.00221
S2 0.00003 0.00054 0.00905
K1 -0.00005 0.00006 -0.00057
K2 0.00010 0.00009 -0.00007
K3 0.00015 -0.00003 -0.00333
K4 0.00000 0.00035 0.00070
Ti1 -0.00150 -0.02116 -0.01631
Ti2 -0.00051 -0.02061 -0.02295
Ti3 -0.00098 0.01833 0.00173
Ti4 0.00233 0.00418 -0.00667
Ti5 -0.00017 0.00101 0.00231
Ti6 -0.00017 0.00017 -0.00156

N2 moved by -0.00078 -0.00032 0.01498
N1 0.00065 0.01952 0.02811
N2 0.01295 -0.02705 -0.25127
N3 -0.00301 0.01845 0.02224
N4 -0.00022 -0.00021 -0.00057
N5 0.00008 -0.00022 -0.00113
N6 -0.00009 0.00013 -0.00081
N7 0.00000 -0.00227 0.00167
N8 0.00013 -0.00036 0.00361
N9 0.00038 -0.01654 0.01681
N10 -0.00111 -0.00722 -0.04109
N11 -0.00620 -0.01145 0.01402
N12 0.00012 0.00054 0.00148
N13 0.00010 0.00003 -0.00087
N14 -0.00009 0.00009 -0.00185
N15 0.00012 0.00116 0.00238
N16 -0.00031 -0.00142 0.00097
Al1 0.00020 0.00208 -0.00019
Al2 -0.00023 -0.00016 0.00103
Al3 0.00010 0.00011 0.00102
Al4 -0.00001 0.00005 0.00155
Al5 -0.00004 -0.00008 -0.00746
Al6 -0.00067 -0.00200 -0.00190
Al7 0.00003 0.00040 0.00055
Al8 0.00010 -0.00019 0.00089
S1 0.00028 0.00026 -0.00079
S2 0.00003 0.00041 0.01484
K1 -0.00005 0.00010 -0.00307
K2 0.00010 0.00008 -0.00072
K3 0.00012 -0.00012 -0.01477
K4 0.00000 0.00034 0.00013
Ti1 -0.00073 0.02884 0.04241
Ti2 0.00023 0.01918 0.05960
Ti3 -0.00336 -0.01675 0.05170
Ti4 0.00076 -0.00757 0.06190
Ti5 -0.00017 0.00097 0.00142
Ti6 -0.00017 0.00079 -0.00187

N2 moved by 0.00078 0.00032 -0.01498
N1 -0.00003 -0.02126 -0.02672
N2 -0.00804 0.02748 0.25643
N3 -0.00006 -0.01639 -0.02232
N4 -0.00013 0.00052 -0.00174
N5 0.00009 -0.00001 -0.00398
N6 -0.00009 0.00002 -0.00348
N7 0.00000 -0.00237 0.00022
N8 0.00013 -0.00046 0.00115
N9 0.00081 0.01878 -0.01839
N10 0.00179 0.00707 0.04870
N11 -0.00258 0.01924 -0.02063
N12 0.00018 -0.00039 -0.00416
N13 0.00011 -0.00015 -0.00450
N14 -0.00009 0.00025 -0.00544
N15 0.00012 0.00095 0.00088
N16 -0.00031 -0.00045 -0.00179
Al1 0.00022 -0.00261 0.00210
Al2 -0.00022 0.00002 0.00362
Al3 0.00011 0.00055 0.00398
Al4 -0.00001 0.00017 0.00366
Al5 -0.00004 -0.00010 -0.00348
Al6 -0.00065 0.00255 0.00348
Al7 0.00004 0.00017 0.00442
Al8 0.00010 -0.00064 0.00407
S1 0.00028 0.00029 -0.00366
S2 0.00003 0.00066 0.00432
K1 -0.00005 0.00005 0.00127
K2 0.00010 0.00010 0.00092
K3 0.00013 -0.00021 0.00671
K4 0.00000 0.00036 0.00124
Ti1 -0.00127 -0.02902 -0.04326
Ti2 0.00450 -0.02435 -0.05976
Ti3 0.00089 0.01665 -0.05641
Ti4 0.00430 0.00171 -0.06989
Ti5 -0.00017 0.00109 0.00357
Ti6 -0.00016 -0.00033 -0.00119

N3 moved by 0.01500 0.00000 0.00000
N1 0.00011 -0.00109 0.00096
N2 0.02128 0.00151 0.00253
N3 -0.12334 0.00923 -0.01209
N4 0.00773 0.00011 -0.00105
N5 0.00034 -0.00009 -0.00238
N6 -0.00009 0.00008 -0.00197
N7 0.00000 -0.00232 0.00105
N8 0.00012 -0.00039 0.00243
N9 0.00005 0.00110 -0.00188
N10 0.03337 -0.00255 0.00479
N11 0.02221 0.00122 -0.00236
N12 -0.00261 0.00054 -0.00120
N13 -0.00023 -0.00007 -0.00247
N14 -0.00012 0.00016 -0.00341
N15 0.00013 0.00107 0.00174
N16 -0.00031 -0.00096 -0.00035
Al1 0.01381 -0.00006 0.00066
Al2 0.00087 -0.00010 0.00205
Al3 0.00013 0.00031 0.00231
Al4 -0.00001 0.00010 0.00247
Al5 -0.00004 -0.00009 -0.00555
Al6 -0.00067 0.00034 0.00185
Al7 -0.00031 0.00036 0.00231
Al8 0.00005 -0.00040 0.00228
S1 0.00028 0.00027 -0.00210
S2 0.00003 0.00053 0.00972
K1 -0.00005 0.00007 -0.00094
K2 0.00010 0.00009 -0.00004
K3 0.00016 -0.00017 -0.00414
K4 0.00000 0.00035 0.00065
Ti1 0.00165 0.00097 -0.00157
Ti2 0.01788 0.00217 0.00080
Ti3 0.00040 -0.00098 -0.00262
Ti4 0.00743 -0.01266 0.00676
Ti5 -0.00018 0.00103 0.00234
Ti6 -0.00016 0.00025 -0.00158

N3 moved by -0.01500 0.00000 0.00000
N1 0.00108 -0.00098 -0.00001
N2 -0.01589 -0.00049 0.00350
N3 0.11898 -0.00340 0.00517
N4 -0.00809 0.00028 -0.00137
N5 -0.00017 -0.00013 -0.00263
N6 -0.00010 0.00007 -0.00223
N7 0.00000 -0.00232 0.00090
N8 0.00014 -0.00041 0.00235
N9 0.00162 0.00143 -0.00032
N10 -0.03264 0.00129 0.00321
N11 -0.03184 0.00525 -0.00419
N12 0.00290 -0.00017 -0.00133
N13 0.00044 -0.00004 -0.00280
N14 -0.00006 0.00018 -0.00376
N15 0.00011 0.00105 0.00158
N16 -0.00031 -0.00093 -0.00043
Al1 -0.01347 -0.00048 0.00203
Al2 -0.00132 -0.00004 0.00245
Al3 0.00008 0.00034 0.00259
Al4 -0.00001 0.00012 0.00268
Al5 -0.00004 -0.00009 -0.00544
Al6 -0.00073 0.00025 0.00020
Al7 0.00038 0.00024 0.00255
Al8 0.00014 -0.00042 0.00258
S1 0.00028 0.00027 -0.00227
S2 0.00004 0.00054 0.00947
K1 -0.00005 0.00007 -0.00084
K2 0.00010 0.00009 0.00015
K3 0.00008 -0.00015 -0.00384
K4 0.00000 0.00035 0.00070
Ti1 -0.00407 -0.00013 -0.00112
Ti2 -0.01296 -0.00692 0.00131
Ti3 -0.00356 -0.00077 -0.00332
Ti4 -0.00069 0.00475 -0.00857
Ti5 -0.00016 0.00103 0.00256
Ti6 -0.00018 0.00022 -0.00153

N3 moved by -0.00002 0.01500 0.00001
N1 0.00081 0.00409 -0.00104
N2 0.00238 -0.00038 0.02026
N3 0.00471 -0.16977 -0.00091
N4 -0.00002 -0.00213 -0.01273
N5 0.00010 -0.00110 -0.00397
N6 -0.00009 0.00027 -0.00215
N7 0.00000 -0.00231 0.00097
N8 0.00013 -0.00040 0.00235
N9 0.00122 0.00098 0.00001
N10 0.00086 0.05395 -0.01198
N11 -0.00720 0.07524 -0.00357
N12 0.00018 0.00618 0.01091
N13 0.00009 0.00077 -0.00115
N14 -0.00009 -0.00005 -0.00351
N15 0.00012 0.00109 0.00163
N16 -0.00031 -0.00093 -0.00043
Al1 0.00024 0.02306 0.00041
Al2 -0.00020 -0.00128 0.00509
Al3 0.00011 0.00021 0.00288
Al4 -0.00001 0.00014 0.00260
Al5 -0.00004 -0.00009 -0.00543
Al6 -0.00069 -0.01095 0.00464
Al7 0.00003 0.00207 -0.00040
Al8 0.00009 -0.00032 0.00197
S1 0.00028 0.00027 -0.00222
S2 0.00003 0.00053 0.00942
K1 -0.00005 0.00007 -0.00081
K2 0.00010 0.00009 0.00007
K3 0.00012 -0.00009 -0.00372
K4 0.00000 0.00035 0.00069
Ti1 -0.00177 0.00052 -0.00274
Ti2 0.00295 -0.00637 -0.00701
Ti3 -0.00165 -0.00330 -0.00197
Ti4 -0.00212 0.02833 0.00094
Ti5 -0.00017 0.00099 0.00244
Ti6 -0.00017 0.00021 -0.00154

N3 moved by 0.00002 -0.01500 -0.00001
N1 0.00004 -0.00650 0.00197
N2 0.00287 0.00044 -0.01462
N3 -0.00815 0.16942 -0.00492
N4 -0.00032 0.00222 0.01062
N5 0.00006 0.00088 -0.00112
N6 -0.00009 -0.00012 -0.00213
N7 0.00000 -0.00234 0.00094
N8 0.00013 -0.00040 0.00243
N9 0.00019 0.00120 -0.00208
N10 -0.00020 -0.05378 0.02021
N11 -0.00179 -0.06689 -0.00309
N12 0.00012 -0.00598 -0.01383
N13 0.00011 -0.00093 -0.00421
N14 -0.00009 0.00039 -0.00376
N15 0.00012 0.00103 0.00165
N16 -0.00031 -0.00096 -0.00035
Al1 0.00016 -0.02351 0.00243
Al2 -0.00025 0.00111 -0.00052
Al3 0.00010 0.00045 0.00210
Al4 -0.00001 0.00009 0.00261
Al5 -0.00004 -0.00009 -0.00556
Al6 -0.00065 0.01163 -0.00244
Al7 0.00004 -0.00148 0.00540
Al8 0.00010 -0.00052 0.00297
S1 0.00028 0.00027 -0.00218
S2 0.00003 0.00054 0.00976
K1 -0.00005 0.00008 -0.00098
K2 0.00010 0.00009 0.00009
K3 0.00012 -0.00023 -0.00427
K4 0.00000 0.00035 0.00067
Ti1 -0.00036 0.00048 0.00017
Ti2 0.00140 0.00349 0.01080
Ti3 -0.00103 0.00231 -0.00427
Ti4 0.00772 -0.03414 -0.00546
Ti5 -0.00017 0.00108 0.00252
Ti6 -0.00017 0.00025 -0.00156

N3 moved by -0.00078 -0.00032 0.01498
N1 0.00069 -0.00276 0.00053
N2 0.00301 0.01837 0.02548
N3 -0.00392 0.00741 -0.38246
N4 -0.00043 -0.01198 0.02713
N5 0.00007 0.00180 0.01256
N6 -0.00010 0.00025 0.01032
N7 -0.00001 -0.00079 0.00656
N8 0.00013 0.00012 0.00321
N9 0.00091 0.00165 -0.00113
N10 -0.00075 -0.02612 0.02208
N11 -0.00571 0.00255 -0.05495
N12 0.00023 0.01226 0.00544
N13 0.00011 -0.00211 0.01302
N14 -0.00009 -0.00033 0.01387
N15 0.00012 0.00160 0.00759
N16 -0.00031 -0.00153 0.00061
Al1 -0.00008 -0.00722 0.16201
Al2 -0.00025 -0.00159 -0.01756
Al3 0.00011 -0.00139 -0.01223
Al4 -0.00001 -0.00067 -0.00728
Al5 -0.00004 -0.00023 -0.00657
Al6 -0.00056 0.00898 0.03376
Al7 0.00005 0.00181 -0.00987
Al8 0.00010 0.00132 -0.01215
S1 0.00028 0.00025 0.00214
S2 0.00003 0.00055 0.01052
K1 -0.00005 0.00004 -0.00103
K2 0.00010 0.00001 -0.00651
K3 0.00012 -0.00015 -0.00394
K4 0.00000 0.00036 -0.00064
Ti1 -0.00142 0.00252 0.00373
Ti2 -0.00032 0.01330 0.07312
Ti3 -0.00182 -0.00202 -0.00305
Ti4 0.01015 -0.01701 0.09557
Ti5 -0.00018 0.00018 -0.00689
Ti6 -0.00017 0.00048 -0.00299

N3 moved by 0.00078 0.00032 -0.01498
N1 0.00021 0.00060 0.00034
N2 0.00224 -0.01745 -0.01928
N3 0.00097 -0.00371 0.40010
N4 0.00010 0.01248 -0.02803
N5 0.00010 -0.00200 -0.01591
N6 -0.00009 -0.00005 -0.01326
N7 0.00000 -0.00236 -0.00550
N8 0.00013 -0.00108 0.00131
N9 0.00053 0.00078 -0.00112
N10 0.00141 0.02502 -0.01401
N11 -0.00337 0.00438 0.05019
N12 0.00005 -0.01228 -0.00644
N13 0.00009 0.00193 -0.01652
N14 -0.00009 0.00050 -0.01893
N15 0.00011 0.00001 -0.00511
N16 -0.00031 -0.00018 -0.00172
Al1 0.00035 0.00634 -0.17858
Al2 -0.00020 0.00152 0.02042
Al3 0.00010 0.00167 0.01553
Al4 -0.00001 0.00060 0.01156
Al5 -0.00004 0.00009 -0.00405
Al6 -0.00080 -0.00837 -0.03447
Al7 0.00002 -0.00131 0.01297
Al8 0.00009 -0.00175 0.01541
S1 0.00028 0.00030 -0.00782
S2 0.00003 0.00052 0.00832
K1 -0.00005 0.00011 -0.00069
K2 0.00010 0.00017 0.00868
K3 0.00013 -0.00017 -0.00396
K4 0.00000 0.00034 0.00237
Ti1 -0.00074 -0.00150 -0.00621
Ti2 0.00489 -0.01813 -0.07227
Ti3 -0.00095 0.00040 -0.00286
Ti4 -0.00499 0.01131 -0.10272
Ti5 -0.00016 0.00129 0.01193
Ti6 -0.00017 -0.00010 0.00033

N4 moved by 0.01500 0.00000 0.00000
N1 0.00041 -0.00102 0.00042
N2 0.00294 0.00019 0.00275
N3 0.00635 0.00132 0.00048
N4 -0.26306 0.00564 -0.00511
N5 0.01019 -0.00024 -0.00276
N6 0.00026 0.00008 -0.00214
N7 0.00002 -0.00232 0.00096
N8 0.00013 -0.00040 0.00239
N9 0.00067 0.00127 -0.00101
N10 0.00021 -0.00011 0.00380
N11 -0.00728 0.00365 -0.00323
N12 0.02256 0.00030 -0.00137
N13 -0.00378 -0.00013 -0.00254
N14 -0.00061 0.00016 -0.00363
N15 0.00014 0.00106 0.00164
N16 -0.00031 -0.00094 -0.00040
Al1 0.18336 -0.00501 0.00433
Al2 0.02294 -0.00014 0.00299
Al3 0.00168 0.00032 0.00250
Al4 0.00005 0.00011 0.00260
Al5 -0.00004 -0.00009 -0.00549
Al6 0.02096 -0.00044 0.00068
Al7 -0.00081 0.00030 0.00251
Al8 -0.00040 -0.00043 0.00244
S1 0.00028 0.00027 -0.00220
S2 0.00003 0.00053 0.00957
K1 -0.00005 0.00007 -0.00088
K2 0.00010 0.00009 0.00008
K3 0.00012 -0.00016 -0.00396
K4 0.00000 0.00035 0.00068
Ti1 -0.00108 0.00037 -0.00135
Ti2 0.00276 -0.00321 0.00079
Ti3 -0.00132 -0.00084 -0.00302
Ti4 0.00297 -0.00196 -0.00347
Ti5 -0.00022 0.00103 0.00248
Ti6 -0.00017 0.00023 -0.00155

N4 moved by -0.01500 0.00000 0.00000
N1 0.00030 -0.00102 0.00040
N2 0.00232 0.00009 0.00281
N3 -0.00948 0.00101 0.00018
N4 0.26272 0.00608 -0.00539
N5 -0.01002 -0.00020 -0.00272
N6 -0.00045 0.00008 -0.00212
N7 -0.00002 -0.00232 0.00097
N8 0.00013 -0.00040 0.00239
N9 0.00063 0.00128 -0.00099
N10 0.00045 -0.00014 0.00386
N11 -0.00148 0.00356 -0.00311
N12 -0.02226 0.00010 -0.00134
N13 0.00398 -0.00010 -0.00261
N14 0.00043 0.00016 -0.00361
N15 0.00009 0.00106 0.00165
N16 -0.00031 -0.00094 -0.00040
Al1 -0.18295 -0.00552 0.00486
Al2 -0.02339 -0.00005 0.00294
Al3 -0.00147 0.00032 0.00246
Al4 -0.00006 0.00011 0.00259
Al5 -0.00004 -0.00009 -0.00549
Al6 -0.02227 -0.00013 0.00072
Al7 0.00087 0.00031 0.00250
Al8 0.00059 -0.00042 0.00244
S1 0.00028 0.00027 -0.00220
S2 0.00003 0.00053 0.00957
K1 -0.00005 0.00007 -0.00088
K2 0.00010 0.00009 0.00007
K3 0.00012 -0.00016 -0.00396
K4 0.00000 0.00035 0.00068
Ti1 -0.00090 0.00036 -0.00130
Ti2 0.00146 -0.00304 0.00052
Ti3 -0.00120 -0.00084 -0.00301
Ti4 0.00211 -0.00176 -0.00340
Ti5 -0.00012 0.00103 0.00247
Ti6 -0.00017 0.00023 -0.00155

N4 moved by -0.00002 0.01500 0.00001
N1 0.00035 -0.00097 0.00032
N2 0.00268 -0.00059 0.00240
N3 -0.00166 -0.00092 -0.01207
N4 -0.00010 -0.32750 -0.01000
N5 0.00006 -0.00275 0.01308
N6 -0.00009 -0.00140 0.00024
N7 0.00000 -0.00191 0.00120
N8 0.00013 -0.00040 0.00239
N9 0.00064 0.00128 -0.00093
N10 0.00035 0.00094 0.00431
N11 -0.00393 0.00946 0.00923
N12 0.00023 0.08212 -0.00110
N13 0.00008 0.00773 -0.01893
N14 -0.00009 0.00145 -0.00583
N15 0.00012 0.00063 0.00172
N16 -0.00031 -0.00094 -0.00039
Al1 0.00028 0.09021 -0.02949
Al2 -0.00028 0.03577 0.00627
Al3 0.00010 -0.00122 -0.00195
Al4 -0.00001 -0.00002 0.00177
Al5 -0.00004 -0.00009 -0.00549
Al6 -0.00086 0.12371 0.03980
Al7 0.00002 -0.01444 -0.00096
Al8 0.00009 0.00198 0.00656
S1 0.00028 0.00027 -0.00220
S2 0.00003 0.00053 0.00958
K1 -0.00005 0.00007 -0.00088
K2 0.00010 0.00010 0.00007
K3 0.00012 -0.00016 -0.00397
K4 0.00000 0.00035 0.00067
Ti1 -0.00099 0.00005 -0.00133
Ti2 0.00160 0.00419 -0.00125
Ti3 -0.00123 -0.00061 -0.00293
Ti4 0.00271 -0.00830 -0.00151
Ti5 -0.00017 0.00107 0.00314
Ti6 -0.00017 0.00023 -0.00155

N4 moved by 0.00002 -0.01500 -0.00001
N1 0.00036 -0.00106 0.00051
N2 0.00259 0.00085 0.00315
N3 -0.00147 0.00343 0.01249
N4 -0.00026 0.31526 -0.00054
N5 0.00011 0.00271 -0.01803
N6 -0.00009 0.00153 -0.00448
N7 0.00000 -0.00273 0.00074
N8 0.00013 -0.00040 0.00238
N9 0.00066 0.00127 -0.00107
N10 0.00032 -0.00116 0.00335
N11 -0.00482 -0.00219 -0.01527
N12 0.00006 -0.08200 -0.00162
N13 0.00012 -0.00780 0.01329
N14 -0.00009 -0.00108 -0.00141
N15 0.00012 0.00149 0.00158
N16 -0.00031 -0.00094 -0.00040
Al1 0.00016 -0.09111 0.03328
Al2 -0.00017 -0.03582 -0.00046
Al3 0.00011 0.00189 0.00683
Al4 -0.00001 0.00024 0.00341
Al5 -0.00004 -0.00009 -0.00549
Al6 -0.00048 -0.11058 -0.03312
Al7 0.00005 0.01491 0.00620
Al8 0.00010 -0.00281 -0.00163
S1 0.00028 0.00027 -0.00220
S2 0.00003 0.00054 0.00957
K1 -0.00005 0.00007 -0.00088
K2 0.00010 0.00007 0.00007
K3 0.00012 -0.00016 -0.00396
K4 0.00000 0.00035 0.00068
Ti1 -0.00100 0.00068 -0.00133
Ti2 0.00262 -0.01034 0.00252
Ti3 -0.00129 -0.00107 -0.00310
Ti4 0.00237 0.00448 -0.00534
Ti5 -0.00017 0.00100 0.00180
Ti6 -0.00017 0.00023 -0.00155

N4 moved by -0.00078 -0.00032 0.01498
N1 0.00067 -0.00173 0.00055
N2 0.00280 0.00138 0.00350
N3 -0.00182 -0.01049 0.02907
N4 0.01410 0.00262 -0.36154
N5 -0.00046 0.01059 0.02589
N6 -0.00011 -0.00105 0.01330
N7 -0.00001 -0.00030 0.00765
N8 0.00013 0.00022 0.00338
N9 0.00093 0.00095 -0.00162
N10 0.00071 -0.00254 0.00689
N11 -0.00406 0.01608 0.00348
N12 -0.00104 -0.00133 -0.03986
N13 0.00033 -0.01109 0.00881
N14 -0.00007 0.00091 0.01788
N15 0.00012 0.00153 0.00889
N16 -0.00031 -0.00165 0.00081
Al1 -0.00996 -0.03223 0.10327
Al2 -0.00143 0.00415 0.15768
Al3 0.00003 -0.00048 -0.01937
Al4 -0.00001 -0.00108 -0.00968
Al5 -0.00004 -0.00026 -0.00680
Al6 -0.00186 0.03328 0.06608
Al7 0.00008 -0.00577 0.02416
Al8 0.00012 0.00035 -0.01299
S1 0.00028 0.00025 0.00296
S2 0.00003 0.00055 0.01079
K1 -0.00005 0.00004 -0.00108
K2 0.00010 0.00000 -0.00771
K3 0.00012 -0.00017 -0.00406
K4 0.00000 0.00036 -0.00089
Ti1 -0.00129 0.00065 -0.00118
Ti2 0.00205 -0.00806 -0.00325
Ti3 -0.00167 -0.00007 -0.00235
Ti4 0.00193 0.00360 -0.01051
Ti5 -0.00018 0.00016 -0.00890
Ti6 -0.00017 0.00054 -0.00325

N4 moved by 0.00078 0.00032 -0.01498
N1 0.00009 -0.00037 0.00019
N2 0.00251 -0.00114 0.00225
N3 -0.00132 0.01277 -0.02613
N4 -0.01356 -0.00222 0.37937
N5 0.00065 -0.01101 -0.02880
N6 -0.00007 0.00130 -0.01562
N7 0.00000 -0.00218 -0.00695
N8 0.00013 -0.00125 0.00102
N9 0.00041 0.00152 -0.00049
N10 0.00000 0.00217 0.00097
N11 -0.00467 -0.00863 -0.00755
N12 0.00134 0.00147 0.04010
N13 -0.00014 0.01113 -0.01149
N14 -0.00012 -0.00085 -0.02194
N15 0.00011 -0.00015 -0.00674
N16 -0.00031 0.00002 -0.00206
Al1 0.00960 0.03079 -0.10525
Al2 0.00084 -0.00417 -0.17162
Al3 0.00019 0.00057 0.02192
Al4 -0.00001 0.00089 0.01354
Al5 -0.00004 0.00014 -0.00366
Al6 0.00056 -0.03200 -0.06784
Al7 -0.00002 0.00631 -0.02257
Al8 0.00007 -0.00058 0.01544
S1 0.00028 0.00030 -0.00920
S2 0.00003 0.00051 0.00790
K1 -0.00005 0.00011 -0.00061
K2 0.00010 0.00019 0.01077
K3 0.00012 -0.00015 -0.00381
K4 0.00000 0.00034 0.00279
Ti1 -0.00075 0.00014 -0.00139
Ti2 0.00214 0.00192 0.00360
Ti3 -0.00091 -0.00153 -0.00353
Ti4 0.00310 -0.00732 0.00267
Ti5 -0.00016 0.00105 0.01396
Ti6 -0.00016 -0.00019 0.00079

N5 moved by 0.01500 0.00000 0.00000
N1 0.00038 -0.00102 0.00041
N2 0.00265 0.00014 0.00277
N3 -0.00131 0.00122 0.00025
N4 0.00993 0.00019 -0.00109
N5 -0.26361 -0.00586 -0.00679
N6 0.01009 0.00017 -0.00233
N7 0.00047 -0.00233 0.00096
N8 0.00013 -0.00040 0.00239
N9 0.00067 0.00128 -0.00100
N10 0.00033 -0.00012 0.00382
N11 -0.00473 0.00363 -0.00313
N12 -0.00371 0.00009 -0.00133
N13 0.02265 -0.00003 -0.00270
N14 -0.00409 0.00021 -0.00357
N15 -0.00022 0.00107 0.00164
N16 -0.00031 -0.00094 -0.00040
Al1 0.00033 -0.00025 0.00089
Al2 0.18174 0.00506 0.00614
Al3 0.02341 0.00030 0.00311
Al4 0.00156 0.00012 0.00259
Al5 -0.00004 -0.00009 -0.00549
Al6 0.00046 0.00027 0.00079
Al7 0.02159 0.00070 0.00241
Al8 -0.00067 -0.00043 0.00250
S1 0.00028 0.00027 -0.00220
S2 0.00003 0.00053 0.00957
K1 -0.00005 0.00007 -0.00088
K2 0.00010 0.00009 0.00007
K3 0.00012 -0.00016 -0.00396
K4 0.00000 0.00035 0.00068
Ti1 -0.00102 0.00037 -0.00133
Ti2 0.00218 -0.00311 0.00070
Ti3 -0.00129 -0.00084 -0.00301
Ti4 0.00258 -0.00189 -0.00341
Ti5 -0.00044 0.00103 0.00246
Ti6 -0.00017 0.00023 -0.00155

N5 moved by -0.01500 0.00000 0.00000
N1 0.00033 -0.00102 0.00041
N2 0.00262 0.00014 0.00278
N3 -0.00182 0.00118 0.00026
N4 -0.01028 0.00022 -0.00104
N5 0.26376 -0.00575 -0.00649
N6 -0.01028 0.00020 -0.00237
N7 -0.00048 -0.00234 0.00096
N8 0.00013 -0.00040 0.00239
N9 0.00063 0.00128 -0.00100
N10 0.00034 -0.00012 0.00384
N11 -0.00403 0.00365 -0.00309
N12 0.00401 0.00014 -0.00138
N13 -0.02245 -0.00033 -0.00271
N14 0.00391 0.00024 -0.00350
N15 0.00046 0.00108 0.00163
N16 -0.00031 -0.00094 -0.00040
Al1 0.00010 -0.00022 0.00089
Al2 -0.18217 0.00477 0.00589
Al3 -0.02320 0.00036 0.00314
Al4 -0.00158 0.00012 0.00261
Al5 -0.00004 -0.00009 -0.00549
Al6 -0.00178 0.00024 0.00078
Al7 -0.02152 0.00100 0.00231
Al8 0.00086 -0.00043 0.00251
S1 0.00028 0.00027 -0.00220
S2 0.00003 0.00053 0.00957
K1 -0.00005 0.00007 -0.00088
K2 0.00011 0.00009 0.00008
K3 0.00012 -0.00016 -0.00396
K4 0.00000 0.00035 0.00068
Ti1 -0.00097 0.00037 -0.00133
Ti2 0.00204 -0.00310 0.00063
Ti3 -0.00122 -0.00084 -0.00301
Ti4 0.00250 -0.00188 -0.00343
Ti5 0.00010 0.00104 0.00246
Ti6 -0.00017 0.00023 -0.00155

N5 moved by -0.00002 0.01500 0.00001
N1 0.00036 -0.00106 0.00045
N2 0.00263 0.00034 0.00268
N3 -0.00154 0.00021 0.00214
N4 -0.00021 -0.00264 0.00961
N5 0.00032 -0.31515 -0.00030
N6 -0.00012 -0.00260 -0.01909
N7 0.00000 -0.00639 -0.00120
N8 0.00013 -0.00040 0.00239
N9 0.00065 0.00130 -0.00105
N10 0.00034 -0.00035 0.00400
N11 -0.00439 0.00455 -0.00459
N12 0.00014 0.00772 -0.01166
N13 0.00023 0.08318 -0.00231
N14 -0.00011 0.00875 0.01335
N15 0.00012 0.00252 0.00157
N16 -0.00031 -0.00095 -0.00039
Al1 0.00022 0.00869 0.00037
Al2 -0.00026 0.09018 0.03773
Al3 0.00006 0.03492 -0.00026
Al4 -0.00001 -0.00088 0.00796
Al5 -0.00004 -0.00009 -0.00550
Al6 -0.00066 -0.00748 0.00050
Al7 -0.00017 0.10976 -0.03503
Al8 0.00009 -0.01420 0.00573
S1 0.00028 0.00027 -0.00216
S2 0.00003 0.00054 0.00958
K1 -0.00005 0.00007 -0.00089
K2 0.00010 0.00002 -0.00001
K3 0.00012 -0.00016 -0.00396
K4 0.00000 0.00035 0.00068
Ti1 -0.00099 0.00036 -0.00133
Ti2 0.00215 -0.00401 0.00078
Ti3 -0.00126 -0.00082 -0.00301
Ti4 0.00249 -0.00095 -0.00377
Ti5 -0.00018 0.00408 -0.00149
Ti6 -0.00017 0.00023 -0.00156

N5 moved by 0.00002 -0.01500 -0.00001
N1 0.00036 -0.00098 0.00038
N2 0.00264 -0.00006 0.00287
N3 -0.00158 0.00220 -0.00164
N4 -0.00015 0.00281 -0.01193
N5 -0.00017 0.32744 -0.01308
N6 -0.00007 0.00254 0.01495
N7 -0.00001 0.00179 0.00314
N8 0.00013 -0.00040 0.00238
N9 0.00065 0.00125 -0.00096
N10 0.00032 0.00011 0.00366
N11 -0.00437 0.00271 -0.00163
N12 0.00016 -0.00755 0.00920
N13 -0.00003 -0.08326 -0.00310
N14 -0.00008 -0.00846 -0.02090
N15 0.00012 -0.00043 0.00174
N16 -0.00031 -0.00094 -0.00040
Al1 0.00021 -0.00929 0.00145
Al2 -0.00021 -0.08995 -0.03119
Al3 0.00015 -0.03435 0.00640
Al4 -0.00001 0.00109 -0.00286
Al5 -0.00004 -0.00009 -0.00548
Al6 -0.00065 0.00810 0.00100
Al7 0.00026 -0.12172 0.04512
Al8 0.00010 0.01345 -0.00051
S1 0.00028 0.00027 -0.00225
S2 0.00003 0.00053 0.00957
K1 -0.00005 0.00007 -0.00088
K2 0.00010 0.00016 0.00017
K3 0.00012 -0.00016 -0.00397
K4 0.00000 0.00035 0.00067
Ti1 -0.00099 0.00037 -0.00133
Ti2 0.00208 -0.00219 0.00055
Ti3 -0.00126 -0.00085 -0.00302
Ti4 0.00258 -0.00282 -0.00307
Ti5 -0.00016 -0.00203 0.00647
Ti6 -0.00017 0.00023 -0.00154

N5 moved by -0.00078 -0.00032 0.01498
N1 0.00066 -0.00143 0.00019
N2 0.00292 -0.00012 0.00431
N3 -0.00145 -0.00020 0.01548
N4 -0.00074 0.01583 0.02780
N5 0.01407 0.01351 -0.36096
N6 -0.00060 -0.01057 0.02623
N7 -0.00003 0.00195 0.00897
N8 0.00013 0.00024 0.00341
N9 0.00091 0.00078 -0.00136
N10 0.00062 -0.00102 0.00579
N11 -0.00413 0.00507 0.01193
N12 0.00039 -0.01620 0.00951
N13 -0.00107 -0.00169 -0.04236
N14 0.00009 0.01033 0.00969
N15 0.00014 -0.00067 0.00968
N16 -0.00031 -0.00167 0.00085
Al1 0.00017 0.00921 -0.02498
Al2 -0.00994 0.02820 0.11029
Al3 -0.00121 -0.00890 0.15318
Al4 -0.00009 -0.00215 -0.01537
Al5 -0.00004 -0.00027 -0.00684
Al6 -0.00074 -0.00926 -0.00885
Al7 -0.00102 -0.03808 0.07125
Al8 0.00014 0.00824 0.02403
S1 0.00028 0.00025 0.00314
S2 0.00003 0.00056 0.01079
K1 -0.00005 0.00004 -0.00107
K2 0.00010 0.00006 -0.00798
K3 0.00012 -0.00016 -0.00400
K4 0.00000 0.00036 -0.00095
Ti1 -0.00129 0.00068 -0.00100
Ti2 0.00174 -0.00245 -0.00745
Ti3 -0.00164 -0.00028 -0.00227
Ti4 0.00215 -0.00149 -0.01145
Ti5 -0.00016 0.00070 -0.00633
Ti6 -0.00017 0.00054 -0.00332

N5 moved by 0.00078 0.00032 -0.01498
N1 0.00011 -0.00068 0.00056
N2 0.00239 0.00035 0.00144
N3 -0.00167 0.00261 -0.01288
N4 0.00035 -0.01533 -0.02709
N5 -0.01308 -0.01322 0.37569
N6 0.00044 0.01106 -0.02893
N7 0.00003 -0.00443 -0.00830
N8 0.00013 -0.00127 0.00099
N9 0.00043 0.00169 -0.00076
N10 0.00008 0.00065 0.00210
N11 -0.00461 0.00223 -0.01609
N12 -0.00008 0.01613 -0.00938
N13 0.00128 0.00149 0.04011
N14 -0.00028 -0.01051 -0.01373
N15 0.00009 0.00208 -0.00754
N16 -0.00031 0.00005 -0.00210
Al1 0.00024 -0.00969 0.02386
Al2 0.00877 -0.02746 -0.10927
Al3 0.00130 0.00901 -0.16641
Al4 0.00007 0.00196 0.01924
Al5 -0.00004 0.00014 -0.00362
Al6 -0.00058 0.00978 0.00759
Al7 0.00112 0.03738 -0.06943
Al8 0.00005 -0.00854 -0.02220
S1 0.00028 0.00030 -0.00939
S2 0.00003 0.00051 0.00789
K1 -0.00005 0.00012 -0.00062
K2 0.00010 0.00013 0.01105
K3 0.00012 -0.00015 -0.00386
K4 0.00000 0.00034 0.00286
Ti1 -0.00075 0.00011 -0.00157
Ti2 0.00245 -0.00369 0.00766
Ti3 -0.00094 -0.00131 -0.00360
Ti4 0.00288 -0.00222 0.00353
Ti5 -0.00017 0.00049 0.01135
Ti6 -0.00016 -0.00020 0.00086

N6 moved by 0.01500 0.00000 0.00000
N1 0.00036 -0.00102 0.00041
N2 0.00264 0.00014 0.00277
N3 -0.00156 0.00120 0.00024
N4 0.00017 0.00015 -0.00114
N5 0.01027 -0.00018 -0.00245
N6 -0.27914 0.00613 -0.00605
N7 0.01391 -0.00248 0.00075
N8 0.00013 -0.00040 0.00238
N9 0.00065 0.00128 -0.00100
N10 0.00033 -0.00012 0.00383
N11 -0.00441 0.00364 -0.00312
N12 -0.00034 0.00008 -0.00133
N13 -0.00398 -0.00011 -0.00274
N14 0.02226 0.00046 -0.00366
N15 -0.00447 0.00098 0.00172
N16 -0.00031 -0.00094 -0.00040
Al1 0.00022 -0.00025 0.00092
Al2 -0.00005 -0.00010 0.00229
Al3 0.19695 -0.00484 0.00618
Al4 0.02228 0.00011 0.00316
Al5 -0.00004 -0.00009 -0.00549
Al6 -0.00060 0.00026 0.00080
Al7 0.00123 0.00031 0.00247
Al8 0.02056 -0.00122 0.00226
S1 0.00028 0.00027 -0.00220
S2 0.00003 0.00053 0.00957
K1 -0.00005 0.00007 -0.00088
K2 -0.00004 0.00009 0.00008
K3 0.00012 -0.00016 -0.00396
K4 0.00001 0.00035 0.00068
Ti1 -0.00100 0.00037 -0.00133
Ti2 0.00212 -0.00310 0.00067
Ti3 -0.00126 -0.00084 -0.00301
Ti4 0.00254 -0.00189 -0.00341
Ti5 0.00036 0.00103 0.00253
Ti6 -0.00017 0.00023 -0.00155

N6 moved by -0.01500 0.00000 0.00000
N1 0.00035 -0.00102 0.00041
N2 0.00263 0.00014 0.00278
N3 -0.00157 0.00120 0.00025
N4 -0.00053 0.00015 -0.00114
N5 -0.01010 -0.00016 -0.00248
N6 0.27895 0.00619 -0.00640
N7 -0.01391 -0.00245 0.00078
N8 0.00013 -0.00040 0.00238
N9 0.00065 0.00128 -0.00100
N10 0.00033 -0.00012 0.00383
N11 -0.00435 0.00364 -0.00310
N12 0.00063 0.00008 -0.00131
N13 0.00418 -0.00007 -0.00268
N14 -0.02244 0.00017 -0.00364
N15 0.00471 0.00100 0.00169
N16 -0.00031 -0.00094 -0.00040
Al1 0.00021 -0.00025 0.00091
Al2 -0.00040 -0.00007 0.00229
Al3 -0.19675 -0.00510 0.00641
Al4 -0.02230 0.00016 0.00316
Al5 -0.00004 -0.00009 -0.00549
Al6 -0.00071 0.00026 0.00079
Al7 -0.00117 0.00029 0.00246
Al8 -0.02037 -0.00088 0.00237
S1 0.00029 0.00027 -0.00220
S2 0.00003 0.00053 0.00957
K1 -0.00005 0.00007 -0.00088
K2 0.00025 0.00009 0.00008
K3 0.00012 -0.00016 -0.00396
K4 0.00000 0.00035 0.00068
Ti1 -0.00099 0.00037 -0.00133
Ti2 0.00210 -0.00310 0.00066
Ti3 -0.00125 -0.00084 -0.00301
Ti4 0.00253 -0.00189 -0.00342
Ti5 -0.00070 0.00102 0.00249
Ti6 -0.00017 0.00023 -0.00155

N6 moved by -0.00002 0.01500 0.00001
N1 0.00036 -0.00102 0.00040
N2 0.00264 0.00011 0.00283
N3 -0.00156 0.00139 0.00041
N4 -0.00018 -0.00132 -0.00234
N5 0.00006 -0.00262 -0.01343
N6 0.00020 -0.34431 -0.01911
N7 -0.00003 0.00103 0.01384
N8 0.00013 -0.00040 0.00238
N9 0.00065 0.00127 -0.00100
N10 0.00034 -0.00011 0.00383
N11 -0.00438 0.00342 -0.00281
N12 0.00015 0.00138 0.00044
N13 0.00009 0.00776 0.00924
N14 0.00003 0.07893 -0.00272
N15 0.00011 0.01129 -0.01047
N16 -0.00031 -0.00095 -0.00039
Al1 0.00021 -0.00159 0.00175
Al2 -0.00023 0.00936 0.00186
Al3 0.00006 0.09298 -0.03527
Al4 -0.00005 0.03151 0.00959
Al5 -0.00004 -0.00011 -0.00549
Al6 -0.00066 0.00166 -0.00071
Al7 0.00003 -0.00788 0.00233
Al8 -0.00015 0.13568 0.05026
S1 0.00028 0.00024 -0.00220
S2 0.00003 0.00053 0.00958
K1 -0.00005 0.00007 -0.00088
K2 0.00010 0.00056 0.00018
K3 0.00012 -0.00016 -0.00396
K4 0.00000 0.00033 0.00066
Ti1 -0.00100 0.00037 -0.00132
Ti2 0.00211 -0.00306 0.00053
Ti3 -0.00127 -0.00084 -0.00300
Ti4 0.00254 -0.00191 -0.00353
Ti5 -0.00017 -0.01391 0.00006
Ti6 -0.00017 0.00023 -0.00156

N6 moved by 0.00002 -0.01500 -0.00001
N1 0.00035 -0.00102 0.00042
N2 0.00263 0.00016 0.00272
N3 -0.00157 0.00100 0.00009
N4 -0.00018 0.00160 0.00006
N5 0.00011 0.00252 0.00830
N6 -0.00039 0.33084 0.00633
N7 0.00003 -0.00530 -0.01188
N8 0.00013 -0.00040 0.00239
N9 0.00064 0.00129 -0.00100
N10 0.00033 -0.00013 0.00384
N11 -0.00438 0.00385 -0.00341
N12 0.00015 -0.00119 -0.00307
N13 0.00011 -0.00788 -0.01441
N14 -0.00022 -0.07861 -0.00461
N15 0.00013 -0.00917 0.01350
N16 -0.00031 -0.00094 -0.00041
Al1 0.00021 0.00109 0.00009
Al2 -0.00023 -0.00941 0.00277
Al3 0.00017 -0.09264 0.04211
Al4 0.00003 -0.03119 -0.00338
Al5 -0.00004 -0.00008 -0.00548
Al6 -0.00066 -0.00113 0.00228
Al7 0.00004 0.00837 0.00254
Al8 0.00032 -0.12305 -0.03987
S1 0.00028 0.00031 -0.00221
S2 0.00003 0.00053 0.00957
K1 -0.00005 0.00007 -0.00088
K2 0.00010 -0.00038 -0.00003
K3 0.00012 -0.00016 -0.00396
K4 0.00000 0.00037 0.00070
Ti1 -0.00099 0.00036 -0.00134
Ti2 0.00212 -0.00315 0.00080
Ti3 -0.00125 -0.00084 -0.00302
Ti4 0.00254 -0.00186 -0.00331
Ti5 -0.00017 0.01585 0.00529
Ti6 -0.00017 0.00022 -0.00154

N6 moved by -0.00078 -0.00032 0.01498
N1 0.00060 -0.00133 0.00023
N2 0.00288 -0.00014 0.00417
N3 -0.00143 0.00118 0.01268
N4 -0.00020 0.00253 0.01417
N5 -0.00045 -0.01716 0.02593
N6 0.01505 -0.00493 -0.34790
N7 -0.00076 0.02378 0.02119
N8 0.00013 0.00022 0.00338
N9 0.00087 0.00085 -0.00127
N10 0.00057 -0.00079 0.00532
N11 -0.00419 0.00369 0.00944
N12 0.00016 -0.00220 0.01421
N13 0.00028 0.01720 0.00531
N14 -0.00126 -0.00390 -0.05021
N15 0.00035 -0.01269 0.01050
N16 -0.00031 -0.00164 0.00080
Al1 0.00019 -0.00027 -0.01753
Al2 -0.00024 -0.01071 -0.02034
Al3 -0.01067 -0.02824 0.11055
Al4 -0.00118 0.00664 0.14164
Al5 -0.00004 -0.00026 -0.00679
Al6 -0.00068 0.00030 -0.01541
Al7 -0.00004 0.01109 -0.00226
Al8 -0.00101 0.03133 0.07154
S1 0.00028 0.00023 0.00290
S2 0.00003 0.00055 0.01076
K1 -0.00005 0.00004 -0.00106
K2 0.00011 0.00051 -0.00777
K3 0.00012 -0.00016 -0.00402
K4 0.00000 0.00035 -0.00094
Ti1 -0.00123 0.00066 -0.00107
Ti2 0.00180 -0.00254 -0.00607
Ti3 -0.00156 -0.00043 -0.00241
Ti4 0.00221 -0.00156 -0.00999
Ti5 -0.00015 -0.01280 0.03356
Ti6 -0.00017 0.00053 -0.00326

N6 moved by 0.00078 0.00032 -0.01498
N1 0.00014 -0.00075 0.00055
N2 0.00242 0.00039 0.00149
N3 -0.00169 0.00123 -0.01093
N4 -0.00015 -0.00222 -0.01491
N5 0.00058 0.01676 -0.02898
N6 -0.01436 0.00555 0.36130
N7 0.00078 -0.02747 -0.02039
N8 0.00013 -0.00116 0.00117
N9 0.00046 0.00166 -0.00080
N10 0.00012 0.00047 0.00248
N11 -0.00456 0.00360 -0.01443
N12 0.00013 0.00237 -0.01530
N13 -0.00007 -0.01715 -0.00879
N14 0.00108 0.00407 0.04539
N15 -0.00013 0.01462 -0.00808
N16 -0.00031 -0.00009 -0.00188
Al1 0.00023 -0.00024 0.01762
Al2 -0.00022 0.01058 0.02329
Al3 0.01010 0.02769 -0.10814
Al4 0.00105 -0.00693 -0.15206
Al5 -0.00004 0.00012 -0.00387
Al6 -0.00064 0.00023 0.01527
Al7 0.00010 -0.01053 0.00558
Al8 0.00123 -0.03106 -0.06867
S1 0.00028 0.00032 -0.00840
S2 0.00003 0.00051 0.00811
K1 -0.00005 0.00011 -0.00065
K2 0.00009 -0.00033 0.00967
K3 0.00012 -0.00015 -0.00388
K4 0.00000 0.00035 0.00263
Ti1 -0.00078 0.00011 -0.00153
Ti2 0.00241 -0.00362 0.00673
Ti3 -0.00099 -0.00120 -0.00352
Ti4 0.00284 -0.00217 0.00251
Ti5 -0.00019 0.01439 -0.02914
Ti6 -0.00017 -0.00014 0.00055

N7 moved by 0.01500 0.00000 0.00000
N1 0.00036 -0.00102 0.00041
N2 0.00263 0.00014 0.00277
N3 -0.00157 0.00120 0.00025
N4 -0.00016 0.00015 -0.00114
N5 0.00056 -0.00012 -0.00255
N6 0.01382 0.00015 -0.00203
N7 -0.28199 -0.00897 -0.00317
N8 0.00013 -0.00040 0.00238
N9 0.00065 0.00128 -0.00100
N10 0.00033 -0.00012 0.00383
N11 -0.00438 0.00364 -0.00311
N12 0.00012 0.00009 -0.00132
N13 -0.00023 -0.00005 -0.00267
N14 -0.00151 0.00018 -0.00371
N15 -0.00368 0.00109 0.00173
N16 -0.00032 -0.00094 -0.00040
Al1 0.00021 -0.00025 0.00092
Al2 -0.00018 -0.00007 0.00231
Al3 0.00121 0.00035 0.00252
Al4 0.23095 0.00589 0.00667
Al5 -0.00007 -0.00009 -0.00548
Al6 -0.00066 0.00026 0.00079
Al7 0.00011 0.00028 0.00248
Al8 0.00119 -0.00042 0.00246
S1 0.00018 0.00027 -0.00221
S2 0.00003 0.00053 0.00957
K1 -0.00005 0.00007 -0.00088
K2 -0.00059 0.00000 0.00019
K3 0.00012 -0.00016 -0.00396
K4 0.00002 0.00035 0.00068
Ti1 -0.00099 0.00037 -0.00133
Ti2 0.00211 -0.00310 0.00067
Ti3 -0.00126 -0.00084 -0.00301
Ti4 0.00254 -0.00189 -0.00341
Ti5 0.04053 0.00185 0.00230
Ti6 -0.00017 0.00023 -0.00155

N7 moved by -0.01500 0.00000 0.00000
N1 0.00035 -0.00102 0.00041
N2 0.00263 0.00014 0.00278
N3 -0.00156 0.00120 0.00025
N4 -0.00019 0.00015 -0.00114
N5 -0.00039 -0.00014 -0.00253
N6 -0.01400 0.00019 -0.00194
N7 0.28198 -0.00955 -0.00276
N8 0.00012 -0.00040 0.00238
N9 0.00065 0.00128 -0.00100
N10 0.00033 -0.00012 0.00383
N11 -0.00437 0.00364 -0.00311
N12 0.00018 0.00008 -0.00131
N13 0.00043 -0.00004 -0.00266
N14 0.00133 0.00011 -0.00382
N15 0.00391 0.00073 0.00183
N16 -0.00030 -0.00094 -0.00040
Al1 0.00021 -0.00025 0.00091
Al2 -0.00027 -0.00007 0.00230
Al3 -0.00100 0.00042 0.00246
Al4 -0.23096 0.00574 0.00656
Al5 -0.00001 -0.00009 -0.00548
Al6 -0.00066 0.00026 0.00079
Al7 -0.00004 0.00029 0.00248
Al8 -0.00100 -0.00047 0.00247
S1 0.00038 0.00027 -0.00223
S2 0.00003 0.00053 0.00957
K1 -0.00005 0.00007 -0.00088
K2 0.00079 0.00002 0.00018
K3 0.00012 -0.00016 -0.00396
K4 -0.00001 0.00035 0.00069
Ti1 -0.00099 0.00037 -0.00133
Ti2 0.00211 -0.00310 0.00066
Ti3 -0.00126 -0.00084 -0.00301
Ti4 0.00254 -0.00189 -0.00342
Ti5 -0.04087 0.00295 0.00198
Ti6 -0.00017 0.00023 -0.00154

N7 moved by -0.00002 0.01500 0.00001
N1 0.00040 -0.00107 0.00030
N2 0.00267 0.00009 0.00290
N3 -0.00155 0.00121 0.00179
N4 -0.00018 0.00055 0.00072
N5 0.00009 -0.00415 0.00147
N6 -0.00012 0.00301 0.02408
N7 0.00061 -0.39365 0.02640
N8 0.00013 -0.00088 0.00166
N9 0.00068 0.00122 -0.00114
N10 0.00037 -0.00022 0.00396
N11 -0.00436 0.00363 -0.00153
N12 0.00015 -0.00033 0.00071
N13 0.00010 0.00292 -0.00199
N14 -0.00008 -0.00424 -0.03108
N15 0.00021 0.09475 0.01828
N16 -0.00031 -0.00036 -0.00137
Al1 0.00021 -0.00034 -0.00142
Al2 -0.00023 -0.00175 -0.00226
Al3 0.00009 0.02138 -0.00686
Al4 -0.00018 0.06282 0.03419
Al5 -0.00004 0.00004 -0.00442
Al6 -0.00066 0.00034 -0.00120
Al7 0.00003 0.00199 0.00262
Al8 0.00009 -0.01738 0.00328
S1 0.00028 0.00025 -0.00667
S2 0.00003 0.00052 0.00865
K1 -0.00005 0.00010 -0.00073
K2 0.00009 0.00293 0.00048
K3 0.00012 -0.00016 -0.00386
K4 0.00000 0.00038 0.00151
Ti1 -0.00103 0.00041 -0.00122
Ti2 0.00208 -0.00302 -0.00016
Ti3 -0.00131 -0.00077 -0.00285
Ti4 0.00250 -0.00185 -0.00422
Ti5 -0.00066 0.23156 -0.05972
Ti6 -0.00017 -0.00003 -0.00029

N7 moved by 0.00002 -0.01500 -0.00001
N1 0.00035 -0.00101 0.00047
N2 0.00263 0.00015 0.00279
N3 -0.00155 0.00119 0.00021
N4 -0.00018 -0.00026 -0.00117
N5 0.00008 0.00404 -0.00474
N6 -0.00006 -0.00330 -0.02739
N7 -0.00062 0.40929 -0.03257
N8 0.00013 -0.00006 0.00288
N9 0.00064 0.00128 -0.00094
N10 0.00033 -0.00012 0.00386
N11 -0.00437 0.00364 -0.00322
N12 0.00015 0.00052 -0.00152
N13 0.00010 -0.00320 -0.00137
N14 -0.00010 0.00476 0.02683
N15 0.00001 -0.09326 -0.01673
N16 -0.00031 -0.00136 0.00028
Al1 0.00021 -0.00017 0.00120
Al2 -0.00023 0.00170 0.00507
Al3 0.00012 -0.02148 0.01046
Al4 0.00014 -0.06154 -0.02814
Al5 -0.00004 -0.00019 -0.00623
Al6 -0.00066 0.00019 0.00072
Al7 0.00004 -0.00151 0.00032
Al8 0.00010 0.01735 -0.00026
S1 0.00028 0.00029 0.00105
S2 0.00003 0.00054 0.01020
K1 -0.00005 0.00005 -0.00099
K2 0.00011 -0.00251 0.00134
K3 0.00012 -0.00016 -0.00403
K4 0.00000 0.00032 0.00019
Ti1 -0.00098 0.00036 -0.00138
Ti2 0.00211 -0.00313 0.00070
Ti3 -0.00124 -0.00085 -0.00307
Ti4 0.00253 -0.00186 -0.00338
Ti5 0.00036 -0.25021 0.07094
Ti6 -0.00017 0.00042 -0.00241

N7 moved by -0.00078 -0.00032 0.01498
N1 0.00047 -0.00116 0.00041
N2 0.00275 0.00001 0.00353
N3 -0.00149 0.00121 0.00651
N4 -0.00018 0.00037 0.00645
N5 0.00006 -0.00221 0.00630
N6 -0.00085 0.01296 0.01888
N7 0.01487 0.03539 -0.14977
N8 0.00013 0.00040 0.00367
N9 0.00075 0.00107 -0.00103
N10 0.00045 -0.00045 0.00462
N11 -0.00428 0.00364 0.00307
N12 0.00015 -0.00012 0.00642
N13 0.00012 0.00233 0.00474
N14 0.00002 -0.01259 -0.00503
N15 0.00037 -0.00749 -0.02620
N16 -0.00031 -0.00187 0.00121
Al1 0.00020 -0.00032 -0.00780
Al2 -0.00023 -0.00072 -0.00720
Al3 0.00004 0.01021 -0.01356
Al4 -0.01241 0.04599 0.09750
Al5 -0.00004 -0.00036 -0.00723
Al6 -0.00067 0.00034 -0.00773
Al7 0.00003 0.00103 -0.00430
Al8 0.00004 -0.01212 0.00132
S1 0.00029 0.00015 0.00461
S2 0.00003 0.00056 0.01116
K1 -0.00005 0.00003 -0.00114
K2 0.00015 -0.00626 0.00601
K3 0.00012 -0.00016 -0.00410
K4 0.00000 0.00025 -0.00141
Ti1 -0.00110 0.00051 -0.00128
Ti2 0.00195 -0.00287 -0.00270
Ti3 -0.00139 -0.00065 -0.00280
Ti4 0.00236 -0.00169 -0.00671
Ti5 -0.00216 -0.06614 0.06734
Ti6 -0.00017 0.00065 -0.00379

N7 moved by 0.00078 0.00032 -0.01498
N1 0.00026 -0.00089 0.00040
N2 0.00253 0.00026 0.00207
N3 -0.00164 0.00119 -0.00550
N4 -0.00017 -0.00007 -0.00810
N5 0.00010 0.00197 -0.01073
N6 0.00062 -0.01256 -0.02215
N7 -0.01409 -0.04051 0.15353
N8 0.00013 -0.00127 0.00098
N9 0.00056 0.00147 -0.00100
N10 0.00023 0.00018 0.00310
N11 -0.00447 0.00364 -0.00879
N12 0.00015 0.00029 -0.00843
N13 0.00009 -0.00245 -0.00940
N14 -0.00019 0.01256 -0.00132
N15 -0.00011 0.00917 0.02925
N16 -0.00031 0.00007 -0.00215
Al1 0.00022 -0.00019 0.00892
Al2 -0.00022 0.00059 0.01116
Al3 0.00017 -0.00961 0.01780
Al4 0.01160 -0.04526 -0.09350
Al5 -0.00004 0.00020 -0.00358
Al6 -0.00065 0.00018 0.00861
Al7 0.00004 -0.00047 0.00858
Al8 0.00015 0.01133 0.00304
S1 0.00028 0.00039 -0.00950
S2 0.00003 0.00051 0.00784
K1 -0.00005 0.00012 -0.00060
K2 0.00005 0.00705 -0.00600
K3 0.00012 -0.00016 -0.00381
K4 0.00001 0.00046 0.00293
Ti1 -0.00090 0.00024 -0.00136
Ti2 0.00227 -0.00332 0.00376
Ti3 -0.00114 -0.00101 -0.00319
Ti4 0.00270 -0.00207 -0.00039
Ti5 0.00185 0.06812 -0.06337
Ti6 -0.00016 -0.00022 0.00089

N8 moved by 0.01500 0.00000 0.00000
N1 0.00037 -0.00102 0.00040
N2 0.00264 0.00014 0.00277
N3 -0.00157 0.00120 0.00024
N4 -0.00018 0.00015 -0.00115
N5 0.00008 -0.00012 -0.00255
N6 -0.00009 0.00007 -0.00214
N7 0.00000 -0.00232 0.00095
N8 -0.21656 0.00438 0.00595
N9 0.00063 0.00127 -0.00102
N10 0.00033 -0.00012 0.00383
N11 -0.00438 0.00364 -0.00312
N12 0.00015 0.00008 -0.00132
N13 0.00010 -0.00006 -0.00268
N14 -0.00009 0.00017 -0.00364
N15 0.00011 0.00106 0.00163
N16 0.00475 -0.00184 0.00015
Al1 0.00021 -0.00025 0.00092
Al2 -0.00023 -0.00007 0.00232
Al3 0.00010 0.00033 0.00250
Al4 -0.00001 0.00011 0.00260
Al5 0.01651 -0.00009 -0.00548
Al6 -0.00066 0.00026 0.00080
Al7 0.00003 0.00029 0.00248
Al8 0.00010 -0.00042 0.00247
S1 -0.00258 0.00014 -0.00231
S2 -0.00450 0.00066 0.00929
K1 0.00128 0.00013 -0.00094
K2 -0.00013 0.00009 0.00008
K3 -0.00044 -0.00015 -0.00397
K4 0.00165 0.00027 0.00082
Ti1 -0.00100 0.00037 -0.00132
Ti2 0.00212 -0.00310 0.00067
Ti3 -0.00128 -0.00084 -0.00301
Ti4 0.00255 -0.00189 -0.00341
Ti5 -0.00017 0.00103 0.00249
Ti6 0.20015 -0.00363 -0.00534

N8 moved by -0.01500 0.00000 0.00000
N1 0.00034 -0.00102 0.00040
N2 0.00263 0.00014 0.00277
N3 -0.00156 0.00120 0.00024
N4 -0.00018 0.00015 -0.00115
N5 0.00008 -0.00012 -0.00255
N6 -0.00009 0.00007 -0.00214
N7 -0.00001 -0.00232 0.00095
N8 0.21684 0.00473 0.00614
N9 0.00067 0.00128 -0.00102
N10 0.00033 -0.00012 0.00382
N11 -0.00437 0.00364 -0.00312
N12 0.00015 0.00009 -0.00133
N13 0.00010 -0.00006 -0.00268
N14 -0.00009 0.00017 -0.00364
N15 0.00012 0.00106 0.00163
N16 -0.00537 -0.00205 0.00014
Al1 0.00021 -0.00025 0.00092
Al2 -0.00023 -0.00007 0.00232
Al3 0.00010 0.00033 0.00250
Al4 -0.00001 0.00011 0.00260
Al5 -0.01659 0.00028 -0.00543
Al6 -0.00066 0.00026 0.00080
Al7 0.00003 0.00029 0.00248
Al8 0.00010 -0.00042 0.00247
S1 0.00315 0.00015 -0.00229
S2 0.00457 0.00070 0.00923
K1 -0.00139 0.00013 -0.00093
K2 0.00033 0.00009 0.00009
K3 0.00069 -0.00016 -0.00396
K4 -0.00164 0.00028 0.00081
Ti1 -0.00099 0.00036 -0.00132
Ti2 0.00210 -0.00310 0.00067
Ti3 -0.00124 -0.00084 -0.00300
Ti4 0.00253 -0.00188 -0.00341
Ti5 -0.00017 0.00103 0.00249
Ti6 -0.20051 -0.00420 -0.00554

N8 moved by -0.00002 0.01500 0.00001
N1 0.00037 -0.00100 0.00033
N2 0.00265 0.00012 0.00284
N3 -0.00155 0.00120 0.00086
N4 -0.00018 0.00015 -0.00039
N5 0.00008 -0.00011 -0.00177
N6 -0.00009 0.00007 -0.00143
N7 0.00000 -0.00273 0.00180
N8 0.00020 -0.33131 -0.12163
N9 0.00066 0.00121 -0.00097
N10 0.00034 -0.00015 0.00388
N11 -0.00437 0.00364 -0.00250
N12 0.00015 0.00009 -0.00057
N13 0.00010 -0.00007 -0.00189
N14 -0.00009 0.00018 -0.00281
N15 0.00012 0.00130 0.00254
N16 -0.00014 0.08970 -0.00134
Al1 0.00021 -0.00025 0.00007
Al2 -0.00023 -0.00006 0.00153
Al3 0.00011 0.00027 0.00173
Al4 -0.00001 0.00017 0.00200
Al5 -0.00027 0.11270 0.02499
Al6 -0.00066 0.00026 -0.00005
Al7 0.00003 0.00028 0.00168
Al8 0.00010 -0.00036 0.00170
S1 0.00028 0.00751 0.01157
S2 0.00004 -0.00433 0.02679
K1 -0.00005 -0.00186 0.00405
K2 0.00010 0.00010 0.00019
K3 0.00012 -0.00026 -0.00381
K4 0.00000 0.00438 -0.00121
Ti1 -0.00100 0.00043 -0.00129
Ti2 0.00209 -0.00307 0.00034
Ti3 -0.00127 -0.00086 -0.00295
Ti4 0.00252 -0.00187 -0.00373
Ti5 -0.00017 0.00112 0.00156
Ti6 -0.00018 0.12333 0.05789

N8 moved by 0.00002 -0.01500 -0.00001
N1 0.00034 -0.00103 0.00053
N2 0.00262 0.00016 0.00274
N3 -0.00157 0.00120 -0.00034
N4 -0.00018 0.00015 -0.00186
N5 0.00008 -0.00012 -0.00328
N6 -0.00009 0.00008 -0.00280
N7 0.00000 -0.00191 0.00014
N8 0.00007 0.31825 0.12420
N9 0.00064 0.00134 -0.00100
N10 0.00032 -0.00009 0.00381
N11 -0.00439 0.00364 -0.00369
N12 0.00015 0.00008 -0.00203
N13 0.00010 -0.00005 -0.00342
N14 -0.00009 0.00016 -0.00441
N15 0.00012 0.00082 0.00075
N16 -0.00048 -0.09094 0.00025
Al1 0.00021 -0.00025 0.00172
Al2 -0.00023 -0.00008 0.00306
Al3 0.00010 0.00038 0.00321
Al4 -0.00001 0.00005 0.00318
Al5 0.00017 -0.10065 -0.03102
Al6 -0.00066 0.00026 0.00160
Al7 0.00003 0.00029 0.00323
Al8 0.00010 -0.00046 0.00319
S1 0.00029 -0.00695 -0.01594
S2 0.00002 0.00541 -0.00770
K1 -0.00005 0.00211 -0.00583
K2 0.00010 0.00007 -0.00004
K3 0.00012 -0.00006 -0.00419
K4 0.00001 -0.00365 0.00263
Ti1 -0.00098 0.00030 -0.00139
Ti2 0.00213 -0.00313 0.00097
Ti3 -0.00124 -0.00082 -0.00311
Ti4 0.00256 -0.00191 -0.00312
Ti5 -0.00017 0.00093 0.00338
Ti6 -0.00014 -0.12365 -0.06343

N8 moved by -0.00078 -0.00032 0.01498
N1 0.00027 -0.00076 0.00205
N2 0.00260 0.00026 0.00402
N3 -0.00152 0.00116 0.00122
N4 -0.00018 0.00015 0.00007
N5 0.00008 -0.00011 -0.00130
N6 -0.00009 0.00007 -0.00100
N7 0.00000 -0.00291 0.00229
N8 0.01095 -0.11568 -0.14588
N9 0.00058 0.00127 0.00094
N10 0.00029 0.00007 0.00504
N11 -0.00433 0.00360 -0.00217
N12 0.00015 0.00009 -0.00011
N13 0.00010 -0.00007 -0.00142
N14 -0.00009 0.00019 -0.00233
N15 0.00012 0.00136 0.00300
N16 -0.00063 0.01616 -0.03166
Al1 0.00022 -0.00026 -0.00042
Al2 -0.00023 -0.00006 0.00106
Al3 0.00011 0.00025 0.00127
Al4 -0.00001 0.00017 0.00169
Al5 -0.00094 0.01948 0.03424
Al6 -0.00065 0.00026 -0.00055
Al7 0.00003 0.00028 0.00121
Al8 0.00010 -0.00034 0.00126
S1 0.00041 0.01296 0.01044
S2 0.00029 0.00823 0.02578
K1 -0.00012 0.00251 -0.00247
K2 0.00011 0.00024 -0.00083
K3 0.00016 0.00007 -0.00616
K4 -0.00008 0.00346 0.00357
Ti1 -0.00091 0.00030 -0.00277
Ti2 0.00208 -0.00316 -0.00030
Ti3 -0.00114 -0.00113 -0.00465
Ti4 0.00252 -0.00195 -0.00440
Ti5 -0.00017 0.00123 0.00100
Ti6 -0.01006 0.05254 0.10830

N8 moved by 0.00078 0.00032 -0.01498
N1 0.00044 -0.00128 -0.00118
N2 0.00267 0.00002 0.00157
N3 -0.00160 0.00124 -0.00065
N4 -0.00018 0.00015 -0.00226
N5 0.00008 -0.00012 -0.00369
N6 -0.00009 0.00008 -0.00318
N7 0.00000 -0.00171 -0.00034
N8 -0.01142 0.11560 0.14949
N9 0.00072 0.00128 -0.00289
N10 0.00037 -0.00031 0.00266
N11 -0.00443 0.00368 -0.00399
N12 0.00015 0.00008 -0.00244
N13 0.00010 -0.00005 -0.00382
N14 -0.00009 0.00015 -0.00481
N15 0.00012 0.00075 0.00032
N16 -0.00003 -0.01802 0.03066
Al1 0.00021 -0.00024 0.00215
Al2 -0.00023 -0.00009 0.00348
Al3 0.00010 0.00040 0.00361
Al4 -0.00001 0.00004 0.00345
Al5 0.00089 -0.01909 -0.04518
Al6 -0.00066 0.00027 0.00203
Al7 0.00003 0.00029 0.00364
Al8 0.00010 -0.00047 0.00358
S1 0.00016 -0.01228 -0.01485
S2 -0.00022 -0.00732 -0.00676
K1 0.00002 -0.00226 0.00056
K2 0.00009 -0.00007 0.00095
K3 0.00009 -0.00039 -0.00185
K4 0.00007 -0.00287 -0.00161
Ti1 -0.00107 0.00043 0.00008
Ti2 0.00214 -0.00304 0.00158
Ti3 -0.00137 -0.00056 -0.00142
Ti4 0.00256 -0.00183 -0.00248
Ti5 -0.00017 0.00082 0.00391
Ti6 0.01047 -0.05336 -0.11032

N9 moved by 0.01500 0.00000 0.00000
N1 0.01608 -0.00102 -0.00005
N2 0.02986 0.00020 0.00379
N3 -0.00248 0.00171 0.00040
N4 -0.00016 0.00014 -0.00092
N5 0.00010 -0.00012 -0.00233
N6 -0.00009 0.00008 -0.00195
N7 0.00000 -0.00230 0.00104
N8 0.00011 -0.00039 0.00231
N9 -0.15071 -0.00161 0.00233
N10 0.02138 0.00026 0.00421
N11 -0.00362 0.00365 -0.00310
N12 0.00017 0.00008 -0.00104
N13 0.00012 -0.00006 -0.00245
N14 -0.00009 0.00016 -0.00338
N15 0.00011 0.00107 0.00173
N16 -0.00031 -0.00092 -0.00047
Al1 0.00001 -0.00025 0.00066
Al2 -0.00022 -0.00007 0.00209
Al3 0.00011 0.00030 0.00228
Al4 -0.00001 0.00010 0.00246
Al5 -0.00004 -0.00010 -0.00537
Al6 -0.00073 0.00026 0.00049
Al7 0.00004 0.00028 0.00224
Al8 0.00010 -0.00039 0.00225
S1 0.00028 0.00027 -0.00220
S2 0.00030 0.00055 0.00922
K1 -0.00005 0.00007 -0.00073
K2 0.00010 0.00009 -0.00003
K3 0.01049 -0.00025 -0.00314
K4 0.00000 0.00035 0.00069
Ti1 0.04744 0.00366 -0.00466
Ti2 0.00161 -0.00340 0.00015
Ti3 0.02691 -0.00113 -0.00360
Ti4 0.00345 -0.00255 -0.00375
Ti5 -0.00017 0.00102 0.00235
Ti6 -0.00012 0.00019 -0.00156

N9 moved by -0.01500 0.00000 0.00000
N1 -0.01523 0.00047 0.00131
N2 -0.02451 0.00064 0.00140
N3 -0.00090 0.00069 0.00008
N4 -0.00020 0.00016 -0.00144
N5 0.00007 -0.00012 -0.00281
N6 -0.00010 0.00007 -0.00236
N7 0.00000 -0.00235 0.00086
N8 0.00015 -0.00041 0.00246
N9 0.15213 -0.00093 0.00128
N10 -0.02067 -0.00063 0.00277
N11 -0.00536 0.00360 -0.00325
N12 0.00013 0.00009 -0.00165
N13 0.00009 -0.00006 -0.00296
N14 -0.00009 0.00018 -0.00394
N15 0.00012 0.00105 0.00153
N16 -0.00032 -0.00096 -0.00032
Al1 0.00039 -0.00026 0.00123
Al2 -0.00023 -0.00008 0.00259
Al3 0.00010 0.00037 0.00275
Al4 -0.00001 0.00012 0.00278
Al5 -0.00004 -0.00009 -0.00561
Al6 -0.00062 0.00027 0.00115
Al7 0.00003 0.00029 0.00277
Al8 0.00009 -0.00045 0.00273
S1 0.00028 0.00027 -0.00222
S2 -0.00024 0.00053 0.00995
K1 -0.00006 0.00008 -0.00105
K2 0.00010 0.00009 0.00022
K3 -0.01024 -0.00035 -0.00431
K4 0.00000 0.00035 0.00067
Ti1 -0.04957 0.00189 -0.00391
Ti2 0.00282 -0.00279 0.00154
Ti3 -0.02958 -0.00213 -0.00267
Ti4 0.00187 -0.00100 -0.00271
Ti5 -0.00017 0.00105 0.00265
Ti6 -0.00022 0.00027 -0.00154

N9 moved by -0.00002 0.01500 0.00001
N1 -0.00084 0.08667 0.00063
N2 0.00237 0.04504 -0.01420
N3 -0.00175 0.00119 0.00065
N4 -0.00018 0.00016 -0.00144
N5 0.00008 -0.00009 -0.00301
N6 -0.00009 0.00006 -0.00255
N7 0.00000 -0.00236 0.00075
N8 0.00013 -0.00046 0.00238
N9 0.00049 -0.21348 0.01528
N10 0.00003 -0.00078 0.02070
N11 -0.00454 0.00857 -0.00479
N12 0.00016 0.00012 -0.00210
N13 0.00010 -0.00007 -0.00321
N14 -0.00009 0.00019 -0.00419
N15 0.00012 0.00103 0.00143
N16 -0.00031 -0.00088 -0.00034
Al1 0.00019 -0.00050 0.00118
Al2 -0.00023 -0.00007 0.00275
Al3 0.00010 0.00040 0.00296
Al4 -0.00001 0.00013 0.00293
Al5 -0.00004 -0.00006 -0.00553
Al6 -0.00064 0.00089 0.00165
Al7 0.00004 0.00029 0.00307
Al8 0.00010 -0.00048 0.00295
S1 0.00028 0.00027 -0.00234
S2 0.00004 0.00040 0.00921
K1 -0.00005 -0.00002 -0.00134
K2 0.00010 0.00009 0.00034
K3 0.00020 0.00730 -0.00739
K4 0.00000 0.00035 0.00072
Ti1 -0.00075 0.04309 -0.02540
Ti2 0.00181 -0.01011 0.00372
Ti3 0.00027 0.02855 0.00652
Ti4 0.00326 0.00328 -0.00321
Ti5 -0.00017 0.00105 0.00280
Ti6 -0.00017 0.00015 -0.00156

N9 moved by 0.00002 -0.01500 -0.00001
N1 0.00158 -0.08963 0.00035
N2 0.00289 -0.04569 0.01923
N3 -0.00143 0.00141 -0.00021
N4 -0.00017 0.00014 -0.00087
N5 0.00008 -0.00014 -0.00210
N6 -0.00009 0.00008 -0.00174
N7 0.00000 -0.00229 0.00115
N8 0.00013 -0.00034 0.00239
N9 0.00083 0.22212 -0.01084
N10 0.00065 0.00070 -0.01308
N11 -0.00429 -0.00114 -0.00149
N12 0.00014 0.00004 -0.00056
N13 0.00010 -0.00005 -0.00217
N14 -0.00009 0.00015 -0.00310
N15 0.00012 0.00108 0.00184
N16 -0.00031 -0.00100 -0.00045
Al1 0.00023 0.00002 0.00069
Al2 -0.00023 -0.00007 0.00191
Al3 0.00010 0.00026 0.00205
Al4 -0.00001 0.00009 0.00229
Al5 -0.00004 -0.00012 -0.00545
Al6 -0.00068 -0.00034 -0.00004
Al7 0.00003 0.00028 0.00191
Al8 0.00010 -0.00035 0.00201
S1 0.00028 0.00027 -0.00207
S2 0.00003 0.00067 0.00993
K1 -0.00005 0.00017 -0.00044
K2 0.00010 0.00009 -0.00016
K3 0.00004 -0.00763 -0.00049
K4 0.00000 0.00036 0.00064
Ti1 -0.00126 -0.04015 0.02027
Ti2 0.00249 0.00370 -0.00220
Ti3 -0.00280 -0.03696 -0.01640
Ti4 0.00186 -0.00714 -0.00347
Ti5 -0.00017 0.00101 0.00218
Ti6 -0.00017 0.00031 -0.00154

N9 moved by -0.00078 -0.00032 0.01498
N1 -0.00132 -0.00391 -0.02627
N2 0.00127 -0.01393 0.02033
N3 -0.00233 0.00222 0.00018
N4 -0.00019 0.00022 -0.00172
N5 0.00008 -0.00016 -0.00286
N6 -0.00009 0.00007 -0.00238
N7 0.00000 -0.00242 0.00093
N8 0.00013 -0.00041 0.00428
N9 0.00879 0.01916 -0.21027
N10 -0.00155 0.01527 0.02947
N11 -0.00421 0.00228 -0.00388
N12 0.00016 0.00000 -0.00125
N13 0.00010 -0.00001 -0.00297
N14 -0.00009 0.00018 -0.00399
N15 0.00012 0.00108 0.00160
N16 -0.00031 -0.00168 0.00169
Al1 0.00020 -0.00024 0.00163
Al2 -0.00023 -0.00008 0.00268
Al3 0.00010 0.00037 0.00279
Al4 -0.00001 0.00014 0.00279
Al5 -0.00004 -0.00006 -0.00860
Al6 -0.00067 0.00014 0.00094
Al7 0.00003 0.00029 0.00271
Al8 0.00010 -0.00046 0.00275
S1 0.00028 0.00025 -0.00079
S2 0.00002 0.00016 0.01894
K1 -0.00005 -0.00003 -0.00419
K2 0.00010 0.00009 0.00026
K3 -0.00055 -0.00721 0.00477
K4 0.00000 0.00034 0.00004
Ti1 -0.00311 -0.04379 0.11554
Ti2 0.00210 -0.00679 -0.00258
Ti3 -0.00188 0.03654 0.05758
Ti4 0.00340 0.00007 -0.00108
Ti5 -0.00017 0.00107 0.00260
Ti6 -0.00017 0.00114 -0.00171

N9 moved by 0.00078 0.00032 -0.01498
N1 0.00202 0.00191 0.02730
N2 0.00402 0.01451 -0.01487
N3 -0.00084 0.00018 0.00025
N4 -0.00017 0.00008 -0.00057
N5 0.00008 -0.00007 -0.00224
N6 -0.00009 0.00007 -0.00190
N7 0.00000 -0.00222 0.00098
N8 0.00013 -0.00044 0.00045
N9 -0.00805 -0.01655 0.20853
N10 0.00229 -0.01586 -0.02257
N11 -0.00460 0.00502 -0.00240
N12 0.00014 0.00017 -0.00140
N13 0.00010 -0.00011 -0.00238
N14 -0.00009 0.00016 -0.00329
N15 0.00012 0.00104 0.00167
N16 -0.00031 -0.00016 -0.00254
Al1 0.00023 -0.00026 0.00020
Al2 -0.00022 -0.00007 0.00196
Al3 0.00011 0.00029 0.00220
Al4 -0.00001 0.00008 0.00242
Al5 -0.00004 -0.00011 -0.00227
Al6 -0.00065 0.00038 0.00065
Al7 0.00003 0.00028 0.00225
Al8 0.00010 -0.00038 0.00220
S1 0.00028 0.00029 -0.00367
S2 0.00005 0.00091 0.00023
K1 -0.00005 0.00018 0.00236
K2 0.00010 0.00009 -0.00009
K3 0.00074 0.00638 -0.01182
K4 0.00000 0.00037 0.00134
Ti1 0.00175 0.04685 -0.11876
Ti2 0.00218 0.00079 0.00412
Ti3 -0.00068 -0.04017 -0.06402
Ti4 0.00170 -0.00400 -0.00544
Ti5 -0.00017 0.00098 0.00237
Ti6 -0.00016 -0.00069 -0.00126

N10 moved by 0.01500 0.00000 0.00000
N1 0.02834 -0.00161 0.00030
N2 0.02573 0.00069 0.00253
N3 0.03136 0.00197 0.00096
N4 -0.00030 0.00017 -0.00078
N5 0.00008 -0.00010 -0.00227
N6 -0.00009 0.00008 -0.00191
N7 0.00000 -0.00230 0.00107
N8 0.00013 -0.00039 0.00235
N9 0.02167 0.00109 -0.00174
N10 -0.09772 -0.00341 0.00960
N11 0.01520 0.00334 -0.00167
N12 0.00047 0.00012 -0.00114
N13 0.00011 -0.00007 -0.00240
N14 -0.00009 0.00016 -0.00332
N15 0.00012 0.00107 0.00176
N16 -0.00031 -0.00094 -0.00044
Al1 0.00073 -0.00010 0.00064
Al2 -0.00024 -0.00006 0.00202
Al3 0.00010 0.00029 0.00223
Al4 -0.00001 0.00010 0.00242
Al5 -0.00004 -0.00010 -0.00542
Al6 0.00060 0.00025 0.00051
Al7 0.00007 0.00029 0.00220
Al8 0.00010 -0.00038 0.00221
S1 0.00028 0.00027 -0.00216
S2 0.00004 0.00054 0.00934
K1 -0.00005 0.00007 -0.00077
K2 0.00010 0.00009 -0.00006
K3 0.00019 -0.00016 -0.00345
K4 0.00000 0.00035 0.00067
Ti1 0.01579 0.00174 -0.00093
Ti2 0.02797 -0.00596 -0.00255
Ti3 -0.03663 -0.00075 -0.00172
Ti4 -0.03335 0.00234 -0.00882
Ti5 -0.00017 0.00102 0.00231
Ti6 -0.00017 0.00021 -0.00157

N10 moved by -0.01500 0.00000 0.00000
N1 -0.02758 -0.00081 0.00048
N2 -0.02050 -0.00009 0.00300
N3 -0.03465 0.00084 -0.00034
N4 -0.00005 0.00014 -0.00149
N5 0.00009 -0.00013 -0.00281
N6 -0.00009 0.00007 -0.00236
N7 0.00000 -0.00234 0.00085
N8 0.00013 -0.00041 0.00242
N9 -0.02038 0.00166 -0.00006
N10 0.09833 0.00249 -0.00132
N11 -0.02403 0.00366 -0.00470
N12 -0.00018 0.00005 -0.00151
N13 0.00009 -0.00005 -0.00295
N14 -0.00009 0.00018 -0.00393
N15 0.00012 0.00105 0.00153
N16 -0.00031 -0.00095 -0.00035
Al1 -0.00031 -0.00039 0.00120
Al2 -0.00021 -0.00008 0.00260
Al3 0.00011 0.00036 0.00275
Al4 -0.00001 0.00012 0.00277
Al5 -0.00004 -0.00009 -0.00556
Al6 -0.00192 0.00027 0.00104
Al7 0.00000 0.00029 0.00274
Al8 0.00009 -0.00045 0.00272
S1 0.00028 0.00027 -0.00225
S2 0.00003 0.00053 0.00981
K1 -0.00005 0.00007 -0.00100
K2 0.00010 0.00009 0.00022
K3 0.00006 -0.00015 -0.00446
K4 0.00000 0.00035 0.00069
Ti1 -0.01779 -0.00013 -0.00106
Ti2 -0.02379 -0.00134 0.00312
Ti3 0.03403 -0.00188 -0.00281
Ti4 0.03888 -0.00458 -0.00014
Ti5 -0.00017 0.00104 0.00265
Ti6 -0.00017 0.00025 -0.00153

N10 moved by -0.00002 0.01500 0.00001
N1 0.00076 0.04512 -0.01463
N2 0.00338 0.07110 -0.00278
N3 -0.00354 0.05504 -0.02447
N4 -0.00016 0.00120 -0.00350
N5 0.00009 -0.00034 -0.00341
N6 -0.00009 0.00008 -0.00279
N7 0.00000 -0.00237 0.00063
N8 0.00013 -0.00043 0.00258
N9 0.00108 0.00030 0.01452
N10 -0.00249 -0.17311 -0.01518
N11 -0.00377 0.00365 0.01578
N12 0.00019 -0.00069 -0.00057
N13 0.00010 0.00017 -0.00343
N14 -0.00009 0.00018 -0.00456
N15 0.00012 0.00102 0.00129
N16 -0.00031 -0.00100 -0.00018
Al1 0.00024 0.00311 0.00548
Al2 -0.00022 0.00000 0.00367
Al3 0.00011 0.00039 0.00329
Al4 -0.00001 0.00015 0.00312
Al5 -0.00004 -0.00008 -0.00583
Al6 -0.00067 -0.00098 -0.00230
Al7 0.00004 0.00024 0.00278
Al8 0.00010 -0.00048 0.00321
S1 0.00028 0.00027 -0.00229
S2 0.00003 0.00050 0.01071
K1 -0.00005 0.00007 -0.00132
K2 0.00010 0.00009 0.00051
K3 0.00013 -0.00015 -0.00658
K4 0.00000 0.00035 0.00068
Ti1 -0.00178 -0.02376 -0.00962
Ti2 0.00269 -0.01704 0.00017
Ti3 -0.00114 0.01794 0.01273
Ti4 0.00515 0.01799 0.02074
Ti5 -0.00017 0.00106 0.00300
Ti6 -0.00017 0.00033 -0.00149

N10 moved by 0.00002 -0.01500 -0.00001
N1 0.00000 -0.04678 0.01565
N2 0.00191 -0.07076 0.00849
N3 0.00039 -0.05274 0.02464
N4 -0.00019 -0.00090 0.00117
N5 0.00008 0.00011 -0.00173
N6 -0.00009 0.00006 -0.00153
N7 0.00000 -0.00227 0.00126
N8 0.00013 -0.00037 0.00219
N9 0.00025 0.00179 -0.01670
N10 0.00319 0.17393 0.02430
N11 -0.00514 0.00435 -0.02181
N12 0.00011 0.00087 -0.00213
N13 0.00010 -0.00030 -0.00198
N14 -0.00009 0.00016 -0.00276
N15 0.00012 0.00110 0.00196
N16 -0.00031 -0.00088 -0.00061
Al1 0.00018 -0.00358 -0.00363
Al2 -0.00023 -0.00015 0.00101
Al3 0.00010 0.00027 0.00174
Al4 -0.00001 0.00007 0.00211
Al5 -0.00004 -0.00010 -0.00515
Al6 -0.00065 0.00154 0.00397
Al7 0.00003 0.00033 0.00223
Al8 0.00010 -0.00036 0.00178
S1 0.00028 0.00027 -0.00214
S2 0.00003 0.00057 0.00847
K1 -0.00005 0.00008 -0.00046
K2 0.00010 0.00008 -0.00032
K3 0.00011 -0.00016 -0.00142
K4 0.00000 0.00035 0.00069
Ti1 -0.00018 0.02621 0.00821
Ti2 0.00156 0.00739 -0.00143
Ti3 -0.00151 -0.02044 -0.01757
Ti4 0.00008 -0.02095 -0.02892
Ti5 -0.00017 0.00100 0.00200
Ti6 -0.00017 0.00013 -0.00160

N10 moved by -0.00078 -0.00032 0.01498
N1 -0.00050 -0.01890 0.01868
N2 0.00096 -0.00655 -0.04217
N3 -0.00248 -0.01580 0.01820
N4 -0.00020 0.00060 0.00183
N5 0.00008 0.00005 -0.00071
N6 -0.00009 0.00007 -0.00073
N7 0.00000 -0.00227 0.00171
N8 0.00013 -0.00037 0.00357
N9 0.00025 0.01831 0.02546
N10 0.01086 -0.01556 -0.24555
N11 -0.00556 0.02156 0.01890
N12 0.00010 -0.00020 -0.00075
N13 0.00009 -0.00023 -0.00113
N14 -0.00009 0.00015 -0.00176
N15 0.00012 0.00116 0.00243
N16 -0.00031 -0.00139 0.00094
Al1 0.00027 -0.00251 -0.00195
Al2 -0.00023 0.00012 0.00032
Al3 0.00010 0.00014 0.00083
Al4 -0.00001 0.00004 0.00149
Al5 -0.00004 -0.00007 -0.00740
Al6 -0.00061 0.00257 -0.00034
Al7 0.00003 0.00013 0.00110
Al8 0.00009 -0.00023 0.00092
S1 0.00028 0.00025 -0.00079
S2 0.00003 0.00042 0.01446
K1 -0.00005 0.00009 -0.00310
K2 0.00010 0.00008 -0.00078
K3 0.00012 -0.00021 -0.01292
K4 0.00000 0.00034 0.00014
Ti1 -0.00245 -0.02014 0.04611
Ti2 0.00052 -0.00896 0.06309
Ti3 -0.00108 0.02666 0.04317
Ti4 -0.00007 0.01881 0.05724
Ti5 -0.00017 0.00099 0.00136
Ti6 -0.00017 0.00076 -0.00189

N10 moved by 0.00078 0.00032 -0.01498
N1 0.00119 0.01657 -0.01742
N2 0.00432 0.00684 0.04763
N3 -0.00072 0.01875 -0.01827
N4 -0.00015 -0.00031 -0.00417
N5 0.00009 -0.00029 -0.00442
N6 -0.00009 0.00008 -0.00357
N7 0.00000 -0.00237 0.00018
N8 0.00013 -0.00045 0.00120
N9 0.00101 -0.01544 -0.02680
N10 -0.01038 0.01578 0.25289
N11 -0.00324 -0.01463 -0.02557
N12 0.00020 0.00037 -0.00194
N13 0.00011 0.00011 -0.00426
N14 -0.00009 0.00020 -0.00555
N15 0.00012 0.00095 0.00082
N16 -0.00031 -0.00048 -0.00174
Al1 0.00015 0.00203 0.00382
Al2 -0.00022 -0.00027 0.00435
Al3 0.00011 0.00052 0.00419
Al4 -0.00001 0.00018 0.00374
Al5 -0.00004 -0.00011 -0.00355
Al6 -0.00071 -0.00208 0.00200
Al7 0.00004 0.00045 0.00389
Al8 0.00010 -0.00061 0.00405
S1 0.00028 0.00029 -0.00366
S2 0.00003 0.00065 0.00472
K1 -0.00005 0.00005 0.00129
K2 0.00010 0.00010 0.00099
K3 0.00013 -0.00010 0.00483
K4 0.00000 0.00036 0.00123
Ti1 0.00043 0.02231 -0.04752
Ti2 0.00377 0.00069 -0.06289
Ti3 -0.00162 -0.02954 -0.04753
Ti4 0.00568 -0.02146 -0.06543
Ti5 -0.00017 0.00107 0.00364
Ti6 -0.00017 -0.00031 -0.00117

N11 moved by 0.01500 0.00000 0.00000
N1 -0.00107 -0.00077 -0.00003
N2 0.03516 -0.00171 0.00271
N3 0.02496 -0.00194 0.00019
N4 -0.00308 0.00069 -0.00093
N5 -0.00026 -0.00012 -0.00230
N6 -0.00012 0.00007 -0.00193
N7 -0.00001 -0.00232 0.00107
N8 0.00012 -0.00039 0.00244
N9 0.00174 0.00111 -0.00073
N10 0.02003 0.00087 0.00401
N11 -0.13151 0.01381 -0.01849
N12 0.00817 -0.00001 -0.00122
N13 0.00038 -0.00004 -0.00246
N14 -0.00008 0.00016 -0.00337
N15 0.00012 0.00107 0.00176
N16 -0.00031 -0.00097 -0.00033
Al1 0.00008 -0.00008 0.00213
Al2 -0.00058 0.00002 0.00212
Al3 0.00005 0.00030 0.00226
Al4 -0.00001 0.00010 0.00244
Al5 -0.00004 -0.00009 -0.00558
Al6 0.01325 0.00041 0.00039
Al7 0.00113 0.00024 0.00216
Al8 0.00013 -0.00038 0.00225
S1 0.00028 0.00027 -0.00208
S2 0.00003 0.00053 0.00978
K1 -0.00005 0.00007 -0.00096
K2 0.00010 0.00009 -0.00006
K3 0.00018 -0.00015 -0.00433
K4 0.00000 0.00035 0.00064
Ti1 -0.00111 0.00027 -0.00136
Ti2 0.01213 -0.01600 0.01501
Ti3 0.00276 -0.00058 -0.00298
Ti4 0.01777 0.00373 -0.00297
Ti5 -0.00017 0.00103 0.00232
Ti6 -0.00016 0.00025 -0.00159

N11 moved by -0.01500 0.00000 0.00000
N1 0.00235 -0.00122 0.00080
N2 -0.02992 0.00111 0.00301
N3 -0.02908 0.00338 -0.00018
N4 0.00273 -0.00019 -0.00124
N5 0.00044 -0.00010 -0.00273
N6 -0.00006 0.00008 -0.00229
N7 0.00000 -0.00233 0.00088
N8 0.00013 -0.00041 0.00234
N9 -0.00001 0.00136 -0.00121
N10 -0.01921 -0.00054 0.00425
N11 0.12092 -0.00273 0.00465
N12 -0.00789 0.00027 -0.00159
N13 -0.00017 -0.00007 -0.00282
N14 -0.00010 0.00018 -0.00382
N15 0.00011 0.00105 0.00156
N16 -0.00031 -0.00092 -0.00044
Al1 0.00025 -0.00034 0.00019
Al2 0.00013 -0.00014 0.00245
Al3 0.00016 0.00035 0.00266
Al4 -0.00001 0.00012 0.00272
Al5 -0.00004 -0.00009 -0.00542
Al6 -0.01469 0.00007 0.00207
Al7 -0.00106 0.00033 0.00268
Al8 0.00007 -0.00044 0.00263
S1 0.00028 0.00027 -0.00230
S2 0.00004 0.00054 0.00942
K1 -0.00005 0.00007 -0.00083
K2 0.00010 0.00009 0.00018
K3 0.00006 -0.00017 -0.00370
K4 0.00000 0.00035 0.00071
Ti1 -0.00143 0.00041 -0.00135
Ti2 -0.00545 0.00543 -0.00822
Ti3 -0.00603 -0.00103 -0.00302
Ti4 -0.01194 -0.00607 -0.00309
Ti5 -0.00017 0.00103 0.00260
Ti6 -0.00017 0.00021 -0.00152

N11 moved by -0.00002 0.01500 0.00001
N1 0.00086 -0.00126 0.00151
N2 0.00299 0.05224 -0.01126
N3 -0.00370 0.07276 0.00052
N4 -0.00012 0.00599 0.01124
N5 0.00008 0.00079 -0.00110
N6 -0.00009 -0.00014 -0.00208
N7 0.00000 -0.00233 0.00096
N8 0.00013 -0.00040 0.00235
N9 0.00072 0.00594 -0.00229
N10 0.00015 -0.00071 0.02207
N11 0.00380 -0.16482 0.00098
N12 0.00029 -0.00180 -0.01344
N13 0.00012 -0.00106 -0.00417
N14 -0.00009 0.00037 -0.00369
N15 0.00012 0.00104 0.00167
N16 -0.00031 -0.00093 -0.00044
Al1 0.00027 -0.01154 0.00382
Al2 -0.00023 0.00167 -0.00058
Al3 0.00010 0.00043 0.00205
Al4 -0.00001 0.00008 0.00257
Al5 -0.00004 -0.00009 -0.00542
Al6 -0.00058 0.02348 0.00052
Al7 0.00006 -0.00089 0.00539
Al8 0.00010 -0.00054 0.00292
S1 0.00028 0.00027 -0.00222
S2 0.00003 0.00054 0.00937
K1 -0.00005 0.00007 -0.00082
K2 0.00010 0.00009 0.00006
K3 0.00012 -0.00012 -0.00346
K4 0.00000 0.00035 0.00069
Ti1 -0.00082 -0.00251 0.00000
Ti2 -0.00455 0.03266 -0.00121
Ti3 -0.00196 0.00038 -0.00466
Ti4 0.00257 -0.01137 -0.01280
Ti5 -0.00017 0.00107 0.00249
Ti6 -0.00017 0.00021 -0.00155

N11 moved by 0.00002 -0.01500 -0.00001
N1 -0.00004 -0.00105 -0.00060
N2 0.00224 -0.05120 0.01718
N3 0.00041 -0.06937 -0.00040
N4 -0.00022 -0.00565 -0.01376
N5 0.00009 -0.00105 -0.00399
N6 -0.00009 0.00029 -0.00218
N7 0.00000 -0.00232 0.00096
N8 0.00013 -0.00040 0.00243
N9 0.00066 -0.00374 0.00024
N10 0.00051 0.00002 -0.01418
N11 -0.01297 0.16965 -0.01345
N12 0.00002 0.00176 0.01096
N13 0.00009 0.00095 -0.00117
N14 -0.00009 -0.00003 -0.00356
N15 0.00012 0.00108 0.00162
N16 -0.00031 -0.00096 -0.00035
Al1 0.00014 0.01117 -0.00142
Al2 -0.00022 -0.00180 0.00524
Al3 0.00011 0.00022 0.00293
Al4 -0.00001 0.00014 0.00262
Al5 -0.00004 -0.00009 -0.00556
Al6 -0.00076 -0.02289 0.00207
Al7 0.00001 0.00144 -0.00052
Al8 0.00009 -0.00029 0.00201
S1 0.00028 0.00027 -0.00218
S2 0.00003 0.00053 0.00980
K1 -0.00005 0.00007 -0.00096
K2 0.00010 0.00009 0.00009
K3 0.00013 -0.00020 -0.00452
K4 0.00000 0.00035 0.00067
Ti1 -0.00125 0.00365 -0.00284
Ti2 0.00938 -0.04069 0.00503
Ti3 -0.00071 -0.00169 -0.00129
Ti4 0.00258 0.01043 0.00816
Ti5 -0.00017 0.00099 0.00246
Ti6 -0.00017 0.00025 -0.00156

N11 moved by -0.00078 -0.00032 0.01498
N1 0.00035 -0.00050 0.00022
N2 0.00155 -0.02227 0.02009
N3 -0.00211 -0.00057 -0.05179
N4 -0.00010 0.01212 0.00514
N5 0.00008 -0.00159 0.01221
N6 -0.00010 0.00039 0.01042
N7 -0.00001 -0.00077 0.00650
N8 0.00013 0.00012 0.00319
N9 0.00074 -0.00059 -0.00185
N10 0.00083 0.01881 0.02660
N11 -0.00949 0.01499 -0.38690
N12 -0.00008 -0.01197 0.02681
N13 0.00009 0.00127 0.01258
N14 -0.00009 -0.00050 0.01299
N15 0.00012 0.00155 0.00746
N16 -0.00031 -0.00152 0.00058
Al1 0.00034 0.00860 0.03440
Al2 -0.00021 0.00214 -0.00927
Al3 0.00011 -0.00201 -0.01177
Al4 -0.00001 -0.00060 -0.00715
Al5 -0.00004 -0.00023 -0.00654
Al6 -0.00079 -0.00728 0.16249
Al7 0.00002 -0.00190 -0.01738
Al8 0.00010 0.00194 -0.01187
S1 0.00028 0.00025 0.00205
S2 0.00003 0.00056 0.01050
K1 -0.00005 0.00005 -0.00099
K2 0.00010 0.00002 -0.00638
K3 0.00013 -0.00020 -0.00378
K4 0.00000 0.00036 -0.00061
Ti1 -0.00128 -0.00036 -0.00125
Ti2 0.01155 -0.02295 0.10321
Ti3 -0.00138 0.00092 0.00278
Ti4 -0.00018 0.01101 0.06681
Ti5 -0.00018 0.00015 -0.00657
Ti6 -0.00017 0.00047 -0.00296

N11 moved by 0.00078 0.00032 -0.01498
N1 0.00052 -0.00161 0.00057
N2 0.00368 0.02191 -0.01436
N3 -0.00121 0.00260 0.05332
N4 -0.00028 -0.01204 -0.00585
N5 0.00008 0.00142 -0.01566
N6 -0.00009 -0.00020 -0.01344
N7 0.00000 -0.00246 -0.00540
N8 0.00013 -0.00107 0.00134
N9 0.00068 0.00291 -0.00034
N10 -0.00015 -0.01864 -0.01807
N11 0.00082 -0.00625 0.39817
N12 0.00040 0.01237 -0.02820
N13 0.00011 -0.00147 -0.01617
N14 -0.00009 0.00067 -0.01818
N15 0.00011 0.00008 -0.00494
N16 -0.00031 -0.00019 -0.00167
Al1 0.00006 -0.00898 -0.03477
Al2 -0.00024 -0.00223 0.01222
Al3 0.00010 0.00232 0.01516
Al4 -0.00001 0.00055 0.01149
Al5 -0.00004 0.00009 -0.00410
Al6 -0.00068 0.00747 -0.17922
Al7 0.00005 0.00243 0.02059
Al8 0.00010 -0.00241 0.01522
S1 0.00028 0.00029 -0.00768
S2 0.00003 0.00051 0.00835
K1 -0.00005 0.00010 -0.00073
K2 0.00010 0.00017 0.00847
K3 0.00011 -0.00011 -0.00411
K4 0.00000 0.00034 0.00233
Ti1 -0.00086 0.00117 -0.00147
Ti2 -0.00711 0.01473 -0.10225
Ti3 -0.00136 -0.00226 -0.00848
Ti4 0.00542 -0.01354 -0.07403
Ti5 -0.00016 0.00135 0.01161
Ti6 -0.00017 -0.00009 0.00028

N12 moved by 0.01500 0.00000 0.00000
N1 0.00036 -0.00102 0.00041
N2 0.00247 0.00016 0.00273
N3 -0.00432 0.00119 0.00013
N4 0.02223 0.00038 -0.00120
N5 -0.00377 -0.00019 -0.00242
N6 -0.00058 0.00006 -0.00214
N7 -0.00003 -0.00232 0.00096
N8 0.00013 -0.00040 0.00239
N9 0.00067 0.00129 -0.00100
N10 0.00066 -0.00008 0.00380
N11 0.00365 0.00375 -0.00285
N12 -0.26425 0.00562 -0.00526
N13 0.01043 -0.00018 -0.00290
N14 0.00037 0.00018 -0.00364
N15 0.00007 0.00106 0.00164
N16 -0.00031 -0.00094 -0.00040
Al1 0.02180 -0.00096 0.00080
Al2 -0.00104 -0.00005 0.00236
Al3 -0.00043 0.00032 0.00247
Al4 -0.00008 0.00011 0.00260
Al5 -0.00004 -0.00009 -0.00549
Al6 0.18389 -0.00453 0.00419
Al7 0.02308 0.00022 0.00317
Al8 0.00160 -0.00043 0.00248
S1 0.00028 0.00027 -0.00220
S2 0.00003 0.00053 0.00958
K1 -0.00005 0.00007 -0.00088
K2 0.00010 0.00009 0.00008
K3 0.00012 -0.00016 -0.00397
K4 0.00000 0.00035 0.00068
Ti1 -0.00101 0.00036 -0.00133
Ti2 0.00253 -0.00316 0.00060
Ti3 -0.00133 -0.00083 -0.00304
Ti4 0.00304 -0.00199 -0.00330
Ti5 -0.00010 0.00103 0.00248
Ti6 -0.00017 0.00023 -0.00155

N12 moved by -0.01500 0.00000 0.00000
N1 0.00035 -0.00102 0.00042
N2 0.00280 0.00011 0.00281
N3 0.00119 0.00114 0.00025
N4 -0.02259 0.00016 -0.00116
N5 0.00394 -0.00016 -0.00248
N6 0.00039 0.00007 -0.00212
N7 0.00003 -0.00232 0.00097
N8 0.00013 -0.00040 0.00239
N9 0.00063 0.00127 -0.00101
N10 0.00001 -0.00016 0.00386
N11 -0.01241 0.00346 -0.00321
N12 0.26456 0.00605 -0.00558
N13 -0.01022 -0.00014 -0.00284
N14 -0.00055 0.00018 -0.00361
N15 0.00017 0.00106 0.00165
N16 -0.00031 -0.00094 -0.00040
Al1 -0.02137 -0.00064 0.00085
Al2 0.00059 -0.00005 0.00234
Al3 0.00064 0.00032 0.00246
Al4 0.00007 0.00011 0.00258
Al5 -0.00004 -0.00009 -0.00549
Al6 -0.18522 -0.00506 0.00474
Al7 -0.02301 0.00030 0.00310
Al8 -0.00141 -0.00042 0.00244
S1 0.00028 0.00027 -0.00220
S2 0.00003 0.00054 0.00957
K1 -0.00005 0.00007 -0.00088
K2 0.00010 0.00009 0.00007
K3 0.00012 -0.00016 -0.00396
K4 0.00000 0.00035 0.00068
Ti1 -0.00097 0.00037 -0.00133
Ti2 0.00169 -0.00300 0.00068
Ti3 -0.00118 -0.00084 -0.00299
Ti4 0.00203 -0.00182 -0.00353
Ti5 -0.00024 0.00103 0.00247
Ti6 -0.00017 0.00023 -0.00155

N12 moved by -0.00002 0.01500 0.00001
N1 0.00033 -0.00103 0.00051
N2 0.00264 0.00118 0.00326
N3 -0.00120 0.00728 0.01278
N4 -0.00010 0.08219 -0.00086
N5 0.00006 0.00754 -0.01871
N6 -0.00010 0.00138 -0.00438
N7 0.00000 -0.00275 0.00076
N8 0.00013 -0.00040 0.00239
N9 0.00064 0.00132 -0.00109
N10 0.00037 -0.00091 0.00354
N11 -0.00453 0.00191 -0.01537
N12 0.00023 -0.32770 -0.00916
N13 0.00008 -0.00283 0.01300
N14 -0.00009 -0.00127 -0.00126
N15 0.00012 0.00146 0.00157
N16 -0.00031 -0.00095 -0.00039
Al1 0.00000 0.12261 0.03949
Al2 -0.00024 -0.01467 -0.00123
Al3 0.00010 0.00271 0.00674
Al4 -0.00001 0.00021 0.00336
Al5 -0.00004 -0.00009 -0.00549
Al6 -0.00058 0.09129 -0.02997
Al7 -0.00002 0.03613 0.00605
Al8 0.00009 -0.00195 -0.00185
S1 0.00028 0.00027 -0.00217
S2 0.00003 0.00054 0.00958
K1 -0.00005 0.00007 -0.00088
K2 0.00010 0.00007 0.00003
K3 0.00012 -0.00016 -0.00396
K4 0.00000 0.00035 0.00067
Ti1 -0.00097 0.00059 -0.00126
Ti2 0.00235 -0.00972 0.00256
Ti3 -0.00124 -0.00114 -0.00305
Ti4 0.00212 0.00516 -0.00545
Ti5 -0.00017 0.00100 0.00180
Ti6 -0.00017 0.00023 -0.00156

N12 moved by 0.00002 -0.01500 -0.00001
N1 0.00038 -0.00101 0.00032
N2 0.00263 -0.00088 0.00228
N3 -0.00193 -0.00489 -0.01210
N4 -0.00026 -0.08193 -0.00151
N5 0.00010 -0.00773 0.01333
N6 -0.00009 -0.00120 0.00013
N7 0.00000 -0.00190 0.00117
N8 0.00013 -0.00040 0.00238
N9 0.00066 0.00124 -0.00092
N10 0.00030 0.00065 0.00413
N11 -0.00423 0.00548 0.00907
N12 0.00006 0.31540 -0.00174
N13 0.00013 0.00290 -0.01821
N14 -0.00009 0.00160 -0.00596
N15 0.00012 0.00066 0.00173
N16 -0.00031 -0.00094 -0.00040
Al1 0.00040 -0.11055 -0.03257
Al2 -0.00021 0.01442 0.00615
Al3 0.00011 -0.00205 -0.00176
Al4 -0.00001 0.00001 0.00182
Al5 -0.00004 -0.00009 -0.00548
Al6 -0.00072 -0.09117 0.03352
Al7 0.00009 -0.03547 0.00009
Al8 0.00010 0.00114 0.00669
S1 0.00028 0.00027 -0.00222
S2 0.00003 0.00053 0.00957
K1 -0.00005 0.00007 -0.00088
K2 0.00010 0.00010 0.00012
K3 0.00012 -0.00016 -0.00397
K4 0.00000 0.00035 0.00068
Ti1 -0.00102 0.00014 -0.00139
Ti2 0.00187 0.00347 -0.00125
Ti3 -0.00128 -0.00054 -0.00298
Ti4 0.00296 -0.00888 -0.00145
Ti5 -0.00017 0.00106 0.00314
Ti6 -0.00017 0.00023 -0.00154

N12 moved by -0.00078 -0.00032 0.01498
N1 0.00073 -0.00111 -0.00004
N2 0.00306 -0.00164 0.00566
N3 -0.00135 0.01350 0.00729
N4 -0.00136 -0.00134 -0.03968
N5 0.00030 -0.01053 0.00827
N6 -0.00007 0.00182 0.01367
N7 0.00000 -0.00012 0.00781
N8 0.00013 0.00022 0.00338
N9 0.00097 0.00047 -0.00098
N10 0.00052 0.00061 0.00457
N11 -0.00461 -0.00858 0.02560
N12 0.01452 0.00356 -0.36226
N13 -0.00044 0.00972 0.02651
N14 -0.00011 -0.00210 0.01753
N15 0.00013 0.00170 0.00868
N16 -0.00031 -0.00165 0.00082
Al1 -0.00099 0.03252 0.06614
Al2 -0.00018 -0.00518 0.02428
Al3 0.00014 -0.00403 -0.01299
Al4 0.00000 -0.00058 -0.00966
Al5 -0.00004 -0.00026 -0.00681
Al6 -0.01091 -0.03174 0.10293
Al7 -0.00116 0.00333 0.15840
Al8 0.00002 0.00392 -0.01937
S1 0.00028 0.00025 0.00295
S2 0.00003 0.00055 0.01080
K1 -0.00005 0.00004 -0.00108
K2 0.00010 0.00000 -0.00770
K3 0.00012 -0.00016 -0.00414
K4 0.00000 0.00036 -0.00088
Ti1 -0.00138 0.00089 -0.00109
Ti2 0.00156 0.00254 -0.00651
Ti3 -0.00172 -0.00050 -0.00243
Ti4 0.00245 -0.00670 -0.00753
Ti5 -0.00018 -0.00039 -0.00889
Ti6 -0.00017 0.00054 -0.00325

N12 moved by 0.00078 0.00032 -0.01498
N1 0.00003 -0.00099 0.00079
N2 0.00225 0.00187 0.00008
N3 -0.00176 -0.01094 -0.00461
N4 0.00101 0.00158 0.04027
N5 -0.00015 0.01064 -0.01086
N6 -0.00011 -0.00162 -0.01601
N7 0.00000 -0.00237 -0.00711
N8 0.00013 -0.00125 0.00102
N9 0.00037 0.00201 -0.00114
N10 0.00019 -0.00097 0.00332
N11 -0.00416 0.01575 -0.02941
N12 -0.01333 -0.00332 0.37983
N13 0.00067 -0.01019 -0.02951
N14 -0.00007 0.00221 -0.02158
N15 0.00011 -0.00032 -0.00653
N16 -0.00031 0.00002 -0.00206
Al1 0.00144 -0.03226 -0.06763
Al2 -0.00028 0.00518 -0.02289
Al3 0.00007 0.00417 0.01550
Al4 -0.00002 0.00039 0.01351
Al5 -0.00004 0.00014 -0.00366
Al6 0.00882 0.03135 -0.10520
Al7 0.00109 -0.00278 -0.17220
Al8 0.00017 -0.00420 0.02187
S1 0.00028 0.00030 -0.00919
S2 0.00003 0.00051 0.00789
K1 -0.00005 0.00011 -0.00061
K2 0.00010 0.00019 0.01075
K3 0.00012 -0.00016 -0.00374
K4 0.00000 0.00034 0.00279
Ti1 -0.00065 -0.00010 -0.00149
Ti2 0.00263 -0.00869 0.00680
Ti3 -0.00086 -0.00110 -0.00345
Ti4 0.00259 0.00300 -0.00027
Ti5 -0.00015 0.00161 0.01394
Ti6 -0.00016 -0.00019 0.00078

N13 moved by 0.01500 0.00000 0.00000
N1 0.00037 -0.00102 0.00041
N2 0.00262 0.00014 0.00277
N3 -0.00190 0.00119 0.00023
N4 -0.00406 0.00016 -0.00115
N5 0.02263 -0.00008 -0.00257
N6 -0.00417 0.00011 -0.00207
N7 -0.00034 -0.00231 0.00097
N8 0.00013 -0.00040 0.00238
N9 0.00067 0.00128 -0.00100
N10 0.00034 -0.00012 0.00382
N11 -0.00410 0.00365 -0.00311
N12 0.01048 0.00012 -0.00127
N13 -0.26037 -0.00577 -0.00694
N14 0.01182 0.00026 -0.00380
N15 -0.00112 0.00105 0.00165
N16 -0.00031 -0.00094 -0.00040
Al1 0.00135 -0.00025 0.00091
Al2 0.02166 0.00032 0.00225
Al3 -0.00065 0.00031 0.00251
Al4 -0.00068 0.00011 0.00257
Al5 -0.00004 -0.00009 -0.00549
Al6 -0.00054 0.00026 0.00076
Al7 0.17990 0.00539 0.00627
Al8 0.02205 -0.00042 0.00312
S1 0.00028 0.00027 -0.00220
S2 0.00003 0.00053 0.00957
K1 -0.00005 0.00007 -0.00088
K2 0.00009 0.00009 0.00008
K3 0.00012 -0.00016 -0.00396
K4 0.00000 0.00035 0.00068
Ti1 -0.00101 0.00036 -0.00133
Ti2 0.00214 -0.00311 0.00067
Ti3 -0.00129 -0.00084 -0.00302
Ti4 0.00259 -0.00189 -0.00339
Ti5 0.00152 0.00103 0.00246
Ti6 -0.00017 0.00023 -0.00155

N13 moved by -0.01500 0.00000 0.00000
N1 0.00034 -0.00102 0.00041
N2 0.00264 0.00014 0.00278
N3 -0.00123 0.00121 0.00025
N4 0.00371 0.00021 -0.00121
N5 -0.02246 -0.00039 -0.00258
N6 0.00398 0.00014 -0.00200
N7 0.00033 -0.00230 0.00097
N8 0.00013 -0.00040 0.00238
N9 0.00063 0.00127 -0.00100
N10 0.00032 -0.00012 0.00384
N11 -0.00465 0.00362 -0.00311
N12 -0.01018 0.00015 -0.00123
N13 0.26056 -0.00564 -0.00668
N14 -0.01200 0.00029 -0.00385
N15 0.00136 0.00105 0.00165
N16 -0.00031 -0.00094 -0.00040
Al1 -0.00093 -0.00028 0.00091
Al2 -0.02211 0.00060 0.00217
Al3 0.00086 0.00031 0.00253
Al4 0.00066 0.00012 0.00256
Al5 -0.00004 -0.00009 -0.00549
Al6 -0.00078 0.00029 0.00078
Al7 -0.17982 0.00510 0.00604
Al8 -0.02186 -0.00037 0.00315
S1 0.00028 0.00027 -0.00220
S2 0.00003 0.00053 0.00957
K1 -0.00005 0.00007 -0.00088
K2 0.00011 0.00009 0.00008
K3 0.00012 -0.00016 -0.00396
K4 0.00000 0.00035 0.00068
Ti1 -0.00097 0.00037 -0.00133
Ti2 0.00208 -0.00310 0.00066
Ti3 -0.00123 -0.00084 -0.00301
Ti4 0.00249 -0.00189 -0.00344
Ti5 -0.00186 0.00103 0.00248
Ti6 -0.00017 0.00023 -0.00155

N13 moved by -0.00002 0.01500 0.00001
N1 0.00035 -0.00097 0.00038
N2 0.00264 -0.00006 0.00287
N3 -0.00158 0.00204 -0.00174
N4 -0.00019 0.00790 -0.01200
N5 0.00021 0.08313 -0.00242
N6 -0.00011 0.00787 0.01508
N7 -0.00001 0.00072 0.00342
N8 0.00013 -0.00041 0.00237
N9 0.00065 0.00127 -0.00095
N10 0.00032 0.00011 0.00367
N11 -0.00436 0.00264 -0.00174
N12 0.00011 -0.00284 0.00859
N13 0.00033 -0.31167 -0.00690
N14 -0.00011 -0.00280 -0.02025
N15 0.00012 -0.00089 0.00102
N16 -0.00031 -0.00093 -0.00041
Al1 0.00021 -0.00780 0.00126
Al2 -0.00042 0.10489 -0.03268
Al3 0.00010 -0.01329 0.00624
Al4 -0.00001 0.00237 -0.00252
Al5 -0.00004 -0.00009 -0.00547
Al6 -0.00065 0.00904 0.00110
Al7 0.00000 0.09073 0.03800
Al8 0.00005 0.03421 0.00115
S1 0.00028 0.00027 -0.00228
S2 0.00003 0.00053 0.00956
K1 -0.00005 0.00007 -0.00088
K2 0.00010 0.00019 0.00024
K3 0.00012 -0.00016 -0.00397
K4 0.00000 0.00035 0.00068
Ti1 -0.00099 0.00036 -0.00134
Ti2 0.00208 -0.00217 0.00059
Ti3 -0.00125 -0.00088 -0.00303
Ti4 0.00258 -0.00278 -0.00303
Ti5 -0.00017 -0.00125 0.00691
Ti6 -0.00017 0.00023 -0.00153

N13 moved by 0.00002 -0.01500 -0.00001
N1 0.00036 -0.00107 0.00044
N2 0.00263 0.00034 0.00269
N3 -0.00155 0.00034 0.00226
N4 -0.00017 -0.00762 0.00992
N5 -0.00005 -0.08331 -0.00273
N6 -0.00008 -0.00777 -0.01966
N7 0.00000 -0.00539 -0.00151
N8 0.00013 -0.00039 0.00240
N9 0.00065 0.00129 -0.00105
N10 0.00035 -0.00036 0.00400
N11 -0.00439 0.00465 -0.00446
N12 0.00018 0.00289 -0.01126
N13 -0.00014 0.32379 -0.00658
N14 -0.00007 0.00294 0.01314
N15 0.00012 0.00302 0.00226
N16 -0.00031 -0.00095 -0.00038
Al1 0.00022 0.00739 0.00048
Al2 -0.00001 -0.11731 0.04227
Al3 0.00011 0.01403 -0.00099
Al4 -0.00001 -0.00215 0.00774
Al5 -0.00004 -0.00009 -0.00550
Al6 -0.00066 -0.00860 0.00045
Al7 0.00005 -0.08979 -0.03115
Al8 0.00014 -0.03509 0.00501
S1 0.00028 0.00028 -0.00213
S2 0.00003 0.00054 0.00958
K1 -0.00005 0.00007 -0.00088
K2 0.00010 -0.00002 -0.00008
K3 0.00012 -0.00016 -0.00395
K4 0.00000 0.00036 0.00067
Ti1 -0.00099 0.00038 -0.00132
Ti2 0.00214 -0.00404 0.00072
Ti3 -0.00126 -0.00080 -0.00300
Ti4 0.00249 -0.00099 -0.00381
Ti5 -0.00017 0.00331 -0.00201
Ti6 -0.00017 0.00023 -0.00157

N13 moved by -0.00078 -0.00032 0.01498
N1 0.00067 -0.00139 0.00015
N2 0.00294 -0.00025 0.00471
N3 -0.00137 0.00272 0.01630
N4 0.00007 -0.01625 0.01046
N5 -0.00109 -0.00141 -0.04214
N6 0.00008 0.01161 0.00590
N7 0.00001 -0.00144 0.00729
N8 0.00013 0.00023 0.00339
N9 0.00093 0.00071 -0.00136
N10 0.00063 -0.00092 0.00552
N11 -0.00420 0.00216 0.01238
N12 -0.00044 0.01583 0.02848
N13 0.01395 0.00698 -0.36368
N14 -0.00068 -0.01143 0.03080
N15 0.00019 0.00338 0.00823
N16 -0.00031 -0.00166 0.00083
Al1 0.00013 -0.00990 -0.00969
Al2 -0.00130 -0.03601 0.07016
Al3 0.00015 0.00316 0.02375
Al4 0.00003 0.00053 -0.00739
Al5 -0.00004 -0.00026 -0.00682
Al6 -0.00070 0.00987 -0.02592
Al7 -0.00957 0.02787 0.10885
Al8 -0.00116 -0.00091 0.15908
S1 0.00028 0.00025 0.00308
S2 0.00003 0.00056 0.01077
K1 -0.00005 0.00004 -0.00106
K2 0.00010 -0.00004 -0.00792
K3 0.00012 -0.00016 -0.00400
K4 0.00000 0.00036 -0.00091
Ti1 -0.00131 0.00079 -0.00098
Ti2 0.00175 -0.00269 -0.00783
Ti3 -0.00165 -0.00037 -0.00224
Ti4 0.00212 -0.00122 -0.01175
Ti5 -0.00027 -0.00134 -0.01318
Ti6 -0.00017 0.00054 -0.00329

N13 moved by 0.00078 0.00032 -0.01498
N1 0.00010 -0.00072 0.00058
N2 0.00237 0.00048 0.00107
N3 -0.00174 -0.00030 -0.01342
N4 -0.00041 0.01628 -0.00963
N5 0.00126 0.00131 0.04032
N6 -0.00028 -0.01165 -0.00795
N7 -0.00002 -0.00070 -0.00675
N8 0.00013 -0.00129 0.00096
N9 0.00042 0.00175 -0.00077
N10 0.00008 0.00054 0.00239
N11 -0.00454 0.00512 -0.01627
N12 0.00070 -0.01542 -0.02779
N13 -0.01291 -0.00652 0.37913
N14 0.00052 0.01172 -0.03479
N15 0.00004 -0.00213 -0.00623
N16 -0.00031 0.00007 -0.00214
Al1 0.00029 0.00938 0.00831
Al2 0.00088 0.03485 -0.06888
Al3 0.00006 -0.00317 -0.02222
Al4 -0.00005 -0.00080 0.01099
Al5 -0.00004 0.00015 -0.00358
Al6 -0.00062 -0.00931 0.02416
Al7 0.00892 -0.02660 -0.10801
Al8 0.00122 0.00047 -0.17316
S1 0.00028 0.00030 -0.00958
S2 0.00003 0.00051 0.00785
K1 -0.00005 0.00012 -0.00061
K2 0.00010 0.00024 0.01139
K3 0.00012 -0.00015 -0.00386
K4 0.00000 0.00034 0.00289
Ti1 -0.00074 0.00000 -0.00157
Ti2 0.00243 -0.00344 0.00790
Ti3 -0.00093 -0.00121 -0.00361
Ti4 0.00290 -0.00248 0.00368
Ti5 -0.00006 0.00243 0.01830
Ti6 -0.00016 -0.00021 0.00091

N14 moved by 0.01500 0.00000 0.00000
N1 0.00036 -0.00102 0.00041
N2 0.00263 0.00014 0.00278
N3 -0.00159 0.00120 0.00025
N4 -0.00070 0.00014 -0.00114
N5 -0.00392 -0.00019 -0.00262
N6 0.02226 0.00037 -0.00218
N7 -0.00142 -0.00242 0.00102
N8 0.00013 -0.00040 0.00238
N9 0.00065 0.00128 -0.00100
N10 0.00033 -0.00012 0.00383
N11 -0.00437 0.00364 -0.00311
N12 0.00061 0.00009 -0.00131
N13 0.01201 -0.00014 -0.00256
N14 -0.25050 0.00563 -0.00729
N15 -0.00716 0.00100 0.00138
N16 -0.00031 -0.00094 -0.00040
Al1 0.00029 -0.00026 0.00092
Al2 0.00104 -0.00004 0.00230
Al3 0.02097 -0.00038 0.00228
Al4 -0.00171 0.00012 0.00266
Al5 -0.00004 -0.00009 -0.00549
Al6 -0.00064 0.00027 0.00078
Al7 0.00015 0.00026 0.00245
Al8 0.17445 -0.00508 0.00588
S1 0.00028 0.00027 -0.00221
S2 0.00003 0.00053 0.00957
K1 -0.00005 0.00007 -0.00088
K2 0.00008 0.00009 0.00008
K3 0.00012 -0.00016 -0.00396
K4 0.00000 0.00035 0.00068
Ti1 -0.00100 0.00037 -0.00133
Ti2 0.00212 -0.00310 0.00066
Ti3 -0.00126 -0.00084 -0.00301
Ti4 0.00254 -0.00189 -0.00341
Ti5 0.03379 0.00097 0.00310
Ti6 -0.00017 0.00023 -0.00155

N14 moved by -0.01500 0.00000 0.00000
N1 0.00035 -0.00102 0.00041
N2 0.00263 0.00014 0.00278
N3 -0.00153 0.00120 0.00025
N4 0.00034 0.00015 -0.00114
N5 0.00408 -0.00014 -0.00256
N6 -0.02245 0.00007 -0.00218
N7 0.00142 -0.00245 0.00095
N8 0.00013 -0.00040 0.00238
N9 0.00065 0.00128 -0.00100
N10 0.00033 -0.00012 0.00383
N11 -0.00439 0.00364 -0.00311
N12 -0.00031 0.00009 -0.00131
N13 -0.01181 -0.00012 -0.00259
N14 0.25033 0.00583 -0.00771
N15 0.00740 0.00100 0.00135
N16 -0.00031 -0.00094 -0.00040
Al1 0.00014 -0.00025 0.00091
Al2 -0.00149 -0.00007 0.00231
Al3 -0.02076 -0.00012 0.00239
Al4 0.00169 0.00013 0.00263
Al5 -0.00004 -0.00009 -0.00549
Al6 -0.00067 0.00026 0.00078
Al7 -0.00008 0.00028 0.00247
Al8 -0.17427 -0.00539 0.00618
S1 0.00028 0.00027 -0.00220
S2 0.00003 0.00053 0.00957
K1 -0.00005 0.00007 -0.00088
K2 0.00012 0.00009 0.00007
K3 0.00012 -0.00016 -0.00396
K4 0.00000 0.00035 0.00068
Ti1 -0.00099 0.00037 -0.00133
Ti2 0.00211 -0.00310 0.00066
Ti3 -0.00125 -0.00084 -0.00301
Ti4 0.00254 -0.00189 -0.00342
Ti5 -0.03413 0.00108 0.00323
Ti6 -0.00017 0.00023 -0.00155

N14 moved by -0.00002 0.01500 0.00001
N1 0.00035 -0.00101 0.00043
N2 0.00262 0.00017 0.00270
N3 -0.00157 0.00098 -0.00014
N4 -0.00018 0.00143 -0.00019
N5 0.00008 0.00850 0.00820
N6 0.00003 0.07879 -0.00451
N7 0.00003 -0.00687 -0.01191
N8 0.00013 -0.00039 0.00240
N9 0.00064 0.00130 -0.00099
N10 0.00032 -0.00012 0.00381
N11 -0.00438 0.00384 -0.00366
N12 0.00015 -0.00136 -0.00346
N13 0.00007 -0.00286 -0.01430
N14 0.00009 -0.31161 -0.00592
N15 0.00011 -0.00418 0.01195
N16 -0.00031 -0.00095 -0.00038
Al1 0.00021 0.00120 0.00039
Al2 -0.00023 -0.00807 0.00356
Al3 -0.00011 0.11256 0.04497
Al4 -0.00002 -0.00692 -0.00194
Al5 -0.00004 -0.00009 -0.00551
Al6 -0.00066 -0.00112 0.00262
Al7 0.00003 0.00959 0.00294
Al8 0.00011 0.08789 -0.03208
S1 0.00028 0.00028 -0.00211
S2 0.00003 0.00054 0.00959
K1 -0.00005 0.00007 -0.00089
K2 0.00010 0.00013 -0.00015
K3 0.00012 -0.00016 -0.00397
K4 0.00000 0.00036 0.00067
Ti1 -0.00098 0.00035 -0.00135
Ti2 0.00213 -0.00316 0.00093
Ti3 -0.00125 -0.00085 -0.00304
Ti4 0.00255 -0.00186 -0.00319
Ti5 -0.00026 0.04328 0.00607
Ti6 -0.00017 0.00023 -0.00157

N14 moved by 0.00002 -0.01500 -0.00001
N1 0.00037 -0.00103 0.00039
N2 0.00264 0.00011 0.00285
N3 -0.00156 0.00142 0.00068
N4 -0.00018 -0.00110 -0.00203
N5 0.00009 -0.00872 -0.01304
N6 -0.00022 -0.07875 0.00017
N7 -0.00003 0.00216 0.01347
N8 0.00013 -0.00041 0.00236
N9 0.00066 0.00125 -0.00102
N10 0.00034 -0.00013 0.00386
N11 -0.00437 0.00344 -0.00252
N12 0.00015 0.00151 0.00089
N13 0.00013 0.00289 0.00897
N14 -0.00028 0.30000 -0.00898
N15 0.00013 0.00651 -0.00873
N16 -0.00031 -0.00093 -0.00042
Al1 0.00021 -0.00170 0.00136
Al2 -0.00022 0.00783 0.00094
Al3 0.00030 -0.09991 -0.03525
Al4 0.00000 0.00709 0.00743
Al5 -0.00004 -0.00010 -0.00546
Al6 -0.00066 0.00165 -0.00109
Al7 0.00003 -0.00893 0.00195
Al8 0.00010 -0.08904 0.03870
S1 0.00028 0.00026 -0.00231
S2 0.00003 0.00053 0.00955
K1 -0.00005 0.00007 -0.00088
K2 0.00010 0.00004 0.00033
K3 0.00012 -0.00016 -0.00396
K4 0.00000 0.00034 0.00069
Ti1 -0.00100 0.00038 -0.00131
Ti2 0.00210 -0.00305 0.00037
Ti3 -0.00127 -0.00083 -0.00298
Ti4 0.00252 -0.00191 -0.00367
Ti5 -0.00009 -0.04110 0.00016
Ti6 -0.00017 0.00022 -0.00152

N14 moved by -0.00078 -0.00032 0.01498
N1 0.00070 -0.00147 0.00012
N2 0.00298 -0.00021 0.00473
N3 -0.00137 0.00133 0.01824
N4 -0.00016 -0.00211 0.02062
N5 0.00027 0.01695 0.01135
N6 -0.00127 -0.00061 -0.04809
N7 0.00012 -0.02903 -0.00205
N8 0.00013 0.00022 0.00336
N9 0.00096 0.00068 -0.00144
N10 0.00067 -0.00112 0.00588
N11 -0.00414 0.00357 0.01403
N12 0.00011 0.00247 0.02024
N13 -0.00051 -0.01686 0.03231
N14 0.01358 0.00834 -0.33507
N15 0.00053 0.02008 0.00702
N16 -0.00031 -0.00165 0.00080
Al1 0.00018 -0.00029 -0.02239
Al2 -0.00030 0.01069 -0.00850
Al3 -0.00101 0.01883 0.06459
Al4 0.00009 -0.00593 0.03648
Al5 -0.00004 -0.00026 -0.00679
Al6 -0.00070 0.00033 -0.02458
Al7 0.00002 -0.01037 -0.02633
Al8 -0.00950 -0.02091 0.10300
S1 0.00028 0.00027 0.00306
S2 0.00003 0.00055 0.01073
K1 -0.00005 0.00004 -0.00106
K2 0.00010 -0.00047 -0.00824
K3 0.00012 -0.00016 -0.00398
K4 0.00000 0.00037 -0.00078
Ti1 -0.00134 0.00080 -0.00092
Ti2 0.00169 -0.00261 -0.00873
Ti3 -0.00170 -0.00026 -0.00213
Ti4 0.00207 -0.00115 -0.01274
Ti5 -0.00206 0.00934 0.16047
Ti6 -0.00017 0.00053 -0.00324

N14 moved by 0.00078 0.00032 -0.01498
N1 0.00008 -0.00067 0.00058
N2 0.00236 0.00042 0.00111
N3 -0.00173 0.00109 -0.01462
N4 -0.00020 0.00238 -0.01907
N5 -0.00009 -0.01687 -0.01234
N6 0.00108 0.00082 0.04738
N7 -0.00014 0.02858 0.00232
N8 0.00013 -0.00138 0.00084
N9 0.00041 0.00176 -0.00074
N10 0.00006 0.00068 0.00210
N11 -0.00459 0.00372 -0.01719
N12 0.00019 -0.00226 -0.01905
N13 0.00068 0.01639 -0.03306
N14 -0.01292 -0.00829 0.34777
N15 -0.00031 -0.01965 -0.00538
N16 -0.00031 0.00017 -0.00230
Al1 0.00024 -0.00021 0.01994
Al2 -0.00015 -0.01069 0.00921
Al3 0.00124 -0.01807 -0.06374
Al4 -0.00010 0.00567 -0.03459
Al5 -0.00004 0.00017 -0.00340
Al6 -0.00063 0.00021 0.02187
Al7 0.00004 0.01081 0.02707
Al8 0.00895 0.01981 -0.10249
S1 0.00028 0.00029 -0.01033
S2 0.00003 0.00051 0.00770
K1 -0.00005 0.00012 -0.00059
K2 0.00010 0.00070 0.01296
K3 0.00012 -0.00015 -0.00385
K4 0.00000 0.00033 0.00299
Ti1 -0.00072 0.00002 -0.00160
Ti2 0.00247 -0.00349 0.00840
Ti3 -0.00091 -0.00129 -0.00366
Ti4 0.00294 -0.00253 0.00429
Ti5 0.00166 -0.00893 -0.16969
Ti6 -0.00016 -0.00025 0.00112

N15 moved by 0.01500 0.00000 0.00000
N1 0.00035 -0.00102 0.00041
N2 0.00263 0.00014 0.00278
N3 -0.00155 0.00120 0.00028
N4 -0.00015 0.00015 -0.00111
N5 -0.00026 -0.00010 -0.00254
N6 -0.00468 0.00028 -0.00228
N7 -0.00381 -0.00097 0.00048
N8 0.00012 -0.00039 0.00239
N9 0.00065 0.00127 -0.00100
N10 0.00033 -0.00012 0.00384
N11 -0.00437 0.00364 -0.00308
N12 0.00010 0.00009 -0.00128
N13 -0.00114 -0.00007 -0.00261
N14 -0.00738 -0.00002 -0.00322
N15 -0.26445 -0.00460 -0.00179
N16 -0.00029 -0.00095 -0.00039
Al1 0.00020 -0.00025 0.00088
Al2 -0.00031 -0.00004 0.00229
Al3 0.00149 0.00023 0.00242
Al4 0.02198 -0.00029 0.00253
Al5 0.00001 -0.00009 -0.00550
Al6 -0.00066 0.00027 0.00075
Al7 0.00003 0.00026 0.00241
Al8 0.00414 -0.00033 0.00266
S1 0.00048 0.00027 -0.00216
S2 0.00003 0.00054 0.00958
K1 -0.00005 0.00007 -0.00089
K2 0.00492 -0.00002 -0.00010
K3 0.00012 -0.00016 -0.00396
K4 0.00000 0.00035 0.00067
Ti1 -0.00099 0.00037 -0.00133
Ti2 0.00210 -0.00310 0.00065
Ti3 -0.00125 -0.00084 -0.00301
Ti4 0.00253 -0.00188 -0.00343
Ti5 0.24929 0.00583 0.00619
Ti6 -0.00016 0.00023 -0.00156

N15 moved by -0.01500 0.00000 0.00000
N1 0.00036 -0.00102 0.00041
N2 0.00264 0.00014 0.00278
N3 -0.00157 0.00120 0.00027
N4 -0.00020 0.00015 -0.00112
N5 0.00042 -0.00010 -0.00255
N6 0.00450 0.00031 -0.00228
N7 0.00380 -0.00115 0.00039
N8 0.00014 -0.00040 0.00239
N9 0.00065 0.00128 -0.00100
N10 0.00033 -0.00012 0.00383
N11 -0.00439 0.00364 -0.00309
N12 0.00020 0.00009 -0.00129
N13 0.00134 -0.00007 -0.00262
N14 0.00719 0.00002 -0.00329
N15 0.26467 -0.00405 -0.00124
N16 -0.00033 -0.00095 -0.00039
Al1 0.00023 -0.00025 0.00089
Al2 -0.00014 -0.00004 0.00231
Al3 -0.00128 0.00024 0.00242
Al4 -0.02200 -0.00002 0.00237
Al5 -0.00010 -0.00009 -0.00549
Al6 -0.00065 0.00027 0.00076
Al7 0.00004 0.00026 0.00243
Al8 -0.00395 -0.00033 0.00262
S1 0.00008 0.00027 -0.00218
S2 0.00003 0.00053 0.00958
K1 -0.00005 0.00007 -0.00088
K2 -0.00472 -0.00003 -0.00012
K3 0.00012 -0.00016 -0.00396
K4 0.00001 0.00035 0.00067
Ti1 -0.00100 0.00037 -0.00133
Ti2 0.00212 -0.00310 0.00066
Ti3 -0.00126 -0.00084 -0.00301
Ti4 0.00254 -0.00189 -0.00342
Ti5 -0.24960 0.00512 0.00605
Ti6 -0.00017 0.00023 -0.00156

N15 moved by -0.00002 0.01500 0.00001
N1 0.00037 -0.00104 0.00043
N2 0.00265 0.00012 0.00289
N3 -0.00155 0.00123 0.00112
N4 -0.00018 -0.00028 -0.00022
N5 0.00008 0.00136 -0.00379
N6 -0.00010 0.01028 -0.01545
N7 0.00019 0.09145 -0.00540
N8 0.00013 -0.00016 0.00269
N9 0.00066 0.00125 -0.00099
N10 0.00035 -0.00017 0.00395
N11 -0.00437 0.00361 -0.00230
N12 0.00015 0.00048 -0.00021
N13 0.00010 -0.00202 0.00015
N14 -0.00008 -0.00521 0.01627
N15 0.00014 -0.33179 -0.03018
N16 -0.00031 -0.00127 0.00011
Al1 0.00021 -0.00036 -0.00001
Al2 -0.00023 0.00194 0.00287
Al3 0.00010 -0.00955 0.00222
Al4 -0.00018 0.09452 -0.03452
Al5 -0.00004 -0.00018 -0.00602
Al6 -0.00066 0.00037 -0.00060
Al7 0.00003 -0.00165 0.00016
Al8 0.00009 0.01235 0.00322
S1 0.00028 0.00019 0.00041
S2 0.00003 0.00054 0.00999
K1 -0.00005 0.00006 -0.00096
K2 0.00010 0.00390 -0.00246
K3 0.00012 -0.00016 -0.00400
K4 0.00000 0.00033 0.00064
Ti1 -0.00101 0.00039 -0.00134
Ti2 0.00209 -0.00309 0.00021
Ti3 -0.00127 -0.00082 -0.00300
Ti4 0.00251 -0.00185 -0.00387
Ti5 -0.00021 0.13475 0.07006
Ti6 -0.00017 0.00039 -0.00211

N15 moved by 0.00002 -0.01500 -0.00001
N1 0.00035 -0.00101 0.00039
N2 0.00262 0.00015 0.00267
N3 -0.00157 0.00117 -0.00048
N4 -0.00018 0.00058 -0.00189
N5 0.00009 -0.00159 -0.00110
N6 -0.00009 -0.01017 0.01146
N7 -0.00019 -0.09659 0.00731
N8 0.00013 -0.00065 0.00206
N9 0.00064 0.00130 -0.00103
N10 0.00032 -0.00009 0.00373
N11 -0.00439 0.00366 -0.00378
N12 0.00015 -0.00031 -0.00225
N13 0.00010 0.00190 -0.00529
N14 -0.00010 0.00549 -0.02330
N15 0.00010 0.34512 0.02492
N16 -0.00031 -0.00060 -0.00094
Al1 0.00021 -0.00014 0.00164
Al2 -0.00022 -0.00208 0.00156
Al3 0.00011 0.01020 0.00256
Al4 0.00018 -0.10578 0.04511
Al5 -0.00004 0.00001 -0.00492
Al6 -0.00066 0.00016 0.00198
Al7 0.00003 0.00223 0.00459
Al8 0.00010 -0.01319 0.00156
S1 0.00028 0.00036 -0.00495
S2 0.00003 0.00053 0.00912
K1 -0.00005 0.00009 -0.00081
K2 0.00010 -0.00376 0.00273
K3 0.00012 -0.00016 -0.00392
K4 0.00000 0.00037 0.00075
Ti1 -0.00098 0.00035 -0.00132
Ti2 0.00213 -0.00311 0.00104
Ti3 -0.00124 -0.00085 -0.00302
Ti4 0.00256 -0.00192 -0.00304
Ti5 -0.00015 -0.13178 -0.06226
Ti6 -0.00017 0.00005 -0.00094

N15 moved by -0.00078 -0.00032 0.01498
N1 0.00047 -0.00117 0.00040
N2 0.00275 0.00001 0.00354
N3 -0.00148 0.00119 0.00677
N4 -0.00018 0.00022 0.00688
N5 0.00011 -0.00023 0.00633
N6 0.00017 -0.01224 0.00748
N7 0.00016 0.01351 -0.02642
N8 0.00013 0.00046 0.00369
N9 0.00075 0.00106 -0.00105
N10 0.00045 -0.00047 0.00465
N11 -0.00427 0.00366 0.00325
N12 0.00015 0.00000 0.00649
N13 0.00017 -0.00065 0.00473
N14 0.00029 0.01071 0.00274
N15 0.01394 -0.01874 -0.15007
N16 -0.00031 -0.00191 0.00121
Al1 0.00020 -0.00015 -0.00809
Al2 -0.00022 -0.00063 -0.00617
Al3 0.00003 -0.00017 -0.00060
Al4 -0.00107 -0.04905 0.05693
Al5 -0.00004 -0.00023 -0.00729
Al6 -0.00067 0.00016 -0.00804
Al7 0.00003 0.00096 -0.00545
Al8 -0.00012 0.00093 -0.01268
S1 0.00027 0.00040 0.00511
S2 0.00003 0.00056 0.01115
K1 -0.00005 0.00003 -0.00114
K2 -0.00012 0.00244 0.00410
K3 0.00012 -0.00016 -0.00409
K4 0.00000 0.00052 -0.00099
Ti1 -0.00111 0.00051 -0.00127
Ti2 0.00194 -0.00288 -0.00281
Ti3 -0.00140 -0.00064 -0.00279
Ti4 0.00235 -0.00166 -0.00682
Ti5 -0.01330 0.05293 0.11401
Ti6 -0.00017 0.00064 -0.00375

N15 moved by 0.00078 0.00032 -0.01498
N1 0.00025 -0.00088 0.00041
N2 0.00252 0.00026 0.00204
N3 -0.00164 0.00121 -0.00589
N4 -0.00017 0.00008 -0.00870
N5 0.00006 0.00001 -0.01093
N6 -0.00034 0.01214 -0.01115
N7 -0.00013 -0.01745 0.02803
N8 0.00013 -0.00132 0.00098
N9 0.00056 0.00148 -0.00098
N10 0.00022 0.00020 0.00305
N11 -0.00448 0.00362 -0.00911
N12 0.00015 0.00018 -0.00866
N13 0.00004 0.00051 -0.00958
N14 -0.00050 -0.01017 -0.00926
N15 -0.01308 0.02180 0.15541
N16 -0.00031 0.00010 -0.00212
Al1 0.00022 -0.00036 0.00940
Al2 -0.00023 0.00049 0.01031
Al3 0.00017 0.00071 0.00517
Al4 0.00110 0.04768 -0.05197
Al5 -0.00004 0.00007 -0.00354
Al6 -0.00065 0.00037 0.00910
Al7 0.00004 -0.00040 0.00990
Al8 0.00031 -0.00165 0.01700
S1 0.00030 0.00014 -0.00989
S2 0.00003 0.00051 0.00788
K1 -0.00005 0.00012 -0.00061
K2 0.00035 -0.00259 -0.00411
K3 0.00012 -0.00016 -0.00382
K4 0.00000 0.00019 0.00248
Ti1 -0.00089 0.00023 -0.00137
Ti2 0.00227 -0.00332 0.00394
Ti3 -0.00113 -0.00102 -0.00321
Ti4 0.00272 -0.00210 -0.00020
Ti5 0.01225 -0.05054 -0.11083
Ti6 -0.00016 -0.00021 0.00082

N16 moved by 0.01500 0.00000 0.00000
N1 0.00036 -0.00102 0.00042
N2 0.00263 0.00014 0.00278
N3 -0.00156 0.00120 0.00025
N4 -0.00018 0.00015 -0.00113
N5 0.00008 -0.00012 -0.00253
N6 -0.00009 0.00007 -0.00213
N7 -0.00001 -0.00233 0.00097
N8 0.00520 -0.00003 0.00234
N9 0.00066 0.00128 -0.00100
N10 0.00033 -0.00012 0.00383
N11 -0.00438 0.00364 -0.00310
N12 0.00015 0.00009 -0.00131
N13 0.00010 -0.00006 -0.00266
N14 -0.00009 0.00017 -0.00362
N15 0.00014 0.00106 0.00165
N16 -0.26299 0.00533 -0.00479
Al1 0.00021 -0.00025 0.00091
Al2 -0.00023 -0.00007 0.00231
Al3 0.00010 0.00033 0.00248
Al4 -0.00001 0.00011 0.00259
Al5 0.21431 -0.00528 -0.00172
Al6 -0.00066 0.00026 0.00078
Al7 0.00003 0.00029 0.00247
Al8 0.00010 -0.00042 0.00246
S1 0.00662 0.00021 -0.00208
S2 -0.00008 0.00060 0.00972
K1 0.00101 0.00007 -0.00088
K2 0.00068 0.00009 0.00008
K3 0.00015 -0.00016 -0.00397
K4 0.00135 0.00033 0.00064
Ti1 -0.00099 0.00037 -0.00133
Ti2 0.00211 -0.00310 0.00066
Ti3 -0.00126 -0.00084 -0.00302
Ti4 0.00254 -0.00189 -0.00342
Ti5 -0.00017 0.00103 0.00247
Ti6 0.03384 -0.00121 -0.00112

N16 moved by -0.01500 0.00000 0.00000
N1 0.00036 -0.00102 0.00042
N2 0.00263 0.00014 0.00278
N3 -0.00156 0.00120 0.00025
N4 -0.00018 0.00015 -0.00114
N5 0.00008 -0.00012 -0.00254
N6 -0.00009 0.00007 -0.00213
N7 0.00001 -0.00232 0.00097
N8 -0.00494 -0.00038 0.00240
N9 0.00064 0.00128 -0.00100
N10 0.00033 -0.00012 0.00383
N11 -0.00438 0.00364 -0.00311
N12 0.00015 0.00009 -0.00131
N13 0.00010 -0.00006 -0.00267
N14 -0.00009 0.00017 -0.00363
N15 0.00009 0.00106 0.00165
N16 0.26236 0.00518 -0.00469
Al1 0.00021 -0.00025 0.00091
Al2 -0.00023 -0.00007 0.00231
Al3 0.00010 0.00033 0.00248
Al4 -0.00001 0.00011 0.00259
Al5 -0.21440 -0.00545 -0.00146
Al6 -0.00066 0.00026 0.00079
Al7 0.00003 0.00029 0.00247
Al8 0.00010 -0.00042 0.00246
S1 -0.00605 0.00023 -0.00215
S2 0.00015 0.00055 0.00965
K1 -0.00111 0.00006 -0.00091
K2 -0.00048 0.00009 0.00008
K3 0.00010 -0.00016 -0.00397
K4 -0.00134 0.00033 0.00065
Ti1 -0.00099 0.00037 -0.00133
Ti2 0.00211 -0.00310 0.00066
Ti3 -0.00126 -0.00084 -0.00302
Ti4 0.00254 -0.00189 -0.00342
Ti5 -0.00017 0.00103 0.00247
Ti6 -0.03417 -0.00049 -0.00137

N16 moved by -0.00002 0.01500 0.00001
N1 0.00038 -0.00113 -0.00011
N2 0.00264 0.00011 0.00230
N3 -0.00158 0.00121 -0.00042
N4 -0.00018 0.00015 -0.00196
N5 0.00008 -0.00012 -0.00338
N6 -0.00009 0.00007 -0.00290
N7 0.00000 -0.00181 0.00000
N8 0.00023 0.08989 0.02167
N9 0.00067 0.00134 -0.00174
N10 0.00034 -0.00018 0.00339
N11 -0.00440 0.00365 -0.00377
N12 0.00015 0.00008 -0.00214
N13 0.00010 -0.00005 -0.00352
N14 -0.00009 0.00016 -0.00452
N15 0.00012 0.00072 0.00063
N16 0.00007 -0.34718 0.11765
Al1 0.00021 -0.00025 0.00183
Al2 -0.00023 -0.00009 0.00317
Al3 0.00010 0.00039 0.00332
Al4 -0.00001 0.00006 0.00330
Al5 -0.00015 0.05581 -0.02604
Al6 -0.00066 0.00027 0.00170
Al7 0.00003 0.00029 0.00333
Al8 0.00010 -0.00047 0.00329
S1 0.00027 0.00238 -0.02206
S2 0.00004 -0.00403 -0.01448
K1 -0.00005 0.00220 -0.00646
K2 0.00010 0.00010 -0.00026
K3 0.00012 -0.00027 -0.00339
K4 0.00000 0.00124 0.00026
Ti1 -0.00101 0.00035 -0.00083
Ti2 0.00213 -0.00310 0.00117
Ti3 -0.00129 -0.00071 -0.00245
Ti4 0.00256 -0.00188 -0.00290
Ti5 -0.00017 0.00089 0.00347
Ti6 -0.00054 0.19983 -0.06718

N16 moved by 0.00002 -0.01500 -0.00001
N1 0.00033 -0.00091 0.00096
N2 0.00263 0.00017 0.00327
N3 -0.00155 0.00118 0.00094
N4 -0.00018 0.00015 -0.00029
N5 0.00008 -0.00011 -0.00167
N6 -0.00009 0.00008 -0.00135
N7 0.00000 -0.00282 0.00192
N8 0.00002 -0.09072 -0.01637
N9 0.00063 0.00121 -0.00023
N10 0.00032 -0.00006 0.00430
N11 -0.00435 0.00362 -0.00244
N12 0.00015 0.00009 -0.00047
N13 0.00010 -0.00007 -0.00179
N14 -0.00009 0.00018 -0.00271
N15 0.00012 0.00139 0.00265
N16 -0.00070 0.33083 -0.11405
Al1 0.00021 -0.00025 -0.00003
Al2 -0.00023 -0.00006 0.00143
Al3 0.00011 0.00026 0.00163
Al4 -0.00001 0.00016 0.00188
Al5 0.00009 -0.05741 0.01756
Al6 -0.00066 0.00026 -0.00016
Al7 0.00003 0.00028 0.00158
Al8 0.00010 -0.00036 0.00161
S1 0.00030 -0.00156 0.01720
S2 0.00002 0.00479 0.03290
K1 -0.00005 -0.00221 0.00458
K2 0.00010 0.00008 0.00039
K3 0.00012 -0.00005 -0.00462
K4 0.00001 -0.00033 0.00122
Ti1 -0.00097 0.00038 -0.00185
Ti2 0.00209 -0.00311 0.00013
Ti3 -0.00122 -0.00097 -0.00361
Ti4 0.00252 -0.00190 -0.00394
Ti5 -0.00017 0.00116 0.00148
Ti6 0.00017 -0.18350 0.05792

N16 moved by -0.00078 -0.00032 0.01498
N1 0.00026 -0.00076 0.00229
N2 0.00260 0.00028 0.00421
N3 -0.00152 0.00115 0.00148
N4 -0.00018 0.00015 0.00038
N5 0.00008 -0.00011 -0.00098
N6 -0.00009 0.00008 -0.00072
N7 0.00000 -0.00314 0.00267
N8 -0.00015 -0.00320 -0.02931
N9 0.00057 0.00133 0.00119
N10 0.00029 0.00009 0.00523
N11 -0.00432 0.00359 -0.00192
N12 0.00015 0.00009 0.00020
N13 0.00010 -0.00008 -0.00110
N14 -0.00009 0.00019 -0.00198
N15 0.00012 0.00158 0.00337
N16 0.01379 0.12186 -0.14906
Al1 0.00022 -0.00026 -0.00077
Al2 -0.00023 -0.00005 0.00073
Al3 0.00011 0.00021 0.00095
Al4 -0.00001 0.00017 0.00135
Al5 -0.01172 -0.02942 0.07133
Al6 -0.00065 0.00026 -0.00090
Al7 0.00003 0.00027 0.00088
Al8 0.00010 -0.00031 0.00094
S1 -0.00004 -0.01109 0.02696
S2 0.00004 -0.00773 0.02870
K1 -0.00010 -0.00339 -0.00275
K2 0.00007 -0.00007 -0.00011
K3 0.00013 -0.00024 -0.00678
K4 -0.00007 -0.00264 0.00249
Ti1 -0.00090 0.00028 -0.00300
Ti2 0.00207 -0.00317 -0.00049
Ti3 -0.00113 -0.00115 -0.00489
Ti4 0.00251 -0.00194 -0.00460
Ti5 -0.00017 0.00132 0.00069
Ti6 -0.00185 -0.06422 0.05332

N16 moved by 0.00078 0.00032 -0.01498
N1 0.00045 -0.00126 -0.00137
N2 0.00267 0.00001 0.00142
N3 -0.00160 0.00124 -0.00088
N4 -0.00018 0.00015 -0.00252
N5 0.00008 -0.00012 -0.00396
N6 -0.00009 0.00007 -0.00343
N7 0.00000 -0.00147 -0.00071
N8 0.00038 0.00223 0.03386
N9 0.00073 0.00122 -0.00307
N10 0.00037 -0.00033 0.00251
N11 -0.00443 0.00368 -0.00420
N12 0.00015 0.00008 -0.00270
N13 0.00010 -0.00005 -0.00410
N14 -0.00009 0.00015 -0.00512
N15 0.00012 0.00053 -0.00004
N16 -0.01348 -0.12390 0.14791
Al1 0.00021 -0.00024 0.00245
Al2 -0.00023 -0.00009 0.00375
Al3 0.00010 0.00042 0.00389
Al4 -0.00001 0.00004 0.00376
Al5 0.01077 0.02838 -0.08212
Al6 -0.00066 0.00027 0.00233
Al7 0.00003 0.00030 0.00392
Al8 0.00010 -0.00049 0.00386
S1 0.00059 0.01151 -0.03139
S2 0.00002 0.00900 -0.00986
K1 0.00000 0.00345 0.00063
K2 0.00013 0.00025 0.00020
K3 0.00012 -0.00008 -0.00134
K4 0.00008 0.00347 -0.00070
Ti1 -0.00108 0.00046 0.00026
Ti2 0.00215 -0.00304 0.00173
Ti3 -0.00138 -0.00054 -0.00124
Ti4 0.00256 -0.00183 -0.00232
Ti5 -0.00017 0.00073 0.00419
Ti6 0.00147 0.06573 -0.05560

Al1 moved by 0.01500 0.00000 0.00000
N1 0.00020 -0.00099 0.00043
N2 0.00386 0.00021 0.00284
N3 0.01208 0.00127 0.00006
N4 0.18299 0.00525 -0.00493
N5 0.00020 -0.00012 -0.00260
N6 -0.00009 0.00008 -0.00216
N7 0.00000 -0.00233 0.00095
N8 0.00013 -0.00040 0.00239
N9 0.00047 0.00126 -0.00102
N10 0.00085 -0.00010 0.00392
N11 -0.00447 0.00370 -0.00307
N12 0.02173 0.00058 -0.00122
N13 0.00124 -0.00008 -0.00267
N14 -0.00002 0.00017 -0.00366
N15 0.00011 0.00106 0.00163
N16 -0.00031 -0.00094 -0.00039
Al1 -0.24140 -0.00569 0.00501
Al2 0.00585 -0.00002 0.00241
Al3 0.00024 0.00033 0.00253
Al4 -0.00001 0.00011 0.00262
Al5 -0.00004 -0.00009 -0.00549
Al6 0.01317 0.00016 0.00081
Al7 -0.00083 0.00032 0.00250
Al8 0.00023 -0.00042 0.00249
S1 0.00028 0.00027 -0.00221
S2 0.00003 0.00053 0.00959
K1 -0.00005 0.00007 -0.00089
K2 0.00010 0.00009 0.00009
K3 0.00013 -0.00016 -0.00400
K4 0.00000 0.00035 0.00068
Ti1 -0.00073 0.00040 -0.00137
Ti2 0.00154 -0.00324 0.00039
Ti3 -0.00084 -0.00086 -0.00301
Ti4 0.00370 -0.00213 -0.00358
Ti5 -0.00016 0.00103 0.00250
Ti6 -0.00017 0.00023 -0.00155

Al1 moved by -0.01500 0.00000 0.00000
N1 0.00052 -0.00105 0.00039
N2 0.00142 0.00010 0.00273
N3 -0.01520 0.00116 -0.00092
N4 -0.18333 0.00468 -0.00446
N5 -0.00003 -0.00013 -0.00254
N6 -0.00010 0.00008 -0.00212
N7 0.00000 -0.00232 0.00097
N8 0.00013 -0.00040 0.00238
N9 0.00084 0.00129 -0.00097
N10 -0.00019 -0.00016 0.00374
N11 -0.00430 0.00358 -0.00334
N12 -0.02144 0.00094 -0.00103
N13 -0.00104 -0.00007 -0.00263
N14 -0.00017 0.00017 -0.00361
N15 0.00013 0.00106 0.00165
N16 -0.00031 -0.00094 -0.00040
Al1 0.24180 -0.00525 0.00482
Al2 -0.00630 -0.00002 0.00236
Al3 -0.00003 0.00032 0.00248
Al4 -0.00001 0.00011 0.00259
Al5 -0.00004 -0.00009 -0.00548
Al6 -0.01449 -0.00027 0.00065
Al7 0.00090 0.00031 0.00245
Al8 -0.00004 -0.00041 0.00245
S1 0.00028 0.00027 -0.00220
S2 0.00003 0.00054 0.00955
K1 -0.00005 0.00007 -0.00088
K2 0.00010 0.00009 0.00007
K3 0.00012 -0.00016 -0.00393
K4 0.00000 0.00035 0.00068
Ti1 -0.00126 0.00033 -0.00128
Ti2 0.00270 -0.00303 0.00096
Ti3 -0.00169 -0.00082 -0.00303
Ti4 0.00137 -0.00167 -0.00303
Ti5 -0.00018 0.00103 0.00247
Ti6 -0.00017 0.00023 -0.00155

Al1 moved by -0.00002 0.01500 0.00001
N1 0.00031 -0.00042 0.00032
N2 0.00259 -0.00088 0.00509
N3 -0.00137 0.02446 -0.00650
N4 -0.00015 0.09092 -0.03150
N5 0.00007 0.00882 0.00706
N6 -0.00009 -0.00126 -0.00219
N7 0.00000 -0.00241 0.00088
N8 0.00013 -0.00040 0.00237
N9 0.00066 0.00101 -0.00100
N10 0.00047 0.00320 0.00165
N11 -0.00426 -0.00769 0.00526
N12 -0.00002 0.11030 0.03129
N13 0.00011 -0.00759 -0.01247
N14 -0.00009 0.00161 -0.00366
N15 0.00012 0.00095 0.00174
N16 -0.00031 -0.00094 -0.00041
Al1 0.00027 -0.33671 0.00779
Al2 -0.00023 0.00473 -0.02816
Al3 0.00010 0.00168 -0.00018
Al4 -0.00001 -0.00010 0.00257
Al5 -0.00004 -0.00009 -0.00547
Al6 -0.00045 0.11369 -0.01049
Al7 0.00003 0.00056 0.03338
Al8 0.00010 -0.00152 0.00521
S1 0.00028 0.00027 -0.00221
S2 0.00003 0.00054 0.00953
K1 -0.00005 0.00007 -0.00086
K2 0.00010 0.00009 0.00008
K3 0.00012 -0.00016 -0.00387
K4 0.00000 0.00035 0.00068
Ti1 -0.00097 0.00093 -0.00140
Ti2 0.00185 0.00212 0.00480
Ti3 -0.00122 -0.00149 -0.00285
Ti4 0.00225 -0.00625 -0.00749
Ti5 -0.00017 0.00131 0.00253
Ti6 -0.00017 0.00022 -0.00155

Al1 moved by 0.00002 -0.01500 -0.00001
N1 0.00041 -0.00164 0.00053
N2 0.00267 0.00123 0.00045
N3 -0.00176 -0.02210 0.00589
N4 -0.00022 -0.09039 0.02761
N5 0.00010 -0.00915 -0.01222
N6 -0.00009 0.00142 -0.00208
N7 0.00000 -0.00224 0.00103
N8 0.00013 -0.00040 0.00240
N9 0.00065 0.00154 -0.00102
N10 0.00019 -0.00351 0.00604
N11 -0.00452 0.01503 -0.01192
N12 0.00034 -0.12286 -0.03877
N13 0.00009 0.00758 0.00718
N14 -0.00009 -0.00128 -0.00362
N15 0.00012 0.00117 0.00154
N16 -0.00031 -0.00095 -0.00038
Al1 0.00015 0.34913 0.00222
Al2 -0.00022 -0.00507 0.03299
Al3 0.00011 -0.00103 0.00518
Al4 -0.00001 0.00032 0.00264
Al5 -0.00004 -0.00009 -0.00550
Al6 -0.00087 -0.11336 0.01192
Al7 0.00004 -0.00003 -0.02869
Al8 0.00010 0.00071 -0.00030
S1 0.00028 0.00027 -0.00220
S2 0.00003 0.00053 0.00962
K1 -0.00005 0.00007 -0.00091
K2 0.00010 0.00009 0.00009
K3 0.00012 -0.00016 -0.00406
K4 0.00000 0.00035 0.00068
Ti1 -0.00102 -0.00018 -0.00126
Ti2 0.00241 -0.00873 -0.00325
Ti3 -0.00131 -0.00017 -0.00319
Ti4 0.00283 0.00283 0.00050
Ti5 -0.00017 0.00074 0.00244
Ti6 -0.00017 0.00023 -0.00155

Al1 moved by -0.00078 -0.00032 0.01498
N1 0.00010 -0.00031 0.00040
N2 0.00236 -0.00325 0.00164
N3 -0.00290 -0.00023 0.18008
N4 -0.00961 -0.03286 0.10508
N5 0.00008 -0.00079 -0.02538
N6 -0.00009 0.00097 -0.01838
N7 0.00000 -0.00229 -0.00815
N8 0.00013 -0.00136 0.00086
N9 0.00041 0.00148 -0.00036
N10 0.00005 0.00427 0.00120
N11 -0.00339 0.00650 0.03279
N12 -0.00100 0.03321 0.06735
N13 0.00004 0.00043 -0.00983
N14 -0.00009 -0.00048 -0.02272
N15 0.00011 -0.00021 -0.00778
N16 -0.00031 0.00014 -0.00226
Al1 0.01245 0.00992 -0.38030
Al2 -0.00057 -0.02128 0.03844
Al3 0.00009 0.00299 0.02323
Al4 -0.00001 0.00082 0.01511
Al5 -0.00004 0.00017 -0.00345
Al6 -0.00133 -0.01334 -0.07504
Al7 0.00005 0.02256 0.02151
Al8 0.00009 -0.00308 0.01680
S1 0.00028 0.00031 -0.01013
S2 0.00003 0.00050 0.00777
K1 -0.00005 0.00012 -0.00061
K2 0.00010 0.00020 0.01222
K3 0.00012 -0.00014 -0.00398
K4 0.00000 0.00034 0.00307
Ti1 -0.00079 -0.00017 -0.00214
Ti2 0.00115 0.02221 0.00605
Ti3 -0.00090 -0.00121 -0.00339
Ti4 0.00377 -0.02717 0.02422
Ti5 -0.00015 0.00118 0.01499
Ti6 -0.00016 -0.00024 0.00111

Al1 moved by 0.00078 0.00032 -0.01498
N1 0.00069 -0.00182 0.00032
N2 0.00296 0.00349 0.00420
N3 -0.00011 0.00300 -0.16056
N4 0.01001 0.03381 -0.10333
N5 0.00009 0.00064 0.02393
N6 -0.00010 -0.00076 0.01675
N7 -0.00001 0.00036 0.00863
N8 0.00013 0.00029 0.00347
N9 0.00095 0.00097 -0.00178
N10 0.00067 -0.00468 0.00671
N11 -0.00534 0.00083 -0.03618
N12 0.00128 -0.03357 -0.06643
N13 0.00016 -0.00069 0.00776
N14 -0.00009 0.00053 0.01967
N15 0.00012 0.00142 0.00975
N16 -0.00031 -0.00172 0.00092
Al1 -0.01290 -0.01082 0.36066
Al2 0.00015 0.02183 -0.03730
Al3 0.00012 -0.00306 -0.02163
Al4 0.00000 -0.00113 -0.01175
Al5 -0.00004 -0.00028 -0.00691
Al6 0.00000 0.01389 0.07285
Al7 0.00001 -0.02271 -0.01993
Al8 0.00010 0.00301 -0.01501
S1 0.00028 0.00025 0.00352
S2 0.00003 0.00056 0.01082
K1 -0.00005 0.00004 -0.00106
K2 0.00010 0.00000 -0.00857
K3 0.00012 -0.00017 -0.00388
K4 0.00000 0.00036 -0.00105
Ti1 -0.00127 0.00100 -0.00040
Ti2 0.00303 -0.02833 -0.00610
Ti3 -0.00171 -0.00036 -0.00245
Ti4 0.00125 0.02337 -0.03216
Ti5 -0.00018 -0.00019 -0.01005
Ti6 -0.00017 0.00056 -0.00344

Al2 moved by 0.01500 0.00000 0.00000
N1 0.00037 -0.00102 0.00041
N2 0.00266 0.00014 0.00277
N3 -0.00047 0.00123 0.00028
N4 0.02299 0.00009 -0.00175
N5 0.18203 -0.00472 -0.00595
N6 0.00008 0.00008 -0.00217
N7 0.00004 -0.00233 0.00095
N8 0.00013 -0.00040 0.00238
N9 0.00065 0.00128 -0.00100
N10 0.00032 -0.00012 0.00383
N11 -0.00474 0.00364 -0.00312
N12 -0.00067 0.00005 -0.00135
N13 0.02199 -0.00090 -0.00244
N14 0.00117 0.00019 -0.00362
N15 0.00003 0.00106 0.00163
N16 -0.00031 -0.00094 -0.00040
Al1 0.00628 -0.00035 0.00111
Al2 -0.25263 0.00509 0.00599
Al3 0.00590 0.00027 0.00256
Al4 0.00011 0.00011 0.00262
Al5 -0.00004 -0.00009 -0.00549
Al6 -0.00150 0.00025 0.00074
Al7 0.01367 0.00081 0.00238
Al8 -0.00091 -0.00044 0.00249
S1 0.00028 0.00027 -0.00221
S2 0.00003 0.00053 0.00957
K1 -0.00005 0.00007 -0.00088
K2 0.00010 0.00009 0.00009
K3 0.00012 -0.00016 -0.00396
K4 0.00000 0.00035 0.00068
Ti1 -0.00100 0.00037 -0.00133
Ti2 0.00221 -0.00311 0.00069
Ti3 -0.00127 -0.00084 -0.00301
Ti4 0.00262 -0.00190 -0.00343
Ti5 -0.00001 0.00104 0.00249
Ti6 -0.00017 0.00023 -0.00155

Al2 moved by -0.01500 0.00000 0.00000
N1 0.00035 -0.00102 0.00041
N2 0.00260 0.00013 0.00278
N3 -0.00266 0.00117 0.00020
N4 -0.02335 0.00015 -0.00188
N5 -0.18188 -0.00509 -0.00620
N6 -0.00027 0.00008 -0.00217
N7 -0.00005 -0.00233 0.00096
N8 0.00013 -0.00040 0.00238
N9 0.00065 0.00128 -0.00100
N10 0.00034 -0.00013 0.00384
N11 -0.00402 0.00365 -0.00311
N12 0.00096 0.00008 -0.00136
N13 -0.02178 -0.00053 -0.00254
N14 -0.00136 0.00019 -0.00360
N15 0.00020 0.00106 0.00164
N16 -0.00031 -0.00094 -0.00040
Al1 -0.00586 -0.00036 0.00120
Al2 0.25220 0.00539 0.00638
Al3 -0.00569 0.00027 0.00256
Al4 -0.00012 0.00011 0.00261
Al5 -0.00004 -0.00009 -0.00549
Al6 0.00019 0.00026 0.00080
Al7 -0.01360 0.00045 0.00239
Al8 0.00110 -0.00045 0.00246
S1 0.00028 0.00027 -0.00220
S2 0.00003 0.00053 0.00957
K1 -0.00005 0.00007 -0.00088
K2 0.00010 0.00009 0.00008
K3 0.00012 -0.00016 -0.00396
K4 0.00000 0.00035 0.00068
Ti1 -0.00098 0.00037 -0.00133
Ti2 0.00202 -0.00309 0.00065
Ti3 -0.00125 -0.00084 -0.00302
Ti4 0.00246 -0.00188 -0.00339
Ti5 -0.00033 0.00104 0.00248
Ti6 -0.00017 0.00023 -0.00155

Al2 moved by -0.00002 0.01500 0.00001
N1 0.00036 -0.00103 0.00040
N2 0.00265 0.00008 0.00268
N3 -0.00159 -0.00002 -0.00133
N4 -0.00025 0.03600 0.00337
N5 0.00002 0.08981 0.02651
N6 -0.00011 0.00951 -0.01265
N7 0.00000 -0.00405 0.00026
N8 0.00013 -0.00039 0.00240
N9 0.00065 0.00128 -0.00101
N10 0.00034 -0.00005 0.00403
N11 -0.00430 0.00539 -0.00092
N12 0.00015 -0.01449 -0.00694
N13 -0.00007 0.11729 -0.03816
N14 -0.00008 -0.00784 0.00694
N15 0.00012 0.00307 0.00111
N16 -0.00031 -0.00095 -0.00038
Al1 0.00020 0.00492 -0.02060
Al2 -0.00009 -0.35645 -0.00024
Al3 0.00011 0.00469 0.03370
Al4 -0.00001 0.00124 0.00605
Al5 -0.00004 -0.00009 -0.00551
Al6 -0.00065 0.00048 0.02275
Al7 0.00020 0.11473 0.01276
Al8 0.00009 0.00030 -0.02896
S1 0.00028 0.00027 -0.00212
S2 0.00003 0.00054 0.00959
K1 -0.00005 0.00007 -0.00089
K2 0.00010 0.00003 -0.00008
K3 0.00012 -0.00016 -0.00396
K4 0.00000 0.00035 0.00066
Ti1 -0.00100 0.00030 -0.00134
Ti2 0.00203 -0.00199 0.00032
Ti3 -0.00126 -0.00077 -0.00297
Ti4 0.00256 -0.00281 -0.00338
Ti5 -0.00017 0.00043 -0.00053
Ti6 -0.00017 0.00023 -0.00157

Al2 moved by 0.00002 -0.01500 -0.00001
N1 0.00035 -0.00101 0.00043
N2 0.00262 0.00021 0.00286
N3 -0.00153 0.00236 0.00186
N4 -0.00011 -0.03559 -0.00668
N5 0.00016 -0.09031 -0.03323
N6 -0.00008 -0.00927 0.00830
N7 0.00000 -0.00060 0.00165
N8 0.00013 -0.00041 0.00237
N9 0.00064 0.00128 -0.00099
N10 0.00032 -0.00020 0.00364
N11 -0.00446 0.00193 -0.00537
N12 0.00015 0.01460 0.00403
N13 0.00026 -0.10490 0.02817
N14 -0.00010 0.00806 -0.01413
N15 0.00012 -0.00095 0.00215
N16 -0.00031 -0.00093 -0.00042
Al1 0.00022 -0.00488 0.02231
Al2 -0.00036 0.34342 0.01262
Al3 0.00010 -0.00385 -0.02851
Al4 -0.00001 -0.00100 -0.00082
Al5 -0.00004 -0.00009 -0.00546
Al6 -0.00066 -0.00029 -0.02076
Al7 -0.00014 -0.11398 -0.00816
Al8 0.00010 -0.00107 0.03361
S1 0.00028 0.00027 -0.00230
S2 0.00003 0.00053 0.00955
K1 -0.00005 0.00007 -0.00088
K2 0.00010 0.00014 0.00026
K3 0.00012 -0.00016 -0.00396
K4 0.00000 0.00035 0.00070
Ti1 -0.00099 0.00043 -0.00132
Ti2 0.00219 -0.00424 0.00103
Ti3 -0.00125 -0.00090 -0.00306
Ti4 0.00252 -0.00094 -0.00344
Ti5 -0.00017 0.00161 0.00548
Ti6 -0.00017 0.00022 -0.00152

Al2 moved by -0.00078 -0.00032 0.01498
N1 0.00010 -0.00061 0.00049
N2 0.00239 -0.00008 0.00157
N3 -0.00182 0.00404 -0.01754
N4 -0.00131 0.00262 0.17276
N5 -0.00892 0.03206 0.10917
N6 -0.00010 -0.00052 -0.02251
N7 0.00000 -0.00478 -0.00887
N8 0.00013 -0.00128 0.00097
N9 0.00042 0.00165 -0.00070
N10 0.00007 0.00114 0.00195
N11 -0.00452 0.00071 -0.01287
N12 0.00021 -0.00331 0.02377
N13 -0.00100 -0.03935 0.06832
N14 -0.00016 0.00150 -0.01109
N15 0.00011 0.00127 -0.00712
N16 -0.00031 0.00006 -0.00212
Al1 -0.00010 -0.03100 0.03726
Al2 0.01233 0.00094 -0.38869
Al3 -0.00017 0.02281 0.03524
Al4 -0.00002 0.00016 0.01843
Al5 -0.00004 0.00015 -0.00360
Al6 -0.00059 0.03120 0.01966
Al7 -0.00069 0.00857 -0.06359
Al8 0.00016 -0.02450 0.02202
S1 0.00028 0.00031 -0.00946
S2 0.00003 0.00051 0.00787
K1 -0.00005 0.00012 -0.00061
K2 0.00010 0.00014 0.01116
K3 0.00012 -0.00015 -0.00386
K4 0.00000 0.00034 0.00288
Ti1 -0.00074 0.00010 -0.00157
Ti2 0.00238 -0.00176 0.00728
Ti3 -0.00094 -0.00133 -0.00359
Ti4 0.00296 -0.00421 0.00460
Ti5 -0.00017 0.00262 0.01149
Ti6 -0.00016 -0.00020 0.00088

Al2 moved by 0.00078 0.00032 -0.01498
N1 0.00067 -0.00150 0.00025
N2 0.00292 0.00031 0.00419
N3 -0.00130 -0.00162 0.02032
N4 0.00105 -0.00237 -0.15643
N5 0.00980 -0.03275 -0.11057
N6 -0.00008 0.00076 0.02072
N7 -0.00001 0.00249 0.00963
N8 0.00013 0.00025 0.00342
N9 0.00092 0.00081 -0.00142
N10 0.00065 -0.00152 0.00596
N11 -0.00422 0.00658 0.00889
N12 0.00010 0.00346 -0.02344
N13 0.00119 0.04011 -0.07052
N14 -0.00002 -0.00146 0.00705
N15 0.00012 0.00004 0.00931
N16 -0.00031 -0.00168 0.00087
Al1 0.00049 0.03030 -0.03810
Al2 -0.01356 -0.00145 0.37274
Al3 0.00041 -0.02328 -0.03305
Al4 0.00000 -0.00037 -0.01492
Al5 -0.00004 -0.00027 -0.00685
Al6 -0.00073 -0.03046 -0.02096
Al7 0.00075 -0.00810 0.06548
Al8 0.00002 0.02491 -0.01965
S1 0.00028 0.00024 0.00321
S2 0.00003 0.00056 0.01081
K1 -0.00005 0.00004 -0.00107
K2 0.00010 0.00006 -0.00808
K3 0.00012 -0.00016 -0.00401
K4 0.00000 0.00036 -0.00097
Ti1 -0.00130 0.00070 -0.00099
Ti2 0.00180 -0.00438 -0.00717
Ti3 -0.00165 -0.00025 -0.00227
Ti4 0.00206 0.00051 -0.01261
Ti5 -0.00017 -0.00150 -0.00645
Ti6 -0.00017 0.00055 -0.00334

Al3 moved by 0.01500 0.00000 0.00000
N1 0.00036 -0.00102 0.00041
N2 0.00264 0.00014 0.00277
N3 -0.00153 0.00120 0.00024
N4 0.00140 0.00015 -0.00115
N5 0.02339 -0.00010 -0.00325
N6 0.19676 0.00535 -0.00586
N7 0.00111 -0.00234 0.00092
N8 0.00013 -0.00040 0.00238
N9 0.00065 0.00128 -0.00100
N10 0.00033 -0.00012 0.00383
N11 -0.00443 0.00364 -0.00312
N12 -0.00038 0.00007 -0.00132
N13 -0.00065 -0.00005 -0.00271
N14 0.02077 0.00062 -0.00350
N15 0.00150 0.00105 0.00167
N16 -0.00031 -0.00094 -0.00040
Al1 0.00035 -0.00025 0.00091
Al2 0.00557 0.00003 0.00256
Al3 -0.26746 -0.00541 0.00665
Al4 0.00597 0.00017 0.00264
Al5 -0.00004 -0.00009 -0.00549
Al6 -0.00051 0.00026 0.00080
Al7 -0.00071 0.00028 0.00247
Al8 0.01384 -0.00057 0.00237
S1 0.00028 0.00027 -0.00221
S2 0.00003 0.00053 0.00957
K1 -0.00005 0.00007 -0.00088
K2 0.00011 0.00009 0.00008
K3 0.00012 -0.00016 -0.00396
K4 0.00000 0.00035 0.00068
Ti1 -0.00100 0.00037 -0.00133
Ti2 0.00212 -0.00310 0.00067
Ti3 -0.00126 -0.00084 -0.00301
Ti4 0.00255 -0.00189 -0.00341
Ti5 -0.00147 0.00106 0.00246
Ti6 -0.00017 0.00023 -0.00155

Al3 moved by -0.01500 0.00000 0.00000
N1 0.00035 -0.00102 0.00041
N2 0.00263 0.00014 0.00277
N3 -0.00159 0.00120 0.00024
N4 -0.00176 0.00016 -0.00115
N5 -0.02322 -0.00006 -0.00316
N6 -0.19694 0.00499 -0.00560
N7 -0.00111 -0.00232 0.00093
N8 0.00013 -0.00040 0.00238
N9 0.00065 0.00128 -0.00100
N10 0.00033 -0.00012 0.00383
N11 -0.00432 0.00364 -0.00312
N12 0.00068 0.00008 -0.00133
N13 0.00086 -0.00003 -0.00271
N14 -0.02096 0.00099 -0.00341
N15 -0.00126 0.00104 0.00167
N16 -0.00031 -0.00094 -0.00040
Al1 0.00008 -0.00025 0.00092
Al2 -0.00602 0.00002 0.00254
Al3 0.26766 -0.00512 0.00626
Al4 -0.00599 0.00017 0.00262
Al5 -0.00004 -0.00009 -0.00549
Al6 -0.00080 0.00026 0.00081
Al7 0.00078 0.00030 0.00244
Al8 -0.01365 -0.00094 0.00236
S1 0.00028 0.00027 -0.00221
S2 0.00003 0.00053 0.00957
K1 -0.00005 0.00007 -0.00088
K2 0.00010 0.00009 0.00009
K3 0.00012 -0.00016 -0.00396
K4 0.00000 0.00035 0.00068
Ti1 -0.00099 0.00037 -0.00133
Ti2 0.00210 -0.00310 0.00066
Ti3 -0.00125 -0.00084 -0.00302
Ti4 0.00253 -0.00189 -0.00341
Ti5 0.00113 0.00104 0.00251
Ti6 -0.00017 0.00023 -0.00155

Al3 moved by -0.00002 0.01500 0.00001
N1 0.00032 -0.00098 0.00045
N2 0.00259 0.00022 0.00255
N3 -0.00158 0.00107 -0.00125
N4 -0.00018 -0.00136 -0.00163
N5 0.00003 0.03448 -0.01112
N6 -0.00021 0.09298 -0.02888
N7 -0.00003 0.01911 0.01122
N8 0.00013 -0.00046 0.00230
N9 0.00062 0.00134 -0.00097
N10 0.00030 -0.00007 0.00364
N11 -0.00441 0.00374 -0.00524
N12 0.00015 0.00243 -0.00535
N13 0.00010 -0.01371 0.00016
N14 -0.00023 0.10031 0.01512
N15 0.00011 -0.00876 0.00094
N16 -0.00031 -0.00087 -0.00051
Al1 0.00022 0.00112 0.00389
Al2 -0.00023 0.00394 0.02538
Al3 0.00027 -0.33825 0.01565
Al4 -0.00001 0.00276 -0.03467
Al5 -0.00004 -0.00008 -0.00536
Al6 -0.00066 -0.00086 0.00281
Al7 0.00004 0.00087 -0.01632
Al8 0.00027 0.10804 -0.00719
S1 0.00028 0.00025 -0.00277
S2 0.00003 0.00053 0.00947
K1 -0.00005 0.00007 -0.00087
K2 0.00010 0.00047 0.00099
K3 0.00012 -0.00016 -0.00396
K4 0.00000 0.00034 0.00075
Ti1 -0.00096 0.00032 -0.00137
Ti2 0.00216 -0.00335 0.00169
Ti3 -0.00121 -0.00090 -0.00311
Ti4 0.00258 -0.00176 -0.00250
Ti5 -0.00014 -0.00312 0.03742
Ti6 -0.00017 0.00020 -0.00140

Al3 moved by 0.00002 -0.01500 -0.00001
N1 0.00040 -0.00106 0.00037
N2 0.00267 0.00006 0.00300
N3 -0.00155 0.00132 0.00184
N4 -0.00018 0.00175 -0.00048
N5 0.00014 -0.03479 0.00515
N6 0.00000 -0.09261 0.02305
N7 0.00003 -0.02373 -0.00951
N8 0.00013 -0.00035 0.00245
N9 0.00068 0.00121 -0.00104
N10 0.00037 -0.00018 0.00403
N11 -0.00435 0.00354 -0.00089
N12 0.00015 -0.00234 0.00279
N13 0.00010 0.01362 -0.00562
N14 0.00007 -0.11218 -0.02656
N15 0.00012 0.01099 0.00225
N16 -0.00031 -0.00100 -0.00031
Al1 0.00021 -0.00159 -0.00225
Al2 -0.00022 -0.00461 -0.02100
Al3 -0.00006 0.35130 -0.00326
Al4 0.00000 -0.00273 0.04003
Al5 -0.00004 -0.00010 -0.00559
Al6 -0.00066 0.00134 -0.00131
Al7 0.00003 0.00003 0.02149
Al8 -0.00008 -0.10889 0.01165
S1 0.00028 0.00029 -0.00174
S2 0.00003 0.00054 0.00965
K1 -0.00005 0.00007 -0.00090
K2 0.00010 -0.00030 -0.00069
K3 0.00012 -0.00016 -0.00396
K4 0.00000 0.00036 0.00064
Ti1 -0.00103 0.00041 -0.00128
Ti2 0.00206 -0.00285 -0.00041
Ti3 -0.00131 -0.00077 -0.00291
Ti4 0.00250 -0.00201 -0.00437
Ti5 -0.00020 0.00508 -0.03267
Ti6 -0.00017 0.00025 -0.00167

Al3 moved by -0.00078 -0.00032 0.01498
N1 0.00012 -0.00070 0.00056
N2 0.00239 0.00037 0.00139
N3 -0.00170 0.00160 -0.01260
N4 -0.00024 -0.00418 -0.02064
N5 -0.00109 -0.00426 0.16637
N6 -0.01008 -0.04024 0.10845
N7 -0.00003 -0.01029 -0.01548
N8 0.00013 -0.00124 0.00103
N9 0.00044 0.00170 -0.00076
N10 0.00009 0.00060 0.00227
N11 -0.00457 0.00321 -0.01557
N12 0.00018 0.00428 -0.01416
N13 0.00013 0.00381 0.02174
N14 -0.00124 0.03745 0.06250
N15 0.00004 0.00075 -0.00181
N16 -0.00031 0.00002 -0.00205
Al1 0.00023 -0.00297 0.02181
Al2 -0.00054 0.03102 0.03557
Al3 0.01380 0.01718 -0.37100
Al4 -0.00032 -0.01881 0.03247
Al5 -0.00004 0.00015 -0.00368
Al6 -0.00064 0.00297 0.01518
Al7 0.00009 -0.03113 0.02140
Al8 -0.00063 -0.01093 -0.06237
S1 0.00028 0.00033 -0.00917
S2 0.00003 0.00051 0.00794
K1 -0.00005 0.00011 -0.00063
K2 0.00010 -0.00015 0.01032
K3 0.00012 -0.00015 -0.00387
K4 0.00000 0.00036 0.00280
Ti1 -0.00076 0.00008 -0.00156
Ti2 0.00243 -0.00355 0.00744
Ti3 -0.00096 -0.00126 -0.00359
Ti4 0.00288 -0.00234 0.00330
Ti5 -0.00014 0.02583 0.01559
Ti6 -0.00016 -0.00019 0.00078

Al3 moved by 0.00078 0.00032 -0.01498
N1 0.00064 -0.00140 0.00019
N2 0.00292 -0.00014 0.00436
N3 -0.00141 0.00081 0.01512
N4 -0.00011 0.00449 0.02084
N5 0.00134 0.00406 -0.15340
N6 0.01067 0.04110 -0.10970
N7 0.00003 0.00792 0.01671
N8 0.00013 0.00024 0.00340
N9 0.00090 0.00078 -0.00135
N10 0.00061 -0.00096 0.00561
N11 -0.00417 0.00408 0.01133
N12 0.00011 -0.00412 0.01399
N13 0.00007 -0.00396 -0.02425
N14 0.00104 -0.03793 -0.06662
N15 0.00019 0.00066 0.00395
N16 -0.00031 -0.00167 0.00085
Al1 0.00019 0.00247 -0.02279
Al2 0.00006 -0.03088 -0.03306
Al3 -0.01445 -0.01694 0.35572
Al4 0.00034 0.01914 -0.02879
Al5 -0.00004 -0.00028 -0.00683
Al6 -0.00068 -0.00244 -0.01636
Al7 -0.00002 0.03141 -0.01881
Al8 0.00082 0.01054 0.06484
S1 0.00028 0.00022 0.00312
S2 0.00003 0.00056 0.01079
K1 -0.00005 0.00004 -0.00107
K2 0.00010 0.00036 -0.00756
K3 0.00012 -0.00016 -0.00400
K4 0.00000 0.00034 -0.00095
Ti1 -0.00128 0.00071 -0.00101
Ti2 0.00176 -0.00260 -0.00719
Ti3 -0.00162 -0.00034 -0.00229
Ti4 0.00215 -0.00137 -0.01118
Ti5 -0.00021 -0.02536 -0.01031
Ti6 -0.00017 0.00054 -0.00331

Al4 moved by 0.01500 0.00000 0.00000
N1 0.00036 -0.00102 0.00041
N2 0.00263 0.00014 0.00278
N3 -0.00156 0.00120 0.00025
N4 -0.00012 0.00015 -0.00114
N5 0.00166 -0.00012 -0.00254
N6 0.02220 0.00002 -0.00270
N7 0.23095 -0.00792 -0.00290
N8 0.00013 -0.00040 0.00239
N9 0.00065 0.00128 -0.00100
N10 0.00033 -0.00012 0.00383
N11 -0.00438 0.00364 -0.00311
N12 0.00007 0.00008 -0.00132
N13 -0.00057 -0.00005 -0.00267
N14 -0.00179 0.00011 -0.00368
N15 0.02211 0.00019 0.00194
N16 -0.00031 -0.00094 -0.00040
Al1 0.00022 -0.00025 0.00091
Al2 -0.00011 -0.00007 0.00230
Al3 0.00609 0.00024 0.00269
Al4 -0.30122 0.00607 0.00675
Al5 -0.00005 -0.00009 -0.00549
Al6 -0.00065 0.00026 0.00079
Al7 0.00018 0.00029 0.00248
Al8 -0.00038 -0.00043 0.00242
S1 0.00026 0.00027 -0.00220
S2 0.00003 0.00053 0.00957
K1 -0.00005 0.00007 -0.00088
K2 0.00343 0.00007 0.00003
K3 0.00012 -0.00016 -0.00396
K4 0.00000 0.00035 0.00068
Ti1 -0.00099 0.00037 -0.00133
Ti2 0.00211 -0.00310 0.00066
Ti3 -0.00126 -0.00084 -0.00301
Ti4 0.00254 -0.00189 -0.00342
Ti5 0.01756 0.00178 0.00241
Ti6 -0.00017 0.00023 -0.00155

Al4 moved by -0.01500 0.00000 0.00000
N1 0.00036 -0.00102 0.00041
N2 0.00263 0.00014 0.00277
N3 -0.00157 0.00120 0.00024
N4 -0.00023 0.00015 -0.00115
N5 -0.00149 -0.00012 -0.00255
N6 -0.02238 0.00005 -0.00277
N7 -0.23096 -0.00815 -0.00294
N8 0.00013 -0.00040 0.00239
N9 0.00065 0.00128 -0.00100
N10 0.00033 -0.00012 0.00383
N11 -0.00438 0.00364 -0.00312
N12 0.00023 0.00008 -0.00132
N13 0.00077 -0.00005 -0.00267
N14 0.00161 0.00014 -0.00369
N15 -0.02188 0.00051 0.00182
N16 -0.00031 -0.00094 -0.00040
Al1 0.00021 -0.00025 0.00092
Al2 -0.00034 -0.00007 0.00231
Al3 -0.00588 0.00024 0.00272
Al4 0.30121 0.00636 0.00687
Al5 -0.00003 -0.00009 -0.00549
Al6 -0.00067 0.00026 0.00080
Al7 -0.00011 0.00029 0.00248
Al8 0.00057 -0.00042 0.00246
S1 0.00031 0.00027 -0.00220
S2 0.00003 0.00053 0.00957
K1 -0.00005 0.00007 -0.00088
K2 -0.00323 0.00006 0.00007
K3 0.00012 -0.00016 -0.00396
K4 0.00000 0.00035 0.00068
Ti1 -0.00099 0.00037 -0.00133
Ti2 0.00211 -0.00310 0.00067
Ti3 -0.00126 -0.00084 -0.00301
Ti4 0.00254 -0.00189 -0.00341
Ti5 -0.01790 0.00134 0.00241
Ti6 -0.00017 0.00023 -0.00155

Al4 moved by -0.00002 0.01500 0.00001
N1 0.00034 -0.00100 0.00043
N2 0.00262 0.00015 0.00272
N3 -0.00157 0.00122 -0.00035
N4 -0.00018 0.00002 -0.00208
N5 0.00008 -0.00112 -0.00455
N6 -0.00014 0.03144 0.00492
N7 -0.00018 0.05959 0.04732
N8 0.00013 -0.00035 0.00244
N9 0.00064 0.00129 -0.00098
N10 0.00032 -0.00008 0.00377
N11 -0.00439 0.00361 -0.00364
N12 0.00015 0.00018 -0.00175
N13 0.00010 0.00222 -0.00191
N14 -0.00009 -0.00681 -0.00955
N15 -0.00004 0.10707 -0.04730
N16 -0.00031 -0.00099 -0.00034
Al1 0.00021 -0.00046 0.00183
Al2 -0.00023 0.00104 0.00252
Al3 0.00010 0.00325 -0.01653
Al4 0.00019 -0.33805 0.00313
Al5 -0.00004 -0.00004 -0.00558
Al6 -0.00066 0.00049 0.00142
Al7 0.00003 -0.00054 0.00360
Al8 0.00010 0.00033 0.02163
S1 0.00028 0.00043 -0.00172
S2 0.00003 0.00054 0.00963
K1 -0.00005 0.00007 -0.00089
K2 0.00010 -0.00338 -0.00474
K3 0.00012 -0.00016 -0.00397
K4 0.00000 0.00044 0.00076
Ti1 -0.00098 0.00035 -0.00135
Ti2 0.00212 -0.00311 0.00096
Ti3 -0.00124 -0.00086 -0.00305
Ti4 0.00255 -0.00192 -0.00311
Ti5 0.00005 0.14483 0.00792
Ti6 -0.00017 0.00023 -0.00161

Al4 moved by 0.00002 -0.01500 -0.00001
N1 0.00037 -0.00104 0.00040
N2 0.00265 0.00013 0.00284
N3 -0.00156 0.00117 0.00095
N4 -0.00018 0.00028 -0.00007
N5 0.00009 0.00083 -0.00035
N6 -0.00005 -0.03126 -0.01016
N7 0.00021 -0.06474 -0.04687
N8 0.00013 -0.00046 0.00231
N9 0.00066 0.00125 -0.00103
N10 0.00035 -0.00016 0.00391
N11 -0.00437 0.00367 -0.00248
N12 0.00015 -0.00002 -0.00075
N13 0.00011 -0.00229 -0.00331
N14 -0.00009 0.00720 0.00234
N15 0.00026 -0.09324 0.04542
N16 -0.00031 -0.00088 -0.00047
Al1 0.00021 -0.00004 -0.00015
Al2 -0.00023 -0.00121 0.00192
Al3 0.00011 -0.00222 0.02131
Al4 -0.00021 0.32665 0.00981
Al5 -0.00004 -0.00014 -0.00538
Al6 -0.00066 0.00004 0.00001
Al7 0.00003 0.00114 0.00123
Al8 0.00009 -0.00136 -0.01650
S1 0.00028 0.00012 -0.00276
S2 0.00003 0.00053 0.00950
K1 -0.00005 0.00007 -0.00087
K2 0.00010 0.00349 0.00516
K3 0.00012 -0.00016 -0.00395
K4 0.00000 0.00026 0.00063
Ti1 -0.00101 0.00038 -0.00131
Ti2 0.00210 -0.00309 0.00031
Ti3 -0.00128 -0.00081 -0.00297
Ti4 0.00252 -0.00185 -0.00377
Ti5 -0.00039 -0.14255 -0.00346
Ti6 -0.00017 0.00022 -0.00146

Al4 moved by -0.00078 -0.00032 0.01498
N1 0.00019 -0.00080 0.00052
N2 0.00246 0.00033 0.00175
N3 -0.00167 0.00120 -0.00886
N4 -0.00018 -0.00066 -0.01237
N5 -0.00001 0.00532 -0.01930
N6 -0.00121 0.00596 0.15236
N7 -0.01157 0.02774 0.09644
N8 0.00013 -0.00102 0.00144
N9 0.00050 0.00158 -0.00084
N10 0.00016 0.00037 0.00275
N11 -0.00452 0.00362 -0.01212
N12 0.00016 0.00086 -0.01250
N13 0.00014 -0.00523 -0.01157
N14 0.00002 -0.00445 0.03250
N15 -0.00096 -0.04025 0.05599
N16 -0.00031 -0.00019 -0.00165
Al1 0.00023 -0.00029 0.01389
Al2 -0.00023 0.00333 0.01864
Al3 -0.00022 -0.03722 0.03260
Al4 0.01519 0.00312 -0.34217
Al5 -0.00004 0.00011 -0.00411
Al6 -0.00064 0.00029 0.01293
Al7 0.00003 -0.00322 0.01092
Al8 0.00011 0.03637 0.01552
S1 0.00029 0.00040 -0.00791
S2 0.00003 0.00052 0.00840
K1 -0.00005 0.00010 -0.00070
K2 -0.00008 -0.00667 0.02627
K3 0.00012 -0.00016 -0.00389
K4 0.00000 0.00038 0.00179
Ti1 -0.00082 0.00016 -0.00150
Ti2 0.00235 -0.00346 0.00553
Ti3 -0.00104 -0.00113 -0.00342
Ti4 0.00279 -0.00218 0.00137
Ti5 -0.00116 0.01521 -0.04880
Ti6 -0.00017 -0.00012 0.00011

Al4 moved by 0.00078 0.00032 -0.01498
N1 0.00054 -0.00126 0.00029
N2 0.00282 -0.00007 0.00387
N3 -0.00146 0.00120 0.00997
N4 -0.00018 0.00096 0.01084
N5 0.00018 -0.00555 0.01500
N6 0.00110 -0.00549 -0.14130
N7 0.01237 -0.03169 -0.09388
N8 0.00013 0.00016 0.00323
N9 0.00081 0.00095 -0.00120
N10 0.00052 -0.00065 0.00499
N11 -0.00423 0.00366 0.00650
N12 0.00014 -0.00069 0.01062
N13 0.00006 0.00511 0.00705
N14 -0.00019 0.00466 -0.03861
N15 0.00116 0.04341 -0.05317
N16 -0.00031 -0.00162 0.00073
Al1 0.00020 -0.00021 -0.01291
Al2 -0.00022 -0.00346 -0.01483
Al3 0.00039 0.03752 -0.02787
Al4 -0.01606 -0.00461 0.33057
Al5 -0.00004 -0.00028 -0.00672
Al6 -0.00068 0.00024 -0.01219
Al7 0.00004 0.00378 -0.00677
Al8 0.00008 -0.03685 -0.01108
S1 0.00028 0.00014 0.00304
S2 0.00003 0.00055 0.01062
K1 -0.00005 0.00004 -0.00104
K2 0.00030 0.00707 -0.02582
K3 0.00012 -0.00016 -0.00402
K4 0.00000 0.00032 -0.00028
Ti1 -0.00118 0.00059 -0.00114
Ti2 0.00187 -0.00273 -0.00453
Ti3 -0.00149 -0.00052 -0.00256
Ti4 0.00228 -0.00158 -0.00852
Ti5 0.00083 -0.01357 0.05415
Ti6 -0.00017 0.00055 -0.00304

Al5 moved by 0.01500 0.00000 0.00000
N1 0.00036 -0.00102 0.00042
N2 0.00263 0.00014 0.00278
N3 -0.00156 0.00120 0.00025
N4 -0.00018 0.00015 -0.00113
N5 0.00008 -0.00012 -0.00254
N6 -0.00009 0.00007 -0.00213
N7 -0.00003 -0.00233 0.00097
N8 0.01668 0.00010 0.00254
N9 0.00065 0.00128 -0.00100
N10 0.00033 -0.00012 0.00383
N11 -0.00438 0.00364 -0.00311
N12 0.00015 0.00009 -0.00131
N13 0.00010 -0.00006 -0.00267
N14 -0.00009 0.00017 -0.00362
N15 0.00017 0.00106 0.00165
N16 0.21404 0.00442 -0.00448
Al1 0.00021 -0.00025 0.00091
Al2 -0.00023 -0.00007 0.00231
Al3 0.00010 0.00033 0.00248
Al4 -0.00002 0.00011 0.00259
Al5 -0.24688 -0.00577 -0.00128
Al6 -0.00066 0.00026 0.00078
Al7 0.00003 0.00029 0.00247
Al8 0.00010 -0.00042 0.00246
S1 0.00543 0.00027 -0.00261
S2 -0.00033 0.00054 0.00961
K1 -0.00218 0.00009 -0.00080
K2 0.00174 0.00009 0.00009
K3 0.00011 -0.00016 -0.00397
K4 0.00389 0.00035 0.00072
Ti1 -0.00099 0.00037 -0.00133
Ti2 0.00211 -0.00310 0.00066
Ti3 -0.00126 -0.00084 -0.00302
Ti4 0.00254 -0.00189 -0.00342
Ti5 -0.00017 0.00103 0.00247
Ti6 0.00757 0.00003 -0.00160

Al5 moved by -0.01500 0.00000 0.00000
N1 0.00035 -0.00102 0.00041
N2 0.00263 0.00014 0.00278
N3 -0.00156 0.00120 0.00025
N4 -0.00018 0.00015 -0.00114
N5 0.00008 -0.00012 -0.00254
N6 -0.00009 0.00007 -0.00213
N7 0.00003 -0.00232 0.00097
N8 -0.01642 0.00051 0.00266
N9 0.00065 0.00128 -0.00100
N10 0.00033 -0.00012 0.00383
N11 -0.00438 0.00364 -0.00311
N12 0.00015 0.00009 -0.00131
N13 0.00010 -0.00006 -0.00267
N14 -0.00009 0.00017 -0.00363
N15 0.00006 0.00106 0.00165
N16 -0.21466 0.00414 -0.00433
Al1 0.00021 -0.00025 0.00091
Al2 -0.00023 -0.00007 0.00231
Al3 0.00011 0.00033 0.00248
Al4 0.00000 0.00011 0.00259
Al5 0.24679 -0.00569 -0.00159
Al6 -0.00066 0.00026 0.00079
Al7 0.00003 0.00029 0.00247
Al8 0.00010 -0.00042 0.00246
S1 -0.00486 0.00026 -0.00254
S2 0.00039 0.00054 0.00959
K1 0.00207 0.00009 -0.00080
K2 -0.00154 0.00009 0.00009
K3 0.00014 -0.00016 -0.00397
K4 -0.00389 0.00028 0.00071
Ti1 -0.00099 0.00037 -0.00133
Ti2 0.00211 -0.00310 0.00066
Ti3 -0.00126 -0.00084 -0.00302
Ti4 0.00254 -0.00189 -0.00342
Ti5 -0.00017 0.00103 0.00247
Ti6 -0.00791 -0.00012 -0.00160

Al5 moved by -0.00002 0.01500 0.00001
N1 0.00035 -0.00103 0.00049
N2 0.00263 0.00015 0.00279
N3 -0.00157 0.00120 0.00009
N4 -0.00018 0.00015 -0.00134
N5 0.00008 -0.00012 -0.00275
N6 -0.00009 0.00006 -0.00232
N7 0.00000 -0.00221 0.00068
N8 -0.00006 0.10006 0.02191
N9 0.00065 0.00131 -0.00097
N10 0.00033 -0.00011 0.00385
N11 -0.00438 0.00364 -0.00327
N12 0.00015 0.00008 -0.00151
N13 0.00010 -0.00006 -0.00288
N14 -0.00009 0.00018 -0.00384
N15 0.00012 0.00096 0.00149
N16 -0.00050 0.05594 -0.02894
Al1 0.00021 -0.00025 0.00114
Al2 -0.00023 -0.00008 0.00252
Al3 0.00010 0.00034 0.00270
Al4 -0.00001 0.00017 0.00279
Al5 0.00020 -0.27862 0.01088
Al6 -0.00066 0.00026 0.00101
Al7 0.00003 0.00029 0.00268
Al8 0.00010 -0.00042 0.00266
S1 0.00028 0.01841 -0.00594
S2 0.00003 -0.00084 0.00464
K1 -0.00005 -0.00498 -0.00179
K2 0.00010 0.00039 -0.00015
K3 0.00012 -0.00020 -0.00419
K4 0.00004 0.01943 0.00208
Ti1 -0.00099 0.00034 -0.00138
Ti2 0.00212 -0.00311 0.00074
Ti3 -0.00125 -0.00083 -0.00308
Ti4 0.00254 -0.00189 -0.00334
Ti5 -0.00017 0.00087 0.00268
Ti6 -0.00007 0.09045 -0.00013

Al5 moved by 0.00002 -0.01500 -0.00001
N1 0.00036 -0.00101 0.00034
N2 0.00264 0.00013 0.00277
N3 -0.00156 0.00120 0.00041
N4 -0.00018 0.00015 -0.00094
N5 0.00008 -0.00012 -0.00233
N6 -0.00009 0.00009 -0.00194
N7 0.00000 -0.00244 0.00124
N8 0.00034 -0.11329 -0.02143
N9 0.00065 0.00124 -0.00102
N10 0.00034 -0.00013 0.00382
N11 -0.00438 0.00364 -0.00295
N12 0.00015 0.00009 -0.00112
N13 0.00010 -0.00006 -0.00246
N14 -0.00009 0.00017 -0.00342
N15 0.00012 0.00116 0.00180
N16 -0.00015 -0.05730 0.02645
Al1 0.00021 -0.00025 0.00069
Al2 -0.00023 -0.00007 0.00210
Al3 0.00010 0.00032 0.00227
Al4 -0.00001 0.00006 0.00240
Al5 -0.00028 0.29097 -0.01497
Al6 -0.00066 0.00026 0.00057
Al7 0.00003 0.00029 0.00226
Al8 0.00010 -0.00041 0.00227
S1 0.00028 -0.01783 0.00076
S2 0.00003 0.00192 0.01458
K1 -0.00005 0.00514 0.00016
K2 0.00010 -0.00022 0.00035
K3 0.00012 -0.00012 -0.00375
K4 -0.00003 -0.01869 -0.00038
Ti1 -0.00100 0.00040 -0.00128
Ti2 0.00211 -0.00309 0.00059
Ti3 -0.00127 -0.00084 -0.00296
Ti4 0.00253 -0.00188 -0.00349
Ti5 -0.00017 0.00119 0.00228
Ti6 -0.00026 -0.09073 -0.00369

Al5 moved by -0.00078 -0.00032 0.01498
N1 0.00050 -0.00140 -0.00213
N2 0.00270 -0.00006 0.00087
N3 -0.00162 0.00126 -0.00090
N4 -0.00018 0.00015 -0.00257
N5 0.00008 -0.00012 -0.00401
N6 -0.00009 0.00008 -0.00347
N7 0.00000 -0.00144 -0.00075
N8 -0.00076 0.02479 0.04192
N9 0.00077 0.00124 -0.00402
N10 0.00040 -0.00045 0.00199
N11 -0.00445 0.00370 -0.00422
N12 0.00015 0.00008 -0.00275
N13 0.00010 -0.00005 -0.00414
N14 -0.00009 0.00014 -0.00517
N15 0.00011 0.00053 -0.00014
N16 -0.01118 -0.02316 0.07610
Al1 0.00021 -0.00024 0.00249
Al2 -0.00023 -0.00009 0.00380
Al3 0.00010 0.00043 0.00393
Al4 -0.00001 0.00001 0.00380
Al5 0.01253 0.01886 -0.24689
Al6 -0.00066 0.00028 0.00237
Al7 0.00003 0.00030 0.00397
Al8 0.00010 -0.00051 0.00390
S1 0.00001 -0.00217 0.08684
S2 0.00006 -0.00112 -0.02380
K1 0.00005 0.00118 0.02749
K2 0.00002 0.00006 -0.00103
K3 0.00012 -0.00016 -0.00077
K4 -0.00020 -0.00095 -0.00141
Ti1 -0.00112 0.00049 0.00093
Ti2 0.00215 -0.00299 0.00196
Ti3 -0.00144 -0.00038 -0.00044
Ti4 0.00256 -0.00179 -0.00208
Ti5 -0.00017 0.00078 0.00428
Ti6 -0.00054 -0.01736 0.04405

Al5 moved by 0.00078 0.00032 -0.01498
N1 0.00020 -0.00060 0.00322
N2 0.00257 0.00035 0.00488
N3 -0.00150 0.00113 0.00163
N4 -0.00018 0.00015 0.00057
N5 0.00008 -0.00011 -0.00079
N6 -0.00009 0.00008 -0.00054
N7 0.00000 -0.00324 0.00286
N8 0.00100 -0.02651 -0.03788
N9 0.00052 0.00131 0.00234
N10 0.00026 0.00023 0.00587
N11 -0.00430 0.00356 -0.00177
N12 0.00015 0.00009 0.00040
N13 0.00010 -0.00008 -0.00090
N14 -0.00009 0.00019 -0.00176
N15 0.00012 0.00163 0.00363
N16 0.01140 0.02297 -0.07770
Al1 0.00022 -0.00027 -0.00098
Al2 -0.00023 -0.00005 0.00054
Al3 0.00011 0.00019 0.00076
Al4 -0.00001 0.00021 0.00119
Al5 -0.01348 -0.01946 0.23036
Al6 -0.00065 0.00025 -0.00111
Al7 0.00003 0.00027 0.00068
Al8 0.00010 -0.00029 0.00074
S1 0.00061 0.00268 -0.08480
S2 0.00000 0.00217 0.04144
K1 -0.00016 -0.00103 -0.02973
K2 0.00018 0.00012 0.00088
K3 0.00013 -0.00016 -0.00771
K4 0.00020 0.00164 0.00314
Ti1 -0.00085 0.00024 -0.00382
Ti2 0.00206 -0.00322 -0.00083
Ti3 -0.00106 -0.00134 -0.00585
Ti4 0.00251 -0.00199 -0.00495
Ti5 -0.00017 0.00129 0.00043
Ti6 0.00022 0.01753 -0.04445

Al6 moved by 0.01500 0.00000 0.00000
N1 0.00006 -0.00101 0.00044
N2 0.00304 0.00023 0.00279
N3 -0.00153 0.00119 0.00027
N4 0.02144 0.00066 -0.00104
N5 0.00120 -0.00013 -0.00254
N6 -0.00004 0.00007 -0.00216
N7 0.00000 -0.00232 0.00095
N8 0.00013 -0.00040 0.00239
N9 0.00060 0.00129 -0.00102
N10 0.00160 -0.00011 0.00396
N11 0.00960 0.00376 -0.00312
N12 0.18472 0.00522 -0.00511
N13 0.00022 -0.00006 -0.00274
N14 -0.00008 0.00017 -0.00367
N15 0.00011 0.00106 0.00163
N16 -0.00031 -0.00094 -0.00039
Al1 0.01404 -0.00035 0.00092
Al2 -0.00107 -0.00004 0.00234
Al3 0.00025 0.00033 0.00252
Al4 0.00000 0.00011 0.00262
Al5 -0.00004 -0.00009 -0.00549
Al6 -0.24419 -0.00524 0.00477
Al7 0.00621 0.00034 0.00257
Al8 0.00023 -0.00042 0.00250
S1 0.00028 0.00027 -0.00221
S2 0.00003 0.00053 0.00960
K1 -0.00005 0.00007 -0.00089
K2 0.00010 0.00009 0.00010
K3 0.00013 -0.00016 -0.00401
K4 0.00000 0.00035 0.00068
Ti1 -0.00072 0.00036 -0.00135
Ti2 0.00331 -0.00330 0.00054
Ti3 -0.00083 -0.00082 -0.00304
Ti4 0.00191 -0.00204 -0.00375
Ti5 -0.00016 0.00103 0.00250
Ti6 -0.00017 0.00023 -0.00155

Al6 moved by -0.01500 0.00000 0.00000
N1 0.00066 -0.00104 0.00040
N2 0.00222 0.00004 0.00276
N3 -0.00160 0.00122 0.00004
N4 -0.02179 0.00100 -0.00086
N5 -0.00104 -0.00013 -0.00249
N6 -0.00015 0.00007 -0.00212
N7 0.00000 -0.00232 0.00097
N8 0.00013 -0.00040 0.00238
N9 0.00071 0.00125 -0.00099
N10 -0.00092 -0.00010 0.00373
N11 -0.01835 0.00355 -0.00446
N12 -0.18440 0.00465 -0.00462
N13 -0.00002 -0.00007 -0.00267
N14 -0.00011 0.00017 -0.00361
N15 0.00012 0.00106 0.00165
N16 -0.00031 -0.00094 -0.00040
Al1 -0.01362 -0.00079 0.00079
Al2 0.00062 -0.00005 0.00229
Al3 -0.00004 0.00033 0.00247
Al4 -0.00001 0.00011 0.00259
Al5 -0.00004 -0.00009 -0.00548
Al6 0.24286 -0.00476 0.00478
Al7 -0.00614 0.00034 0.00252
Al8 -0.00004 -0.00042 0.00245
S1 0.00028 0.00027 -0.00220
S2 0.00003 0.00054 0.00955
K1 -0.00005 0.00007 -0.00087
K2 0.00010 0.00009 0.00007
K3 0.00012 -0.00016 -0.00392
K4 0.00000 0.00035 0.00068
Ti1 -0.00127 0.00038 -0.00132
Ti2 0.00091 -0.00292 0.00103
Ti3 -0.00169 -0.00085 -0.00298
Ti4 0.00318 -0.00180 -0.00306
Ti5 -0.00017 0.00103 0.00247
Ti6 -0.00017 0.00023 -0.00155

Al6 moved by -0.00002 0.01500 0.00001
N1 0.00041 -0.00127 0.00046
N2 0.00282 0.00328 0.00059
N3 -0.00153 -0.01007 0.00850
N4 -0.00034 0.11091 0.03173
N5 0.00010 -0.00785 -0.01222
N6 -0.00010 0.00146 -0.00209
N7 0.00000 -0.00225 0.00103
N8 0.00013 -0.00040 0.00238
N9 0.00064 0.00188 -0.00110
N10 0.00032 -0.00135 0.00613
N11 -0.00423 0.02679 -0.01046
N12 0.00019 0.09143 -0.03171
N13 0.00009 0.00871 0.00706
N14 -0.00009 -0.00120 -0.00362
N15 0.00012 0.00116 0.00153
N16 -0.00031 -0.00094 -0.00041
Al1 0.00042 0.11317 -0.01042
Al2 -0.00023 0.00029 0.03309
Al3 0.00011 -0.00076 0.00517
Al4 -0.00001 0.00034 0.00265
Al5 -0.00004 -0.00009 -0.00548
Al6 -0.00063 -0.33686 0.00894
Al7 0.00003 0.00523 -0.02828
Al8 0.00009 0.00096 -0.00028
S1 0.00028 0.00027 -0.00221
S2 0.00003 0.00053 0.00953
K1 -0.00005 0.00007 -0.00087
K2 0.00010 0.00009 0.00009
K3 0.00012 -0.00015 -0.00389
K4 0.00000 0.00035 0.00068
Ti1 -0.00098 -0.00033 -0.00107
Ti2 0.00179 -0.00725 -0.00384
Ti3 -0.00126 -0.00017 -0.00311
Ti4 0.00234 0.00296 0.00057
Ti5 -0.00017 0.00075 0.00245
Ti6 -0.00017 0.00022 -0.00155

Al6 moved by 0.00002 -0.01500 -0.00001
N1 0.00031 -0.00077 0.00036
N2 0.00245 -0.00306 0.00499
N3 -0.00162 0.01252 -0.00844
N4 0.00001 -0.12338 -0.03887
N5 0.00007 0.00772 0.00719
N6 -0.00009 -0.00133 -0.00220
N7 0.00000 -0.00240 0.00088
N8 0.00013 -0.00040 0.00239
N9 0.00066 0.00065 -0.00089
N10 0.00034 0.00118 0.00153
N11 -0.00453 -0.01957 0.00312
N12 0.00009 -0.09102 0.02746
N13 0.00012 -0.00892 -0.01249
N14 -0.00009 0.00156 -0.00366
N15 0.00012 0.00095 0.00175
N16 -0.00031 -0.00095 -0.00039
Al1 0.00001 -0.11387 0.01209
Al2 -0.00022 -0.00048 -0.02871
Al3 0.00010 0.00144 -0.00021
Al4 -0.00001 -0.00011 0.00256
Al5 -0.00004 -0.00009 -0.00550
Al6 -0.00070 0.35033 0.00085
Al7 0.00003 -0.00485 0.03343
Al8 0.00010 -0.00181 0.00524
S1 0.00028 0.00027 -0.00220
S2 0.00003 0.00053 0.00961
K1 -0.00005 0.00007 -0.00090
K2 0.00010 0.00009 0.00008
K3 0.00012 -0.00017 -0.00404
K4 0.00000 0.00035 0.00068
Ti1 -0.00101 0.00107 -0.00160
Ti2 0.00244 0.00140 0.00501
Ti3 -0.00127 -0.00149 -0.00293
Ti4 0.00277 -0.00712 -0.00719
Ti5 -0.00017 0.00131 0.00253
Ti6 -0.00017 0.00023 -0.00155

Al6 moved by -0.00078 -0.00032 0.01498
N1 0.00001 -0.00101 0.00100
N2 0.00228 0.00390 0.00031
N3 -0.00073 0.00498 0.03574
N4 -0.00132 0.03367 0.06761
N5 0.00003 -0.00015 -0.00905
N6 -0.00009 -0.00137 -0.01623
N7 0.00000 -0.00194 -0.00795
N8 0.00013 -0.00136 0.00085
N9 0.00035 0.00206 -0.00093
N10 0.00003 -0.00330 0.00269
N11 -0.00587 0.00240 0.17725
N12 -0.00937 -0.03329 0.10472
N13 0.00009 0.00002 -0.02599
N14 -0.00009 0.00188 -0.02469
N15 0.00011 -0.00067 -0.00761
N16 -0.00031 0.00014 -0.00227
Al1 -0.00044 -0.01380 -0.07492
Al2 -0.00021 0.02139 0.02082
Al3 0.00009 0.00206 0.01667
Al4 -0.00001 0.00053 0.01427
Al5 -0.00004 0.00017 -0.00344
Al6 0.01157 0.01177 -0.38069
Al7 -0.00032 -0.02045 0.03889
Al8 0.00009 -0.00216 0.02302
S1 0.00028 0.00031 -0.01011
S2 0.00003 0.00051 0.00773
K1 -0.00005 0.00012 -0.00060
K2 0.00010 0.00021 0.01219
K3 0.00012 -0.00017 -0.00385
K4 0.00000 0.00034 0.00307
Ti1 -0.00062 0.00023 -0.00136
Ti2 0.00354 -0.02938 0.02884
Ti3 -0.00089 -0.00148 -0.00427
Ti4 0.00184 0.02259 0.00158
Ti5 -0.00015 0.00142 0.01560
Ti6 -0.00016 -0.00024 0.00110

Al6 moved by 0.00078 0.00032 -0.01498
N1 0.00076 -0.00111 -0.00027
N2 0.00303 -0.00369 0.00546
N3 -0.00237 -0.00253 -0.03234
N4 0.00095 -0.03395 -0.06633
N5 0.00014 0.00001 0.00702
N6 -0.00010 0.00165 0.01454
N7 -0.00001 0.00001 0.00843
N8 0.00013 0.00028 0.00347
N9 0.00100 0.00039 -0.00122
N10 0.00069 0.00291 0.00530
N11 -0.00275 0.00517 -0.16451
N12 0.01042 0.03412 -0.10328
N13 0.00012 -0.00029 0.02453
N14 -0.00009 -0.00190 0.02173
N15 0.00012 0.00189 0.00957
N16 -0.00031 -0.00171 0.00092
Al1 0.00086 0.01333 0.07296
Al2 -0.00025 -0.02202 -0.01941
Al3 0.00012 -0.00209 -0.01485
Al4 0.00000 -0.00084 -0.01089
Al5 -0.00004 -0.00028 -0.00692
Al6 -0.01378 -0.01153 0.36072
Al7 0.00042 0.02150 -0.03760
Al8 0.00010 0.00206 -0.02149
S1 0.00028 0.00025 0.00349
S2 0.00003 0.00056 0.01085
K1 -0.00005 0.00004 -0.00106
K2 0.00010 -0.00002 -0.00853
K3 0.00012 -0.00015 -0.00401
K4 0.00000 0.00036 -0.00105
Ti1 -0.00143 0.00057 -0.00120
Ti2 0.00064 0.02314 -0.02865
Ti3 -0.00171 -0.00007 -0.00156
Ti4 0.00317 -0.02628 -0.00977
Ti5 -0.00018 -0.00043 -0.01067
Ti6 -0.00017 0.00056 -0.00343

Al7 moved by 0.01500 0.00000 0.00000
N1 0.00036 -0.00102 0.00041
N2 0.00261 0.00014 0.00277
N3 -0.00191 0.00120 0.00024
N4 -0.00102 0.00012 -0.00117
N5 0.02164 -0.00098 -0.00230
N6 0.00111 0.00009 -0.00211
N7 0.00007 -0.00232 0.00096
N8 0.00013 -0.00040 0.00238
N9 0.00066 0.00128 -0.00100
N10 0.00036 -0.00012 0.00383
N11 -0.00328 0.00366 -0.00308
N12 0.02320 0.00002 -0.00193
N13 0.17996 -0.00464 -0.00608
N14 0.00002 0.00018 -0.00367
N15 0.00011 0.00106 0.00164
N16 -0.00031 -0.00094 -0.00040
Al1 -0.00065 -0.00026 0.00087
Al2 0.01341 0.00046 0.00222
Al3 -0.00064 0.00031 0.00251
Al4 0.00014 0.00011 0.00260
Al5 -0.00004 -0.00009 -0.00549
Al6 0.00552 0.00017 0.00098
Al7 -0.25008 0.00544 0.00612
Al8 0.00589 -0.00047 0.00255
S1 0.00028 0.00027 -0.00221
S2 0.00003 0.00053 0.00957
K1 -0.00005 0.00007 -0.00088
K2 0.00010 0.00009 0.00009
K3 0.00012 -0.00016 -0.00396
K4 0.00000 0.00035 0.00068
Ti1 -0.00100 0.00036 -0.00133
Ti2 0.00219 -0.00311 0.00065
Ti3 -0.00127 -0.00084 -0.00302
Ti4 0.00261 -0.00190 -0.00339
Ti5 -0.00010 0.00103 0.00249
Ti6 -0.00017 0.00023 -0.00155

Al7 moved by -0.01500 0.00000 0.00000
N1 0.00036 -0.00102 0.00041
N2 0.00265 0.00013 0.00278
N3 -0.00122 0.00121 0.00024
N4 0.00066 0.00015 -0.00119
N5 -0.02147 -0.00060 -0.00240
N6 -0.00129 0.00009 -0.00210
N7 -0.00007 -0.00232 0.00096
N8 0.00013 -0.00040 0.00238
N9 0.00064 0.00127 -0.00100
N10 0.00030 -0.00012 0.00383
N11 -0.00548 0.00361 -0.00316
N12 -0.02290 0.00008 -0.00207
N13 -0.17976 -0.00501 -0.00632
N14 -0.00021 0.00018 -0.00366
N15 0.00012 0.00106 0.00165
N16 -0.00031 -0.00094 -0.00040
Al1 0.00108 -0.00025 0.00092
Al2 -0.01386 0.00010 0.00223
Al3 0.00085 0.00030 0.00248
Al4 -0.00016 0.00011 0.00259
Al5 -0.00004 -0.00009 -0.00549
Al6 -0.00683 0.00015 0.00108
Al7 0.25016 0.00573 0.00652
Al8 -0.00570 -0.00047 0.00254
S1 0.00028 0.00027 -0.00221
S2 0.00003 0.00053 0.00957
K1 -0.00005 0.00007 -0.00088
K2 0.00010 0.00009 0.00008
K3 0.00012 -0.00016 -0.00396
K4 0.00000 0.00035 0.00068
Ti1 -0.00098 0.00037 -0.00133
Ti2 0.00204 -0.00310 0.00069
Ti3 -0.00125 -0.00084 -0.00301
Ti4 0.00246 -0.00188 -0.00342
Ti5 -0.00024 0.00103 0.00248
Ti6 -0.00017 0.00023 -0.00155

Al7 moved by -0.00002 0.01500 0.00001
N1 0.00035 -0.00100 0.00042
N2 0.00263 0.00023 0.00289
N3 -0.00151 0.00300 0.00181
N4 -0.00018 -0.01455 -0.00763
N5 -0.00010 0.12199 -0.04033
N6 -0.00008 -0.00812 0.00855
N7 0.00000 -0.00057 0.00174
N8 0.00013 -0.00041 0.00237
N9 0.00065 0.00128 -0.00099
N10 0.00033 -0.00016 0.00366
N11 -0.00443 0.00245 -0.00531
N12 0.00008 0.03594 0.00208
N13 0.00004 0.09007 0.02579
N14 -0.00011 0.00949 -0.01409
N15 0.00012 -0.00090 0.00228
N16 -0.00031 -0.00093 -0.00041
Al1 0.00022 -0.00012 0.02381
Al2 -0.00006 0.11437 0.01289
Al3 0.00010 0.00078 -0.02894
Al4 -0.00001 -0.00073 -0.00094
Al5 -0.00004 -0.00009 -0.00547
Al6 -0.00067 0.00557 -0.02013
Al7 0.00018 -0.35968 0.00218
Al8 0.00010 0.00421 0.03337
S1 0.00028 0.00027 -0.00227
S2 0.00003 0.00053 0.00956
K1 -0.00005 0.00007 -0.00088
K2 0.00010 0.00015 0.00021
K3 0.00012 -0.00016 -0.00397
K4 0.00000 0.00035 0.00069
Ti1 -0.00099 0.00041 -0.00132
Ti2 0.00217 -0.00407 0.00104
Ti3 -0.00125 -0.00092 -0.00305
Ti4 0.00249 -0.00084 -0.00343
Ti5 -0.00017 0.00178 0.00534
Ti6 -0.00017 0.00023 -0.00153

Al7 moved by 0.00002 -0.01500 -0.00001
N1 0.00036 -0.00104 0.00040
N2 0.00264 0.00004 0.00266
N3 -0.00162 -0.00055 -0.00139
N4 -0.00018 0.01479 0.00507
N5 0.00025 -0.10947 0.03042
N6 -0.00010 0.00814 -0.01275
N7 0.00000 -0.00406 0.00018
N8 0.00013 -0.00039 0.00239
N9 0.00065 0.00127 -0.00101
N10 0.00033 -0.00007 0.00399
N11 -0.00433 0.00477 -0.00089
N12 0.00022 -0.03565 -0.00576
N13 0.00018 -0.09045 -0.03278
N14 -0.00008 -0.00904 0.00676
N15 0.00012 0.00299 0.00101
N16 -0.00031 -0.00095 -0.00039
Al1 0.00021 -0.00073 -0.02156
Al2 -0.00040 -0.11434 -0.00861
Al3 0.00011 -0.00007 0.03365
Al4 -0.00001 0.00094 0.00610
Al5 -0.00004 -0.00009 -0.00550
Al6 -0.00065 -0.00450 0.02161
Al7 -0.00011 0.34713 0.01070
Al8 0.00009 -0.00487 -0.02823
S1 0.00028 0.00027 -0.00215
S2 0.00003 0.00054 0.00958
K1 -0.00005 0.00007 -0.00088
K2 0.00010 0.00003 -0.00003
K3 0.00012 -0.00016 -0.00396
K4 0.00000 0.00035 0.00067
Ti1 -0.00100 0.00032 -0.00134
Ti2 0.00206 -0.00211 0.00030
Ti3 -0.00126 -0.00076 -0.00298
Ti4 0.00259 -0.00296 -0.00337
Ti5 -0.00017 0.00029 -0.00035
Ti6 -0.00017 0.00023 -0.00156

Al7 moved by -0.00078 -0.00032 0.01498
N1 0.00009 -0.00078 0.00063
N2 0.00235 0.00094 0.00096
N3 -0.00166 -0.00172 -0.01005
N4 -0.00013 -0.00315 0.02387
N5 -0.00100 -0.04197 0.06930
N6 -0.00015 0.00019 -0.00527
N7 -0.00001 -0.00003 -0.00615
N8 0.00013 -0.00129 0.00095
N9 0.00041 0.00181 -0.00084
N10 0.00009 0.00008 0.00256
N11 -0.00469 0.00663 -0.02080
N12 -0.00096 0.00217 0.17340
N13 -0.00880 0.03213 0.10792
N14 -0.00010 0.00035 -0.02806
N15 0.00011 -0.00149 -0.00670
N16 -0.00031 0.00007 -0.00215
Al1 0.00028 0.03082 0.02024
Al2 -0.00095 0.00801 -0.06381
Al3 0.00016 -0.01859 0.02148
Al4 -0.00002 0.00106 0.01078
Al5 -0.00004 0.00015 -0.00357
Al6 -0.00097 -0.03077 0.03736
Al7 0.01246 0.00345 -0.39070
Al8 -0.00017 0.01786 0.03557
S1 0.00028 0.00030 -0.00959
S2 0.00003 0.00051 0.00784
K1 -0.00005 0.00012 -0.00061
K2 0.00010 0.00024 0.01140
K3 0.00012 -0.00015 -0.00384
K4 0.00000 0.00034 0.00290
Ti1 -0.00072 0.00000 -0.00156
Ti2 0.00252 -0.00550 0.00893
Ti3 -0.00092 -0.00120 -0.00363
Ti4 0.00284 -0.00059 0.00323
Ti5 -0.00015 0.00018 0.01709
Ti6 -0.00016 -0.00021 0.00092

Al7 moved by 0.00078 0.00032 -0.01498
N1 0.00068 -0.00134 0.00010
N2 0.00296 -0.00072 0.00483
N3 -0.00145 0.00414 0.01304
N4 -0.00022 0.00340 -0.02295
N5 0.00114 0.04288 -0.07116
N6 -0.00003 0.00005 0.00303
N7 0.00000 -0.00222 0.00672
N8 0.00013 0.00025 0.00341
N9 0.00094 0.00065 -0.00129
N10 0.00063 -0.00047 0.00536
N11 -0.00405 0.00067 0.01702
N12 0.00135 -0.00205 -0.15712
N13 0.00971 -0.03291 -0.10914
N14 -0.00008 -0.00028 0.02493
N15 0.00012 0.00283 0.00877
N16 -0.00031 -0.00167 0.00086
Al1 0.00014 -0.03111 -0.02156
Al2 0.00049 -0.00807 0.06526
Al3 0.00004 0.01920 -0.01927
Al4 0.00000 -0.00132 -0.00712
Al5 -0.00004 -0.00027 -0.00685
Al6 -0.00038 0.03111 -0.03872
Al7 -0.01317 -0.00342 0.37460
Al8 0.00039 -0.01856 -0.03363
S1 0.00028 0.00025 0.00318
S2 0.00003 0.00056 0.01080
K1 -0.00005 0.00004 -0.00107
K2 0.00010 -0.00005 -0.00807
K3 0.00012 -0.00016 -0.00402
K4 0.00000 0.00036 -0.00094
Ti1 -0.00132 0.00080 -0.00099
Ti2 0.00166 -0.00062 -0.00891
Ti3 -0.00167 -0.00037 -0.00222
Ti4 0.00218 -0.00311 -0.01135
Ti5 -0.00018 0.00094 -0.01224
Ti6 -0.00017 0.00054 -0.00332

Al8 moved by 0.01500 0.00000 0.00000
N1 0.00036 -0.00102 0.00041
N2 0.00263 0.00014 0.00277
N3 -0.00161 0.00120 0.00024
N4 -0.00067 0.00014 -0.00114
N5 -0.00068 -0.00010 -0.00258
N6 0.02037 0.00060 -0.00200
N7 0.00109 -0.00236 0.00097
N8 0.00013 -0.00040 0.00238
N9 0.00065 0.00128 -0.00100
N10 0.00033 -0.00012 0.00383
N11 -0.00435 0.00364 -0.00312
N12 0.00165 0.00009 -0.00132
N13 0.02205 -0.00005 -0.00342
N14 0.17427 0.00509 -0.00721
N15 0.00416 0.00103 0.00157
N16 -0.00031 -0.00094 -0.00040
Al1 0.00035 -0.00025 0.00093
Al2 -0.00123 -0.00007 0.00231
Al3 0.01385 0.00014 0.00241
Al4 -0.00048 0.00014 0.00260
Al5 -0.00004 -0.00009 -0.00549
Al6 -0.00053 0.00027 0.00079
Al7 0.00583 0.00039 0.00272
Al8 -0.24456 -0.00585 0.00648
S1 0.00029 0.00027 -0.00220
S2 0.00003 0.00053 0.00957
K1 -0.00005 0.00007 -0.00088
K2 0.00014 0.00009 0.00008
K3 0.00012 -0.00016 -0.00396
K4 0.00000 0.00035 0.00068
Ti1 -0.00100 0.00037 -0.00133
Ti2 0.00212 -0.00310 0.00067
Ti3 -0.00126 -0.00084 -0.00302
Ti4 0.00255 -0.00189 -0.00341
Ti5 0.00396 0.00111 0.00260
Ti6 -0.00017 0.00023 -0.00155

Al8 moved by -0.01500 0.00000 0.00000
N1 0.00035 -0.00102 0.00041
N2 0.00264 0.00014 0.00278
N3 -0.00152 0.00120 0.00024
N4 0.00032 0.00015 -0.00115
N5 0.00085 -0.00009 -0.00258
N6 -0.02056 0.00105 -0.00187
N7 -0.00110 -0.00236 0.00097
N8 0.00013 -0.00040 0.00238
N9 0.00065 0.00128 -0.00100
N10 0.00033 -0.00012 0.00383
N11 -0.00441 0.00363 -0.00312
N12 -0.00136 0.00009 -0.00132
N13 -0.02185 -0.00001 -0.00330
N14 -0.17444 0.00467 -0.00693
N15 -0.00393 0.00103 0.00158
N16 -0.00031 -0.00094 -0.00040
Al1 0.00008 -0.00025 0.00093
Al2 0.00078 -0.00005 0.00227
Al3 -0.01364 -0.00022 0.00241
Al4 0.00047 0.00014 0.00262
Al5 -0.00004 -0.00009 -0.00549
Al6 -0.00079 0.00027 0.00079
Al7 -0.00576 0.00037 0.00269
Al8 0.24474 -0.00558 0.00604
S1 0.00028 0.00027 -0.00221
S2 0.00003 0.00053 0.00957
K1 -0.00005 0.00007 -0.00088
K2 0.00007 0.00009 0.00008
K3 0.00012 -0.00016 -0.00396
K4 0.00000 0.00035 0.00068
Ti1 -0.00099 0.00037 -0.00133
Ti2 0.00211 -0.00310 0.00067
Ti3 -0.00125 -0.00084 -0.00301
Ti4 0.00253 -0.00189 -0.00341
Ti5 -0.00430 0.00113 0.00257
Ti6 -0.00017 0.00023 -0.00155

Al8 moved by -0.00002 0.01500 0.00001
N1 0.00040 -0.00106 0.00037
N2 0.00267 0.00005 0.00300
N3 -0.00155 0.00130 0.00181
N4 -0.00018 0.00251 -0.00061
N5 0.00009 -0.01391 0.00551
N6 -0.00027 0.12262 0.02952
N7 0.00002 -0.01951 -0.01112
N8 0.00013 -0.00036 0.00244
N9 0.00068 0.00121 -0.00104
N10 0.00037 -0.00018 0.00403
N11 -0.00435 0.00351 -0.00091
N12 0.00014 -0.00142 0.00277
N13 0.00005 0.03451 -0.00300
N14 -0.00015 0.08879 -0.02286
N15 0.00011 0.01371 0.00315
N16 -0.00031 -0.00099 -0.00032
Al1 0.00021 -0.00138 -0.00217
Al2 -0.00022 0.00078 -0.02226
Al3 0.00028 0.10869 -0.00625
Al4 -0.00001 0.00092 0.03906
Al5 -0.00004 -0.00010 -0.00558
Al6 -0.00066 0.00167 -0.00136
Al7 0.00002 0.00456 0.02072
Al8 0.00024 -0.35110 0.00408
S1 0.00028 0.00029 -0.00180
S2 0.00003 0.00054 0.00964
K1 -0.00005 0.00007 -0.00089
K2 0.00010 -0.00032 -0.00066
K3 0.00012 -0.00016 -0.00396
K4 0.00000 0.00037 0.00066
Ti1 -0.00103 0.00041 -0.00128
Ti2 0.00206 -0.00284 -0.00040
Ti3 -0.00131 -0.00078 -0.00292
Ti4 0.00250 -0.00200 -0.00436
Ti5 -0.00020 0.00929 -0.03138
Ti6 -0.00017 0.00025 -0.00164

Al8 moved by 0.00002 -0.01500 -0.00001
N1 0.00032 -0.00098 0.00046
N2 0.00259 0.00022 0.00255
N3 -0.00158 0.00110 -0.00126
N4 -0.00017 -0.00228 -0.00163
N5 0.00008 0.01375 -0.01075
N6 0.00011 -0.13612 -0.03871
N7 -0.00002 0.01519 0.01309
N8 0.00013 -0.00046 0.00231
N9 0.00062 0.00134 -0.00097
N10 0.00030 -0.00007 0.00364
N11 -0.00441 0.00376 -0.00525
N12 0.00015 0.00168 -0.00527
N13 0.00015 -0.03479 -0.00329
N14 -0.00005 -0.08811 0.01403
N15 0.00012 -0.01182 0.00004
N16 -0.00031 -0.00088 -0.00050
Al1 0.00022 0.00084 0.00396
Al2 -0.00023 -0.00058 0.02717
Al3 -0.00007 -0.10824 0.01069
Al4 0.00000 -0.00075 -0.03432
Al5 -0.00004 -0.00008 -0.00537
Al6 -0.00066 -0.00110 0.00279
Al7 0.00004 -0.00453 -0.01598
Al8 -0.00005 0.36427 0.00896
S1 0.00028 0.00025 -0.00272
S2 0.00003 0.00053 0.00948
K1 -0.00005 0.00007 -0.00087
K2 0.00010 0.00050 0.00100
K3 0.00012 -0.00016 -0.00396
K4 0.00000 0.00034 0.00073
Ti1 -0.00095 0.00033 -0.00137
Ti2 0.00216 -0.00336 0.00169
Ti3 -0.00121 -0.00090 -0.00311
Ti4 0.00258 -0.00177 -0.00250
Ti5 -0.00014 -0.00748 0.03665
Ti6 -0.00017 0.00020 -0.00142

Al8 moved by -0.00078 -0.00032 0.01498
N1 0.00011 -0.00072 0.00057
N2 0.00239 0.00043 0.00127
N3 -0.00171 0.00071 -0.01257
N4 -0.00015 0.00418 -0.01404
N5 0.00012 0.00333 0.02183
N6 -0.00122 0.04192 0.06944
N7 -0.00006 0.00083 -0.00026
N8 0.00013 -0.00125 0.00103
N9 0.00043 0.00171 -0.00078
N10 0.00010 0.00053 0.00237
N11 -0.00456 0.00410 -0.01570
N12 0.00009 -0.00412 -0.02086
N13 -0.00101 -0.00275 0.17275
N14 -0.00896 -0.03690 0.10057
N15 -0.00007 0.00123 -0.01358
N16 -0.00031 0.00002 -0.00205
Al1 0.00023 0.00251 0.01554
Al2 -0.00016 -0.03143 0.02185
Al3 -0.00062 -0.01156 -0.06240
Al4 -0.00001 0.01869 0.01488
Al5 -0.00004 0.00013 -0.00367
Al6 -0.00064 -0.00252 0.02160
Al7 -0.00028 0.03099 0.03621
Al8 0.01264 0.00510 -0.38412
S1 0.00028 0.00028 -0.00924
S2 0.00003 0.00051 0.00794
K1 -0.00005 0.00011 -0.00063
K2 0.00010 0.00033 0.01051
K3 0.00012 -0.00015 -0.00386
K4 0.00000 0.00033 0.00274
Ti1 -0.00075 0.00005 -0.00157
Ti2 0.00243 -0.00356 0.00749
Ti3 -0.00095 -0.00123 -0.00358
Ti4 0.00288 -0.00233 0.00331
Ti5 -0.00037 -0.01944 0.03620
Ti6 -0.00016 -0.00019 0.00078

Al8 moved by 0.00078 0.00032 -0.01498
N1 0.00065 -0.00138 0.00018
N2 0.00292 -0.00020 0.00447
N3 -0.00141 0.00171 0.01512
N4 -0.00021 -0.00391 0.01426
N5 0.00005 -0.00346 -0.02417
N6 0.00101 -0.04234 -0.07123
N7 0.00006 -0.00341 0.00088
N8 0.00013 0.00024 0.00340
N9 0.00091 0.00077 -0.00133
N10 0.00061 -0.00090 0.00551
N11 -0.00418 0.00318 0.01149
N12 0.00020 0.00432 0.02074
N13 0.00130 0.00277 -0.15938
N14 0.00951 0.03767 -0.10417
N15 0.00031 0.00009 0.01614
N16 -0.00031 -0.00167 0.00084
Al1 0.00020 -0.00302 -0.01650
Al2 -0.00029 0.03110 -0.01953
Al3 0.00082 0.01181 0.06485
Al4 -0.00002 -0.01932 -0.01098
Al5 -0.00004 -0.00026 -0.00683
Al6 -0.00068 0.00307 -0.02287
Al7 0.00031 -0.03027 -0.03351
Al8 -0.01327 -0.00583 0.36865
S1 0.00028 0.00027 0.00315
S2 0.00003 0.00055 0.01078
K1 -0.00005 0.00004 -0.00107
K2 0.00010 -0.00015 -0.00768
K3 0.00012 -0.00016 -0.00401
K4 0.00000 0.00038 -0.00087
Ti1 -0.00128 0.00073 -0.00100
Ti2 0.00176 -0.00259 -0.00725
Ti3 -0.00163 -0.00037 -0.00229
Ti4 0.00215 -0.00138 -0.01120
Ti5 0.00007 0.02129 -0.03128
Ti6 -0.00017 0.00054 -0.00329

S1 moved by 0.01500 0.00000 0.00000
N1 0.00036 -0.00102 0.00041
N2 0.00263 0.00014 0.00278
N3 -0.00156 0.00120 0.00029
N4 -0.00018 0.00015 -0.00109
N5 0.00008 -0.00012 -0.00249
N6 -0.00010 0.00007 -0.00209
N7 -0.00010 -0.00234 0.00102
N8 -0.00274 -0.00040 0.00236
N9 0.00065 0.00127 -0.00101
N10 0.00033 -0.00012 0.00383
N11 -0.00438 0.00364 -0.00307
N12 0.00015 0.00009 -0.00127
N13 0.00010 -0.00006 -0.00262
N14 -0.00009 0.00017 -0.00358
N15 0.00032 0.00107 0.00169
N16 0.00602 -0.00090 -0.00048
Al1 0.00021 -0.00025 0.00086
Al2 -0.00023 -0.00007 0.00226
Al3 0.00010 0.00033 0.00244
Al4 -0.00003 0.00011 0.00256
Al5 0.00511 -0.00011 -0.00520
Al6 -0.00066 0.00026 0.00074
Al7 0.00003 0.00029 0.00242
Al8 0.00010 -0.00041 0.00242
S1 -0.04099 0.00004 -0.00275
S2 0.00005 0.00053 0.00954
K1 0.00001 0.00007 -0.00088
K2 0.01323 0.00009 0.00041
K3 0.00012 -0.00016 -0.00396
K4 0.01853 0.00056 0.00065
Ti1 -0.00099 0.00037 -0.00133
Ti2 0.00211 -0.00310 0.00064
Ti3 -0.00126 -0.00084 -0.00301
Ti4 0.00254 -0.00189 -0.00343
Ti5 -0.00018 0.00104 0.00242
Ti6 0.00069 0.00023 -0.00150

S1 moved by -0.01500 0.00000 0.00000
N1 0.00036 -0.00102 0.00041
N2 0.00263 0.00014 0.00278
N3 -0.00156 0.00120 0.00029
N4 -0.00018 0.00015 -0.00109
N5 0.00008 -0.00012 -0.00249
N6 -0.00009 0.00007 -0.00209
N7 0.00010 -0.00234 0.00102
N8 0.00300 -0.00038 0.00241
N9 0.00065 0.00127 -0.00101
N10 0.00033 -0.00012 0.00383
N11 -0.00438 0.00364 -0.00307
N12 0.00015 0.00009 -0.00127
N13 0.00010 -0.00006 -0.00262
N14 -0.00009 0.00017 -0.00358
N15 -0.00008 0.00107 0.00170
N16 -0.00665 -0.00088 -0.00051
Al1 0.00021 -0.00025 0.00086
Al2 -0.00023 -0.00007 0.00226
Al3 0.00011 0.00033 0.00244
Al4 0.00001 0.00011 0.00256
Al5 -0.00519 -0.00012 -0.00513
Al6 -0.00066 0.00026 0.00074
Al7 0.00003 0.00029 0.00242
Al8 0.00009 -0.00041 0.00242
S1 0.04155 0.00042 -0.00284
S2 0.00002 0.00053 0.00954
K1 -0.00011 0.00007 -0.00088
K2 -0.01302 0.00009 0.00041
K3 0.00012 -0.00016 -0.00396
K4 -0.01852 0.00015 0.00065
Ti1 -0.00099 0.00037 -0.00133
Ti2 0.00211 -0.00310 0.00064
Ti3 -0.00126 -0.00084 -0.00301
Ti4 0.00254 -0.00189 -0.00344
Ti5 -0.00016 0.00104 0.00241
Ti6 -0.00102 0.00022 -0.00151

S1 moved by -0.00002 0.01500 0.00001
N1 0.00036 -0.00102 0.00039
N2 0.00263 0.00014 0.00276
N3 -0.00156 0.00120 0.00024
N4 -0.00018 0.00015 -0.00115
N5 0.00008 -0.00011 -0.00256
N6 -0.00009 0.00004 -0.00217
N7 0.00000 -0.00235 0.00085
N8 0.00012 0.00685 0.01511
N9 0.00065 0.00127 -0.00102
N10 0.00033 -0.00012 0.00382
N11 -0.00438 0.00364 -0.00312
N12 0.00015 0.00009 -0.00133
N13 0.00010 -0.00006 -0.00269
N14 -0.00009 0.00018 -0.00363
N15 0.00012 0.00098 0.00179
N16 -0.00033 0.00091 -0.01158
Al1 0.00021 -0.00025 0.00093
Al2 -0.00023 -0.00007 0.00233
Al3 0.00010 0.00031 0.00253
Al4 -0.00001 0.00027 0.00272
Al5 -0.00004 0.01802 -0.00727
Al6 -0.00066 0.00026 0.00081
Al7 0.00003 0.00029 0.00249
Al8 0.00010 -0.00039 0.00246
S1 0.00013 -0.06378 -0.00242
S2 0.00003 0.00081 0.01014
K1 -0.00005 0.00045 -0.00079
K2 0.00009 -0.00030 0.00019
K3 0.00012 -0.00015 -0.00391
K4 0.00020 0.04531 0.00038
Ti1 -0.00099 0.00037 -0.00131
Ti2 0.00211 -0.00310 0.00067
Ti3 -0.00126 -0.00084 -0.00299
Ti4 0.00254 -0.00189 -0.00340
Ti5 -0.00017 0.00073 0.00242
Ti6 -0.00017 -0.00791 -0.00169

S1 moved by 0.00002 -0.01500 -0.00001
N1 0.00036 -0.00102 0.00044
N2 0.00263 0.00014 0.00279
N3 -0.00156 0.00120 0.00027
N4 -0.00018 0.00015 -0.00111
N5 0.00008 -0.00012 -0.00251
N6 -0.00009 0.00011 -0.00208
N7 0.00000 -0.00230 0.00109
N8 0.00013 -0.00762 -0.01050
N9 0.00065 0.00128 -0.00099
N10 0.00033 -0.00012 0.00385
N11 -0.00438 0.00364 -0.00309
N12 0.00015 0.00008 -0.00129
N13 0.00010 -0.00005 -0.00264
N14 -0.00009 0.00016 -0.00361
N15 0.00012 0.00114 0.00152
N16 -0.00029 -0.00301 0.01093
Al1 0.00021 -0.00025 0.00088
Al2 -0.00023 -0.00007 0.00228
Al3 0.00010 0.00035 0.00243
Al4 -0.00001 -0.00004 0.00246
Al5 -0.00004 -0.01821 -0.00329
Al6 -0.00066 0.00026 0.00076
Al7 0.00003 0.00029 0.00244
Al8 0.00010 -0.00044 0.00245
S1 0.00043 0.06438 -0.00174
S2 0.00003 0.00025 0.00901
K1 -0.00005 -0.00031 -0.00099
K2 0.00012 0.00046 -0.00024
K3 0.00012 -0.00017 -0.00402
K4 -0.00019 -0.04459 0.00047
Ti1 -0.00099 0.00036 -0.00135
Ti2 0.00211 -0.00310 0.00064
Ti3 -0.00126 -0.00084 -0.00303
Ti4 0.00254 -0.00189 -0.00343
Ti5 -0.00017 0.00133 0.00252
Ti6 -0.00016 0.00848 -0.00137

S1 moved by -0.00078 -0.00032 0.01498
N1 0.00037 -0.00094 0.00163
N2 0.00269 0.00013 0.00429
N3 -0.00147 0.00118 0.00577
N4 -0.00018 0.00015 0.00559
N5 0.00009 -0.00006 0.00439
N6 -0.00009 0.00010 0.00403
N7 0.00001 -0.00567 0.00766
N8 0.00027 0.01298 0.01480
N9 0.00067 0.00112 0.00046
N10 0.00039 -0.00022 0.00535
N11 -0.00426 0.00361 0.00228
N12 0.00015 0.00011 0.00541
N13 0.00010 -0.00017 0.00436
N14 -0.00009 0.00020 0.00390
N15 0.00012 0.00356 0.00895
N16 -0.00060 -0.02035 0.02817
Al1 0.00021 -0.00026 -0.00665
Al2 -0.00023 0.00005 -0.00470
Al3 0.00011 -0.00032 -0.00431
Al4 -0.00001 0.00052 -0.00323
Al5 -0.00037 -0.00387 0.07685
Al6 -0.00066 0.00026 -0.00676
Al7 0.00003 0.00021 -0.00463
Al8 0.00010 0.00019 -0.00436
S1 0.00253 0.00140 -0.18268
S2 0.00003 0.00055 0.02679
K1 -0.00005 -0.00063 -0.00400
K2 -0.00062 0.00027 0.04453
K3 0.00013 -0.00016 -0.00565
K4 -0.00096 -0.00073 0.01435
Ti1 -0.00101 0.00043 -0.00239
Ti2 0.00196 -0.00298 -0.00262
Ti3 -0.00127 -0.00092 -0.00409
Ti4 0.00238 -0.00177 -0.00666
Ti5 -0.00018 0.00160 -0.00496
Ti6 -0.00025 0.01035 -0.02187

S1 moved by 0.00078 0.00032 -0.01498
N1 0.00036 -0.00112 -0.00078
N2 0.00259 0.00012 0.00141
N3 -0.00164 0.00123 -0.00420
N4 -0.00018 0.00015 -0.00656
N5 0.00008 -0.00014 -0.00815
N6 -0.00009 0.00009 -0.00727
N7 -0.00001 0.00205 -0.00627
N8 -0.00001 -0.01416 -0.01053
N9 0.00065 0.00139 -0.00243
N10 0.00029 -0.00007 0.00247
N11 -0.00448 0.00366 -0.00745
N12 0.00015 0.00007 -0.00673
N13 0.00010 -0.00001 -0.00829
N14 -0.00009 0.00001 -0.00949
N15 0.00012 -0.00177 -0.00614
N16 -0.00001 0.01896 -0.02985
Al1 0.00022 -0.00025 0.00701
Al2 -0.00022 -0.00014 0.00798
Al3 0.00010 0.00070 0.00801
Al4 -0.00001 -0.00050 0.00770
Al5 0.00023 0.00370 -0.09464
Al6 -0.00065 0.00027 0.00686
Al7 0.00004 0.00032 0.00817
Al8 0.00010 -0.00073 0.00802
S1 -0.00185 -0.00088 0.18314
S2 0.00004 0.00051 -0.00816
K1 -0.00005 0.00078 0.00231
K2 0.00075 -0.00007 -0.04100
K3 0.00012 -0.00016 -0.00239
K4 0.00098 0.00147 -0.01255
Ti1 -0.00099 0.00033 -0.00028
Ti2 0.00224 -0.00319 0.00336
Ti3 -0.00126 -0.00073 -0.00192
Ti4 0.00266 -0.00197 -0.00074
Ti5 -0.00015 0.00005 0.00987
Ti6 -0.00008 -0.01005 0.01951

S2 moved by 0.01500 0.00000 0.00000
N1 0.00030 -0.00102 0.00040
N2 0.00263 0.00014 0.00276
N3 -0.00157 0.00120 0.00025
N4 -0.00018 0.00015 -0.00114
N5 0.00008 -0.00012 -0.00254
N6 -0.00009 0.00007 -0.00213
N7 0.00000 -0.00232 0.00096
N8 -0.00441 -0.00036 0.00263
N9 0.00092 0.00128 -0.00102
N10 0.00034 -0.00012 0.00382
N11 -0.00438 0.00364 -0.00311
N12 0.00015 0.00009 -0.00132
N13 0.00010 -0.00006 -0.00267
N14 -0.00009 0.00017 -0.00363
N15 0.00012 0.00106 0.00164
N16 -0.00042 -0.00082 -0.00045
Al1 0.00021 -0.00025 0.00092
Al2 -0.00023 -0.00007 0.00232
Al3 0.00010 0.00033 0.00249
Al4 -0.00001 0.00011 0.00260
Al5 -0.00040 -0.00011 -0.00538
Al6 -0.00066 0.00026 0.00079
Al7 0.00003 0.00029 0.00247
Al8 0.00010 -0.00042 0.00247
S1 0.00030 0.00028 -0.00224
S2 -0.03712 0.00024 0.01012
K1 0.01837 0.00028 -0.00085
K2 0.00009 0.00009 0.00008
K3 0.01070 -0.00017 -0.00421
K4 -0.00005 0.00036 0.00070
Ti1 -0.00101 0.00036 -0.00131
Ti2 0.00211 -0.00310 0.00067
Ti3 -0.00123 -0.00084 -0.00300
Ti4 0.00254 -0.00189 -0.00341
Ti5 -0.00017 0.00103 0.00248
Ti6 0.01282 0.00016 -0.00215

S2 moved by -0.01500 0.00000 0.00000
N1 0.00041 -0.00102 0.00040
N2 0.00264 0.00014 0.00276
N3 -0.00156 0.00120 0.00025
N4 -0.00018 0.00015 -0.00114
N5 0.00008 -0.00012 -0.00254
N6 -0.00009 0.00007 -0.00213
N7 0.00000 -0.00232 0.00096
N8 0.00466 -0.00037 0.00258
N9 0.00038 0.00127 -0.00102
N10 0.00033 -0.00013 0.00382
N11 -0.00438 0.00364 -0.00311
N12 0.00015 0.00009 -0.00132
N13 0.00010 -0.00006 -0.00267
N14 -0.00009 0.00017 -0.00363
N15 0.00012 0.00106 0.00164
N16 -0.00020 -0.00084 -0.00046
Al1 0.00021 -0.00025 0.00092
Al2 -0.00023 -0.00007 0.00232
Al3 0.00010 0.00033 0.00249
Al4 -0.00001 0.00011 0.00260
Al5 0.00032 -0.00011 -0.00540
Al6 -0.00066 0.00026 0.00079
Al7 0.00003 0.00029 0.00247
Al8 0.00010 -0.00042 0.00247
S1 0.00027 0.00028 -0.00224
S2 0.03719 0.00065 0.01009
K1 -0.01848 -0.00013 -0.00085
K2 0.00012 0.00009 0.00008
K3 -0.01046 -0.00015 -0.00422
K4 0.00006 0.00036 0.00070
Ti1 -0.00098 0.00037 -0.00131
Ti2 0.00211 -0.00310 0.00067
Ti3 -0.00129 -0.00083 -0.00300
Ti4 0.00253 -0.00189 -0.00341
Ti5 -0.00017 0.00103 0.00248
Ti6 -0.01315 0.00020 -0.00203

S2 moved by -0.00002 0.01500 0.00001
N1 0.00037 -0.00108 0.00036
N2 0.00264 0.00013 0.00264
N3 -0.00157 0.00120 0.00026
N4 -0.00018 0.00015 -0.00112
N5 0.00008 -0.00012 -0.00252
N6 -0.00009 0.00007 -0.00211
N7 0.00000 -0.00233 0.00098
N8 0.00011 -0.00538 0.01007
N9 0.00066 0.00114 -0.00138
N10 0.00034 -0.00016 0.00371
N11 -0.00438 0.00364 -0.00309
N12 0.00015 0.00009 -0.00130
N13 0.00010 -0.00006 -0.00265
N14 -0.00009 0.00017 -0.00361
N15 0.00012 0.00106 0.00167
N16 -0.00029 -0.00529 -0.00878
Al1 0.00021 -0.00025 0.00089
Al2 -0.00023 -0.00007 0.00229
Al3 0.00010 0.00033 0.00247
Al4 -0.00001 0.00011 0.00258
Al5 -0.00004 -0.00143 -0.00716
Al6 -0.00066 0.00026 0.00077
Al7 0.00003 0.00029 0.00245
Al8 0.00010 -0.00041 0.00244
S1 0.00028 0.00054 -0.00220
S2 -0.00013 -0.06300 0.01086
K1 0.00014 0.04447 -0.00045
K2 0.00010 0.00009 0.00004
K3 0.00011 -0.00018 -0.00343
K4 0.00000 0.00035 0.00057
Ti1 -0.00100 0.00019 -0.00107
Ti2 0.00211 -0.00308 0.00071
Ti3 -0.00127 -0.00068 -0.00292
Ti4 0.00254 -0.00188 -0.00337
Ti5 -0.00017 0.00103 0.00245
Ti6 -0.00019 0.03001 -0.00108

S2 moved by 0.00002 -0.01500 -0.00001
N1 0.00035 -0.00095 0.00045
N2 0.00263 0.00014 0.00289
N3 -0.00156 0.00120 0.00023
N4 -0.00018 0.00015 -0.00117
N5 0.00008 -0.00012 -0.00257
N6 -0.00009 0.00007 -0.00216
N7 0.00000 -0.00231 0.00093
N8 0.00014 0.00435 -0.00531
N9 0.00064 0.00141 -0.00064
N10 0.00032 -0.00009 0.00394
N11 -0.00437 0.00363 -0.00314
N12 0.00015 0.00008 -0.00134
N13 0.00010 -0.00006 -0.00270
N14 -0.00009 0.00017 -0.00366
N15 0.00012 0.00105 0.00161
N16 -0.00034 0.00355 0.00814
Al1 0.00021 -0.00025 0.00095
Al2 -0.00023 -0.00007 0.00234
Al3 0.00010 0.00033 0.00251
Al4 -0.00001 0.00011 0.00262
Al5 -0.00004 0.00133 -0.00376
Al6 -0.00066 0.00026 0.00082
Al7 0.00003 0.00029 0.00250
Al8 0.00010 -0.00042 0.00249
S1 0.00028 -0.00002 -0.00227
S2 0.00020 0.06407 0.00839
K1 -0.00024 -0.04427 -0.00088
K2 0.00010 0.00008 0.00012
K3 0.00014 -0.00013 -0.00429
K4 0.00000 0.00034 0.00083
Ti1 -0.00098 0.00055 -0.00157
Ti2 0.00211 -0.00312 0.00063
Ti3 -0.00124 -0.00100 -0.00309
Ti4 0.00254 -0.00190 -0.00345
Ti5 -0.00017 0.00103 0.00251
Ti6 -0.00015 -0.02958 -0.00293

S2 moved by -0.00078 -0.00032 0.01498
N1 -0.00008 0.00046 0.00719
N2 0.00242 0.00067 0.00802
N3 -0.00144 0.00103 0.00141
N4 -0.00018 0.00015 0.00038
N5 0.00008 -0.00011 -0.00101
N6 -0.00009 0.00008 -0.00074
N7 0.00000 -0.00309 0.00264
N8 0.00040 0.01704 0.01880
N9 0.00027 0.00091 0.00830
N10 0.00010 0.00099 0.00870
N11 -0.00420 0.00342 -0.00197
N12 0.00015 0.00009 0.00022
N13 0.00010 -0.00007 -0.00113
N14 -0.00009 0.00019 -0.00203
N15 0.00012 0.00150 0.00332
N16 -0.00027 -0.02467 0.01851
Al1 0.00023 -0.00030 -0.00069
Al2 -0.00023 -0.00005 0.00076
Al3 0.00011 0.00023 0.00098
Al4 -0.00001 0.00017 0.00143
Al5 -0.00001 -0.00505 -0.03817
Al6 -0.00064 0.00023 -0.00086
Al7 0.00003 0.00028 0.00090
Al8 0.00010 -0.00033 0.00097
S1 0.00028 0.00082 0.01526
S2 0.00193 0.00332 -0.20608
K1 -0.00102 -0.00088 0.01628
K2 0.00010 0.00008 -0.00044
K3 -0.00039 0.00013 0.02255
K4 0.00001 0.00068 -0.00766
Ti1 -0.00059 0.00040 -0.00793
Ti2 0.00205 -0.00344 -0.00197
Ti3 -0.00069 -0.00256 -0.01059
Ti4 0.00254 -0.00228 -0.00614
Ti5 -0.00017 0.00132 0.00068
Ti6 -0.00090 0.00858 0.15008

S2 moved by 0.00078 0.00032 -0.01498
N1 0.00080 -0.00251 -0.00641
N2 0.00286 -0.00041 -0.00251
N3 -0.00169 0.00137 -0.00079
N4 -0.00018 0.00015 -0.00250
N5 0.00008 -0.00012 -0.00391
N6 -0.00009 0.00007 -0.00339
N7 0.00000 -0.00153 -0.00065
N8 -0.00014 -0.01757 -0.01414
N9 0.00103 0.00164 -0.01037
N10 0.00057 -0.00125 -0.00107
N11 -0.00456 0.00385 -0.00413
N12 0.00015 0.00008 -0.00270
N13 0.00010 -0.00005 -0.00405
N14 -0.00009 0.00015 -0.00505
N15 0.00012 0.00063 0.00003
N16 -0.00035 0.02247 -0.01941
Al1 0.00019 -0.00021 0.00235
Al2 -0.00022 -0.00009 0.00371
Al3 0.00010 0.00041 0.00384
Al4 -0.00001 0.00004 0.00366
Al5 -0.00007 0.00477 0.02731
Al6 -0.00068 0.00030 0.00226
Al7 0.00003 0.00029 0.00387
Al8 0.00010 -0.00048 0.00380
S1 0.00029 -0.00027 -0.01970
S2 -0.00197 -0.00213 0.21645
K1 0.00090 0.00100 -0.01799
K2 0.00010 0.00009 0.00053
K3 0.00069 -0.00047 -0.03202
K4 0.00000 0.00003 0.00895
Ti1 -0.00140 0.00033 0.00533
Ti2 0.00217 -0.00275 0.00326
Ti3 -0.00183 0.00089 0.00463
Ti4 0.00254 -0.00148 -0.00072
Ti5 -0.00017 0.00073 0.00418
Ti6 0.00063 -0.00806 -0.14264

K1 moved by 0.01500 0.00000 0.00000
N1 0.00037 -0.00102 0.00040
N2 0.00264 0.00014 0.00277
N3 -0.00156 0.00120 0.00025
N4 -0.00018 0.00015 -0.00114
N5 0.00008 -0.00012 -0.00254
N6 -0.00009 0.00007 -0.00213
N7 0.00000 -0.00232 0.00096
N8 0.00146 -0.00039 0.00240
N9 0.00066 0.00127 -0.00101
N10 0.00033 -0.00012 0.00383
N11 -0.00438 0.00364 -0.00311
N12 0.00015 0.00009 -0.00132
N13 0.00010 -0.00006 -0.00267
N14 -0.00009 0.00017 -0.00363
N15 0.00012 0.00106 0.00164
N16 0.00075 -0.00090 -0.00032
Al1 0.00021 -0.00025 0.00091
Al2 -0.00023 -0.00007 0.00231
Al3 0.00010 0.00033 0.00249
Al4 -0.00001 0.00011 0.00260
Al5 -0.00217 -0.00009 -0.00557
Al6 -0.00066 0.00026 0.00079
Al7 0.00003 0.00029 0.00247
Al8 0.00010 -0.00042 0.00246
S1 0.00035 0.00027 -0.00219
S2 0.01846 0.00071 0.00953
K1 -0.02429 -0.00020 -0.00090
K2 0.00010 0.00009 0.00008
K3 0.00001 -0.00016 -0.00394
K4 0.00002 0.00035 0.00067
Ti1 -0.00100 0.00037 -0.00132
Ti2 0.00211 -0.00310 0.00066
Ti3 -0.00125 -0.00084 -0.00301
Ti4 0.00254 -0.00189 -0.00341
Ti5 -0.00017 0.00103 0.00248
Ti6 0.00538 0.00026 -0.00152

K1 moved by -0.01500 0.00000 0.00000
N1 0.00034 -0.00102 0.00040
N2 0.00263 0.00014 0.00277
N3 -0.00156 0.00120 0.00025
N4 -0.00018 0.00015 -0.00114
N5 0.00008 -0.00012 -0.00254
N6 -0.00009 0.00007 -0.00213
N7 0.00000 -0.00232 0.00096
N8 -0.00121 -0.00039 0.00239
N9 0.00064 0.00128 -0.00101
N10 0.00033 -0.00012 0.00383
N11 -0.00438 0.00364 -0.00311
N12 0.00015 0.00009 -0.00132
N13 0.00010 -0.00006 -0.00267
N14 -0.00009 0.00017 -0.00363
N15 0.00012 0.00106 0.00164
N16 -0.00137 -0.00091 -0.00033
Al1 0.00021 -0.00025 0.00091
Al2 -0.00023 -0.00007 0.00231
Al3 0.00010 0.00033 0.00249
Al4 -0.00001 0.00011 0.00260
Al5 0.00208 -0.00008 -0.00555
Al6 -0.00066 0.00026 0.00079
Al7 0.00003 0.00029 0.00247
Al8 0.00010 -0.00042 0.00246
S1 0.00022 0.00027 -0.00219
S2 -0.01839 0.00029 0.00952
K1 0.02419 0.00030 -0.00088
K2 0.00010 0.00009 0.00008
K3 0.00023 -0.00016 -0.00394
K4 -0.00001 0.00035 0.00067
Ti1 -0.00099 0.00037 -0.00132
Ti2 0.00211 -0.00310 0.00066
Ti3 -0.00126 -0.00084 -0.00301
Ti4 0.00254 -0.00189 -0.00341
Ti5 -0.00017 0.00103 0.00248
Ti6 -0.00572 0.00020 -0.00153

K1 moved by -0.00002 0.01500 0.00001
N1 0.00035 -0.00099 0.00056
N2 0.00263 0.00015 0.00279
N3 -0.00156 0.00120 0.00022
N4 -0.00018 0.00015 -0.00117
N5 0.00008 -0.00012 -0.00258
N6 -0.00009 0.00007 -0.00217
N7 0.00000 -0.00230 0.00092
N8 0.00013 -0.00246 0.00476
N9 0.00065 0.00118 -0.00113
N10 0.00033 -0.00013 0.00384
N11 -0.00438 0.00364 -0.00314
N12 0.00015 0.00009 -0.00135
N13 0.00010 -0.00006 -0.00271
N14 -0.00009 0.00017 -0.00367
N15 0.00012 0.00105 0.00160
N16 -0.00031 0.00131 -0.00370
Al1 0.00021 -0.00025 0.00095
Al2 -0.00023 -0.00007 0.00235
Al3 0.00010 0.00033 0.00252
Al4 -0.00001 0.00011 0.00263
Al5 -0.00004 -0.00513 -0.00462
Al6 -0.00066 0.00026 0.00083
Al7 0.00003 0.00029 0.00251
Al8 0.00010 -0.00042 0.00250
S1 0.00028 0.00065 -0.00287
S2 0.00022 0.04488 0.00943
K1 -0.00027 -0.06953 -0.00211
K2 0.00010 0.00009 0.00006
K3 0.00012 0.00313 -0.00412
K4 0.00000 0.00054 0.00077
Ti1 -0.00099 0.00024 -0.00129
Ti2 0.00211 -0.00310 0.00067
Ti3 -0.00126 -0.00075 -0.00306
Ti4 0.00254 -0.00189 -0.00341
Ti5 -0.00017 0.00102 0.00252
Ti6 -0.00014 0.02659 0.00065

K1 moved by 0.00002 -0.01500 -0.00001
N1 0.00036 -0.00105 0.00022
N2 0.00264 0.00012 0.00274
N3 -0.00157 0.00120 0.00028
N4 -0.00018 0.00015 -0.00110
N5 0.00008 -0.00012 -0.00250
N6 -0.00009 0.00007 -0.00209
N7 0.00000 -0.00235 0.00101
N8 0.00013 0.00151 0.00006
N9 0.00065 0.00137 -0.00091
N10 0.00033 -0.00012 0.00380
N11 -0.00438 0.00364 -0.00308
N12 0.00015 0.00009 -0.00128
N13 0.00010 -0.00006 -0.00263
N14 -0.00009 0.00017 -0.00359
N15 0.00012 0.00107 0.00169
N16 -0.00032 -0.00309 0.00306
Al1 0.00021 -0.00025 0.00087
Al2 -0.00023 -0.00007 0.00227
Al3 0.00010 0.00033 0.00245
Al4 -0.00001 0.00011 0.00256
Al5 -0.00004 0.00499 -0.00666
Al6 -0.00066 0.00026 0.00074
Al7 0.00003 0.00029 0.00243
Al8 0.00010 -0.00041 0.00242
S1 0.00028 -0.00012 -0.00147
S2 -0.00016 -0.04385 0.00939
K1 0.00017 0.06979 0.00036
K2 0.00010 0.00008 0.00010
K3 0.00012 -0.00345 -0.00378
K4 0.00000 0.00016 0.00057
Ti1 -0.00100 0.00049 -0.00133
Ti2 0.00211 -0.00310 0.00066
Ti3 -0.00126 -0.00093 -0.00293
Ti4 0.00254 -0.00188 -0.00341
Ti5 -0.00017 0.00104 0.00243
Ti6 -0.00020 -0.02617 -0.00339

K1 moved by -0.00078 -0.00032 0.01498
N1 0.00056 -0.00123 -0.00317
N2 0.00273 -0.00018 0.00061
N3 -0.00161 0.00129 0.00008
N4 -0.00018 0.00015 -0.00137
N5 0.00008 -0.00012 -0.00276
N6 -0.00009 0.00007 -0.00234
N7 0.00000 -0.00219 0.00070
N8 0.00005 0.00454 0.00100
N9 0.00081 0.00083 -0.00425
N10 0.00044 -0.00054 0.00165
N11 -0.00445 0.00371 -0.00324
N12 0.00015 0.00008 -0.00155
N13 0.00010 -0.00006 -0.00289
N14 -0.00009 0.00017 -0.00386
N15 0.00012 0.00099 0.00138
N16 -0.00036 -0.00647 -0.00194
Al1 0.00020 -0.00023 0.00113
Al2 -0.00023 -0.00008 0.00254
Al3 0.00010 0.00034 0.00271
Al4 -0.00001 0.00010 0.00277
Al5 0.00007 -0.00095 0.02343
Al6 -0.00067 0.00027 0.00102
Al7 0.00003 0.00029 0.00270
Al8 0.00010 -0.00043 0.00268
S1 0.00028 0.00036 -0.00534
S2 -0.00092 -0.00021 0.02679
K1 0.00120 0.00036 -0.03942
K2 0.00010 0.00009 0.00013
K3 0.00012 -0.00024 0.00056
K4 0.00000 0.00042 0.00166
Ti1 -0.00117 0.00088 0.00145
Ti2 0.00213 -0.00290 0.00158
Ti3 -0.00151 -0.00051 0.00013
Ti4 0.00253 -0.00174 -0.00241
Ti5 -0.00017 0.00098 0.00275
Ti6 -0.00047 0.00209 -0.00493

K1 moved by 0.00078 0.00032 -0.01498
N1 0.00015 -0.00081 0.00405
N2 0.00253 0.00046 0.00496
N3 -0.00152 0.00111 0.00042
N4 -0.00018 0.00015 -0.00090
N5 0.00008 -0.00012 -0.00232
N6 -0.00009 0.00007 -0.00193
N7 0.00000 -0.00245 0.00123
N8 0.00020 -0.00541 0.00394
N9 0.00049 0.00173 0.00229
N10 0.00022 0.00031 0.00604
N11 -0.00431 0.00357 -0.00298
N12 0.00015 0.00009 -0.00108
N13 0.00010 -0.00006 -0.00245
N14 -0.00009 0.00017 -0.00340
N15 0.00012 0.00113 0.00191
N16 -0.00028 0.00465 0.00152
Al1 0.00022 -0.00028 0.00069
Al2 -0.00023 -0.00007 0.00208
Al3 0.00010 0.00031 0.00227
Al4 -0.00001 0.00012 0.00242
Al5 -0.00015 0.00081 -0.03373
Al6 -0.00065 0.00025 0.00056
Al7 0.00003 0.00029 0.00224
Al8 0.00010 -0.00040 0.00225
S1 0.00029 0.00017 0.00093
S2 0.00100 0.00130 -0.00749
K1 -0.00131 -0.00021 0.03621
K2 0.00010 0.00009 0.00002
K3 0.00012 -0.00008 -0.00853
K4 0.00000 0.00028 -0.00030
Ti1 -0.00081 -0.00015 -0.00415
Ti2 0.00210 -0.00331 -0.00026
Ti3 -0.00100 -0.00117 -0.00620
Ti4 0.00255 -0.00203 -0.00443
Ti5 -0.00017 0.00108 0.00220
Ti6 0.00012 -0.00166 0.00187

K2 moved by 0.01500 0.00000 0.00000
N1 0.00036 -0.00102 0.00041
N2 0.00263 0.00014 0.00278
N3 -0.00156 0.00120 0.00026
N4 -0.00018 0.00015 -0.00113
N5 0.00008 -0.00012 -0.00253
N6 -0.00024 0.00007 -0.00212
N7 -0.00069 -0.00230 0.00093
N8 -0.00010 -0.00041 0.00237
N9 0.00065 0.00128 -0.00100
N10 0.00033 -0.00012 0.00383
N11 -0.00438 0.00364 -0.00310
N12 0.00015 0.00009 -0.00131
N13 0.00009 -0.00006 -0.00266
N14 -0.00011 0.00017 -0.00361
N15 0.00494 0.00115 0.00184
N16 0.00027 -0.00093 -0.00042
Al1 0.00021 -0.00025 0.00090
Al2 -0.00023 -0.00007 0.00230
Al3 0.00011 0.00033 0.00248
Al4 0.00332 0.00011 0.00264
Al5 0.00160 -0.00009 -0.00546
Al6 -0.00066 0.00026 0.00078
Al7 0.00003 0.00029 0.00246
Al8 0.00013 -0.00041 0.00245
S1 0.01341 0.00027 -0.00258
S2 0.00002 0.00053 0.00955
K1 -0.00005 0.00007 -0.00088
K2 -0.02145 0.00000 0.00028
K3 0.00012 -0.00016 -0.00396
K4 -0.00001 0.00035 0.00069
Ti1 -0.00099 0.00037 -0.00133
Ti2 0.00211 -0.00310 0.00066
Ti3 -0.00126 -0.00084 -0.00301
Ti4 0.00254 -0.00189 -0.00342
Ti5 -0.00112 0.00100 0.00244
Ti6 -0.00007 0.00022 -0.00152

K2 moved by -0.01500 0.00000 0.00000
N1 0.00036 -0.00102 0.00041
N2 0.00263 0.00014 0.00278
N3 -0.00156 0.00120 0.00026
N4 -0.00018 0.00015 -0.00113
N5 0.00009 -0.00012 -0.00253
N6 0.00005 0.00007 -0.00213
N7 0.00069 -0.00228 0.00090
N8 0.00036 -0.00041 0.00237
N9 0.00065 0.00128 -0.00100
N10 0.00033 -0.00012 0.00383
N11 -0.00438 0.00364 -0.00310
N12 0.00015 0.00009 -0.00131
N13 0.00011 -0.00006 -0.00266
N14 -0.00007 0.00017 -0.00361
N15 -0.00470 0.00114 0.00181
N16 -0.00089 -0.00093 -0.00042
Al1 0.00021 -0.00025 0.00090
Al2 -0.00022 -0.00007 0.00230
Al3 0.00010 0.00033 0.00248
Al4 -0.00334 0.00011 0.00268
Al5 -0.00168 -0.00009 -0.00547
Al6 -0.00066 0.00026 0.00078
Al7 0.00003 0.00029 0.00246
Al8 0.00006 -0.00041 0.00245
S1 -0.01284 0.00027 -0.00258
S2 0.00005 0.00053 0.00955
K1 -0.00005 0.00007 -0.00088
K2 0.02166 -0.00001 0.00031
K3 0.00012 -0.00016 -0.00396
K4 0.00002 0.00035 0.00069
Ti1 -0.00099 0.00037 -0.00133
Ti2 0.00211 -0.00310 0.00066
Ti3 -0.00126 -0.00084 -0.00301
Ti4 0.00254 -0.00189 -0.00342
Ti5 0.00078 0.00100 0.00244
Ti6 -0.00026 0.00022 -0.00152

K2 moved by -0.00002 0.01500 0.00001
N1 0.00035 -0.00102 0.00041
N2 0.00263 0.00014 0.00277
N3 -0.00156 0.00120 0.00016
N4 -0.00018 0.00017 -0.00125
N5 0.00008 -0.00018 -0.00259
N6 -0.00009 0.00054 -0.00172
N7 -0.00001 0.00032 -0.00549
N8 0.00013 -0.00038 0.00255
N9 0.00065 0.00128 -0.00100
N10 0.00033 -0.00012 0.00382
N11 -0.00438 0.00364 -0.00320
N12 0.00015 0.00007 -0.00143
N13 0.00010 0.00005 -0.00283
N14 -0.00009 0.00022 -0.00423
N15 0.00012 0.00490 0.00431
N16 -0.00031 -0.00093 -0.00055
Al1 0.00021 -0.00025 0.00103
Al2 -0.00023 -0.00013 0.00237
Al3 0.00010 0.00071 0.00225
Al4 -0.00001 -0.00328 -0.00436
Al5 -0.00004 0.00021 -0.00551
Al6 -0.00066 0.00026 0.00092
Al7 0.00003 0.00034 0.00263
Al8 0.00010 -0.00082 0.00271
S1 0.00027 -0.00011 -0.00189
S2 0.00003 0.00054 0.00958
K1 -0.00005 0.00008 -0.00088
K2 0.00013 -0.01666 0.00148
K3 0.00012 -0.00016 -0.00396
K4 0.00000 0.00413 0.00058
Ti1 -0.00099 0.00036 -0.00133
Ti2 0.00211 -0.00311 0.00071
Ti3 -0.00126 -0.00084 -0.00302
Ti4 0.00254 -0.00189 -0.00337
Ti5 -0.00017 0.01048 0.01188
Ti6 -0.00017 0.00017 -0.00156

K2 moved by 0.00002 -0.01500 -0.00001
N1 0.00036 -0.00102 0.00041
N2 0.00263 0.00014 0.00279
N3 -0.00156 0.00120 0.00033
N4 -0.00018 0.00014 -0.00105
N5 0.00008 -0.00005 -0.00251
N6 -0.00009 -0.00040 -0.00256
N7 0.00001 -0.00513 0.00771
N8 0.00013 -0.00042 0.00224
N9 0.00065 0.00127 -0.00100
N10 0.00033 -0.00013 0.00384
N11 -0.00438 0.00364 -0.00304
N12 0.00015 0.00010 -0.00123
N13 0.00010 -0.00017 -0.00254
N14 -0.00009 0.00012 -0.00305
N15 0.00012 -0.00275 -0.00089
N16 -0.00031 -0.00095 -0.00023
Al1 0.00021 -0.00025 0.00082
Al2 -0.00023 -0.00002 0.00228
Al3 0.00011 -0.00006 0.00274
Al4 -0.00001 0.00359 0.00951
Al5 -0.00004 -0.00040 -0.00547
Al6 -0.00066 0.00026 0.00068
Al7 0.00003 0.00023 0.00233
Al8 0.00010 -0.00001 0.00223
S1 0.00030 0.00065 -0.00226
S2 0.00003 0.00053 0.00959
K1 -0.00005 0.00007 -0.00089
K2 0.00007 0.01694 -0.00208
K3 0.00012 -0.00016 -0.00397
K4 0.00000 -0.00342 0.00069
Ti1 -0.00099 0.00037 -0.00133
Ti2 0.00211 -0.00310 0.00062
Ti3 -0.00126 -0.00084 -0.00301
Ti4 0.00254 -0.00188 -0.00346
Ti5 -0.00017 -0.00847 -0.00671
Ti6 -0.00017 0.00029 -0.00156

K2 moved by -0.00078 -0.00032 0.01498
N1 0.00025 -0.00087 0.00047
N2 0.00252 0.00027 0.00207
N3 -0.00165 0.00119 -0.00605
N4 -0.00017 0.00015 -0.00881
N5 0.00008 -0.00016 -0.01048
N6 -0.00009 0.00022 -0.00965
N7 0.00004 -0.00175 0.00681
N8 0.00014 -0.00046 0.00122
N9 0.00055 0.00148 -0.00090
N10 0.00022 0.00022 0.00308
N11 -0.00448 0.00363 -0.00928
N12 0.00015 0.00006 -0.00897
N13 0.00010 0.00004 -0.01063
N14 -0.00009 -0.00022 -0.01223
N15 -0.00014 -0.00194 0.00537
N16 -0.00034 -0.00106 -0.00090
Al1 0.00022 -0.00026 0.00956
Al2 -0.00022 -0.00019 0.01033
Al3 0.00010 0.00082 0.00994
Al4 -0.00021 -0.00509 0.02808
Al5 -0.00012 -0.00030 -0.00604
Al6 -0.00065 0.00027 0.00940
Al7 0.00004 0.00035 0.01054
Al8 0.00009 -0.00089 0.01002
S1 -0.00036 0.00046 0.03849
S2 0.00003 0.00049 0.00875
K1 -0.00005 0.00006 -0.00077
K2 0.00119 0.00240 -0.09146
K3 0.00012 -0.00016 -0.00390
K4 0.00001 0.00019 0.00419
Ti1 -0.00089 0.00022 -0.00143
Ti2 0.00228 -0.00333 0.00401
Ti3 -0.00112 -0.00104 -0.00328
Ti4 0.00272 -0.00211 -0.00014
Ti5 -0.00010 0.00662 0.02273
Ti6 -0.00017 0.00061 -0.00014

K2 moved by 0.00078 0.00032 -0.01498
N1 0.00052 -0.00125 0.00024
N2 0.00280 -0.00005 0.00372
N3 -0.00145 0.00122 0.00913
N4 -0.00018 0.00014 0.00966
N5 0.00009 0.00000 0.00855
N6 -0.00010 0.00002 0.00779
N7 -0.00004 -0.00079 -0.00548
N8 0.00012 -0.00068 0.00302
N9 0.00080 0.00098 -0.00125
N10 0.00050 -0.00062 0.00484
N11 -0.00424 0.00365 0.00557
N12 0.00015 0.00014 0.00947
N13 0.00010 -0.00029 0.00865
N14 -0.00009 0.00025 0.00893
N15 0.00034 0.00341 -0.00265
N16 -0.00028 -0.00041 -0.00058
Al1 0.00020 -0.00024 -0.01125
Al2 -0.00023 0.00016 -0.00891
Al3 0.00011 -0.00083 -0.00799
Al4 0.00018 0.00468 -0.02408
Al5 0.00004 0.00021 -0.00411
Al6 -0.00068 0.00027 -0.01135
Al7 0.00003 0.00012 -0.00895
Al8 0.00010 0.00076 -0.00813
S1 0.00100 0.00007 -0.04704
S2 0.00003 0.00057 0.00972
K1 -0.00005 0.00010 -0.00088
K2 -0.00103 -0.00198 0.09482
K3 0.00012 -0.00016 -0.00394
K4 0.00000 0.00052 -0.00219
Ti1 -0.00115 0.00058 -0.00111
Ti2 0.00188 -0.00278 -0.00403
Ti3 -0.00146 -0.00054 -0.00255
Ti4 0.00228 -0.00157 -0.00801
Ti5 -0.00023 -0.00538 -0.01761
Ti6 -0.00016 -0.00033 -0.00203

K3 moved by 0.01500 0.00000 0.00000
N1 0.00040 -0.00101 0.00048
N2 0.00237 0.00012 0.00275
N3 -0.00152 0.00120 0.00025
N4 -0.00018 0.00015 -0.00114
N5 0.00008 -0.00012 -0.00254
N6 -0.00009 0.00007 -0.00213
N7 0.00000 -0.00232 0.00096
N8 -0.00044 -0.00040 0.00239
N9 0.01102 0.00150 -0.00143
N10 0.00040 -0.00011 0.00383
N11 -0.00432 0.00363 -0.00310
N12 0.00015 0.00009 -0.00132
N13 0.00010 -0.00006 -0.00267
N14 -0.00009 0.00017 -0.00363
N15 0.00012 0.00106 0.00164
N16 -0.00029 -0.00095 -0.00039
Al1 0.00022 -0.00025 0.00091
Al2 -0.00023 -0.00007 0.00231
Al3 0.00010 0.00033 0.00249
Al4 -0.00001 0.00011 0.00260
Al5 -0.00006 -0.00009 -0.00550
Al6 -0.00065 0.00026 0.00079
Al7 0.00003 0.00029 0.00247
Al8 0.00010 -0.00042 0.00246
S1 0.00028 0.00027 -0.00220
S2 0.01061 0.00054 0.00985
K1 -0.00016 0.00008 -0.00089
K2 0.00010 0.00009 0.00008
K3 -0.02421 -0.00038 -0.00394
K4 -0.00001 0.00035 0.00068
Ti1 -0.00201 0.00033 -0.00128
Ti2 0.00206 -0.00310 0.00067
Ti3 0.00279 -0.00083 -0.00302
Ti4 0.00240 -0.00188 -0.00341
Ti5 -0.00017 0.00103 0.00248
Ti6 0.00109 0.00023 -0.00153

K3 moved by -0.01500 0.00000 0.00000
N1 0.00031 -0.00095 0.00046
N2 0.00290 0.00017 0.00279
N3 -0.00160 0.00120 0.00025
N4 -0.00018 0.00015 -0.00114
N5 0.00008 -0.00012 -0.00254
N6 -0.00009 0.00007 -0.00213
N7 0.00000 -0.00232 0.00096
N8 0.00070 -0.00040 0.00238
N9 -0.00972 0.00132 -0.00123
N10 0.00027 -0.00014 0.00383
N11 -0.00444 0.00364 -0.00312
N12 0.00015 0.00008 -0.00132
N13 0.00010 -0.00006 -0.00267
N14 -0.00009 0.00017 -0.00363
N15 0.00012 0.00106 0.00164
N16 -0.00034 -0.00095 -0.00040
Al1 0.00021 -0.00025 0.00092
Al2 -0.00023 -0.00007 0.00231
Al3 0.00010 0.00033 0.00249
Al4 -0.00001 0.00011 0.00260
Al5 -0.00003 -0.00009 -0.00549
Al6 -0.00067 0.00027 0.00079
Al7 0.00003 0.00029 0.00247
Al8 0.00010 -0.00042 0.00247
S1 0.00028 0.00027 -0.00220
S2 -0.01055 0.00054 0.00983
K1 0.00006 0.00007 -0.00088
K2 0.00010 0.00009 0.00008
K3 0.02445 -0.00024 -0.00393
K4 0.00002 0.00035 0.00068
Ti1 0.00003 0.00035 -0.00130
Ti2 0.00217 -0.00311 0.00066
Ti3 -0.00531 -0.00087 -0.00317
Ti4 0.00267 -0.00190 -0.00343
Ti5 -0.00017 0.00103 0.00248
Ti6 -0.00143 0.00023 -0.00153

K3 moved by -0.00002 0.01500 0.00001
N1 0.00037 0.00298 0.00898
N2 0.00265 0.00001 0.00282
N3 -0.00157 0.00127 0.00026
N4 -0.00018 0.00015 -0.00115
N5 0.00008 -0.00012 -0.00255
N6 -0.00009 0.00007 -0.00214
N7 0.00000 -0.00232 0.00096
N8 0.00013 -0.00049 0.00261
N9 0.00069 0.00872 -0.00770
N10 0.00033 -0.00012 0.00379
N11 -0.00437 0.00368 -0.00315
N12 0.00015 0.00008 -0.00132
N13 0.00010 -0.00006 -0.00268
N14 -0.00009 0.00017 -0.00363
N15 0.00012 0.00106 0.00164
N16 -0.00031 -0.00106 -0.00049
Al1 0.00021 -0.00025 0.00093
Al2 -0.00023 -0.00007 0.00232
Al3 0.00010 0.00033 0.00249
Al4 -0.00001 0.00011 0.00260
Al5 -0.00004 -0.00013 -0.00549
Al6 -0.00066 0.00027 0.00078
Al7 0.00003 0.00029 0.00248
Al8 0.00010 -0.00042 0.00247
S1 0.00028 0.00028 -0.00221
S2 0.00001 0.00050 0.00980
K1 -0.00005 0.00336 -0.00085
K2 0.00010 0.00009 0.00008
K3 0.00008 -0.01919 -0.00448
K4 0.00000 0.00035 0.00068
Ti1 -0.00101 0.00753 -0.01204
Ti2 0.00211 -0.00321 0.00063
Ti3 -0.00125 -0.00385 0.00602
Ti4 0.00254 -0.00195 -0.00336
Ti5 -0.00017 0.00103 0.00248
Ti6 -0.00017 0.00082 -0.00160

K3 moved by 0.00002 -0.01500 -0.00001
N1 0.00034 -0.00534 -0.00860
N2 0.00261 0.00027 0.00275
N3 -0.00155 0.00113 0.00024
N4 -0.00018 0.00015 -0.00113
N5 0.00008 -0.00012 -0.00254
N6 -0.00009 0.00007 -0.00213
N7 0.00000 -0.00232 0.00096
N8 0.00013 -0.00030 0.00216
N9 0.00061 -0.00622 0.00556
N10 0.00034 -0.00013 0.00390
N11 -0.00439 0.00360 -0.00307
N12 0.00015 0.00009 -0.00132
N13 0.00010 -0.00006 -0.00267
N14 -0.00009 0.00017 -0.00362
N15 0.00012 0.00106 0.00165
N16 -0.00031 -0.00084 -0.00031
Al1 0.00021 -0.00025 0.00090
Al2 -0.00023 -0.00007 0.00231
Al3 0.00010 0.00033 0.00248
Al4 -0.00001 0.00011 0.00259
Al5 -0.00004 -0.00005 -0.00548
Al6 -0.00066 0.00025 0.00080
Al7 0.00003 0.00029 0.00247
Al8 0.00010 -0.00042 0.00246
S1 0.00028 0.00026 -0.00220
S2 0.00005 0.00055 0.00917
K1 -0.00005 -0.00322 -0.00083
K2 0.00010 0.00009 0.00008
K3 0.00016 0.01922 -0.00263
K4 0.00000 0.00035 0.00068
Ti1 -0.00097 -0.00686 0.00921
Ti2 0.00211 -0.00300 0.00069
Ti3 -0.00127 0.00228 -0.01204
Ti4 0.00253 -0.00183 -0.00348
Ti5 -0.00017 0.00103 0.00248
Ti6 -0.00016 -0.00036 -0.00151

K3 moved by -0.00078 -0.00032 0.01498
N1 0.00131 0.00167 0.00372
N2 0.00311 -0.00056 -0.00797
N3 -0.00172 0.00147 0.00024
N4 -0.00018 0.00015 -0.00127
N5 0.00008 -0.00011 -0.00262
N6 -0.00009 0.00007 -0.00221
N7 0.00000 -0.00223 0.00081
N8 0.00016 -0.00025 0.00018
N9 0.00073 -0.00216 0.00691
N10 0.00083 -0.00268 -0.00510
N11 -0.00470 0.00417 -0.00296
N12 0.00014 0.00009 -0.00153
N13 0.00010 -0.00007 -0.00275
N14 -0.00009 0.00017 -0.00370
N15 0.00012 0.00102 0.00150
N16 -0.00031 -0.00027 -0.00319
Al1 0.00018 -0.00015 0.00088
Al2 -0.00023 -0.00007 0.00240
Al3 0.00011 0.00033 0.00256
Al4 -0.00001 0.00010 0.00266
Al5 -0.00004 -0.00031 -0.00190
Al6 -0.00070 0.00034 0.00088
Al7 0.00003 0.00028 0.00257
Al8 0.00010 -0.00042 0.00254
S1 0.00028 0.00032 -0.00390
S2 -0.00054 0.00094 0.03754
K1 -0.00005 -0.00017 0.00366
K2 0.00010 0.00009 0.00010
K3 0.00138 -0.00061 -0.09560
K4 0.00001 0.00040 0.00135
Ti1 -0.00169 -0.00762 0.02487
Ti2 0.00218 -0.00247 0.00407
Ti3 -0.00262 0.00905 0.03261
Ti4 0.00244 -0.00106 0.00025
Ti5 -0.00017 0.00099 0.00262
Ti6 -0.00023 -0.00051 -0.00023

K3 moved by 0.00078 0.00032 -0.01498
N1 -0.00062 -0.00408 -0.00346
N2 0.00216 0.00080 0.01350
N3 -0.00142 0.00092 0.00023
N4 -0.00018 0.00016 -0.00103
N5 0.00008 -0.00012 -0.00248
N6 -0.00009 0.00007 -0.00207
N7 0.00000 -0.00241 0.00109
N8 0.00010 -0.00064 0.00449
N9 0.00064 0.00508 -0.00990
N10 -0.00016 0.00245 0.01271
N11 -0.00407 0.00310 -0.00328
N12 0.00015 0.00008 -0.00113
N13 0.00010 -0.00005 -0.00261
N14 -0.00009 0.00018 -0.00357
N15 0.00012 0.00110 0.00177
N16 -0.00031 -0.00152 0.00222
Al1 0.00025 -0.00035 0.00097
Al2 -0.00023 -0.00007 0.00225
Al3 0.00010 0.00033 0.00243
Al4 -0.00001 0.00012 0.00254
Al5 -0.00004 0.00014 -0.00879
Al6 -0.00061 0.00019 0.00072
Al7 0.00003 0.00029 0.00239
Al8 0.00010 -0.00042 0.00240
S1 0.00028 0.00022 -0.00064
S2 0.00055 0.00012 -0.01703
K1 -0.00006 0.00032 -0.00542
K2 0.00010 0.00009 0.00006
K3 -0.00114 0.00031 0.08868
K4 0.00000 0.00031 0.00006
Ti1 -0.00029 0.00860 -0.02793
Ti2 0.00205 -0.00372 -0.00266
Ti3 0.00013 -0.01101 -0.03931
Ti4 0.00265 -0.00269 -0.00698
Ti5 -0.00017 0.00106 0.00236
Ti6 -0.00011 0.00096 -0.00259

K4 moved by 0.01500 0.00000 0.00000
N1 0.00036 -0.00102 0.00041
N2 0.00263 0.00014 0.00278
N3 -0.00156 0.00120 0.00025
N4 -0.00018 0.00015 -0.00114
N5 0.00008 -0.00012 -0.00254
N6 -0.00009 0.00007 -0.00213
N7 0.00001 -0.00232 0.00096
N8 0.00178 -0.00036 0.00232
N9 0.00065 0.00128 -0.00100
N10 0.00033 -0.00012 0.00383
N11 -0.00438 0.00364 -0.00311
N12 0.00015 0.00009 -0.00132
N13 0.00010 -0.00006 -0.00267
N14 -0.00009 0.00017 -0.00363
N15 0.00011 0.00106 0.00164
N16 0.00103 -0.00093 -0.00039
Al1 0.00021 -0.00025 0.00091
Al2 -0.00023 -0.00007 0.00231
Al3 0.00010 0.00033 0.00249
Al4 -0.00001 0.00011 0.00260
Al5 0.00385 -0.00008 -0.00552
Al6 -0.00066 0.00026 0.00079
Al7 0.00003 0.00029 0.00247
Al8 0.00010 -0.00042 0.00246
S1 0.01881 0.00046 -0.00214
S2 -0.00002 0.00053 0.00958
K1 -0.00004 0.00007 -0.00089
K2 0.00009 0.00009 0.00007
K3 0.00011 -0.00016 -0.00396
K4 -0.02283 0.00010 0.00068
Ti1 -0.00099 0.00037 -0.00133
Ti2 0.00211 -0.00310 0.00066
Ti3 -0.00126 -0.00084 -0.00302
Ti4 0.00254 -0.00189 -0.00342
Ti5 -0.00017 0.00103 0.00248
Ti6 -0.00270 0.00024 -0.00153

K4 moved by -0.01500 0.00000 0.00000
N1 0.00036 -0.00102 0.00041
N2 0.00263 0.00014 0.00278
N3 -0.00156 0.00120 0.00025
N4 -0.00018 0.00015 -0.00114
N5 0.00008 -0.00012 -0.00254
N6 -0.00009 0.00007 -0.00213
N7 -0.00001 -0.00232 0.00096
N8 -0.00152 -0.00036 0.00230
N9 0.00065 0.00128 -0.00100
N10 0.00033 -0.00012 0.00383
N11 -0.00438 0.00364 -0.00311
N12 0.00015 0.00009 -0.00132
N13 0.00010 -0.00006 -0.00267
N14 -0.00009 0.00017 -0.00363
N15 0.00012 0.00106 0.00164
N16 -0.00165 -0.00093 -0.00037
Al1 0.00021 -0.00025 0.00091
Al2 -0.00023 -0.00007 0.00231
Al3 0.00011 0.00033 0.00249
Al4 -0.00001 0.00011 0.00260
Al5 -0.00393 -0.00015 -0.00553
Al6 -0.00066 0.00026 0.00079
Al7 0.00003 0.00029 0.00247
Al8 0.00010 -0.00042 0.00246
S1 -0.01825 0.00003 -0.00213
S2 0.00009 0.00053 0.00958
K1 -0.00007 0.00007 -0.00089
K2 0.00012 0.00009 0.00007
K3 0.00014 -0.00016 -0.00396
K4 0.02283 0.00057 0.00068
Ti1 -0.00099 0.00037 -0.00133
Ti2 0.00211 -0.00310 0.00066
Ti3 -0.00126 -0.00084 -0.00302
Ti4 0.00254 -0.00189 -0.00342
Ti5 -0.00017 0.00103 0.00248
Ti6 0.00236 0.00025 -0.00151

K4 moved by -0.00002 0.01500 0.00001
N1 0.00036 -0.00102 0.00039
N2 0.00263 0.00014 0.00276
N3 -0.00156 0.00120 0.00027
N4 -0.00018 0.00015 -0.00112
N5 0.00008 -0.00012 -0.00252
N6 -0.00009 0.00005 -0.00212
N7 0.00000 -0.00230 0.00087
N8 0.00012 0.00362 0.00556
N9 0.00065 0.00127 -0.00102
N10 0.00033 -0.00013 0.00382
N11 -0.00438 0.00364 -0.00309
N12 0.00015 0.00009 -0.00130
N13 0.00010 -0.00006 -0.00265
N14 -0.00009 0.00018 -0.00360
N15 0.00012 0.00104 0.00182
N16 -0.00031 -0.00023 -0.00347
Al1 0.00021 -0.00025 0.00089
Al2 -0.00023 -0.00007 0.00229
Al3 0.00010 0.00032 0.00248
Al4 -0.00001 0.00020 0.00262
Al5 -0.00001 0.01897 -0.00650
Al6 -0.00066 0.00026 0.00077
Al7 0.00003 0.00029 0.00245
Al8 0.00010 -0.00040 0.00243
S1 0.00047 0.04522 -0.00213
S2 0.00003 0.00054 0.00983
K1 -0.00005 0.00026 -0.00080
K2 0.00010 0.00386 -0.00001
K3 0.00012 -0.00016 -0.00391
K4 -0.00021 -0.06373 0.00082
Ti1 -0.00099 0.00037 -0.00131
Ti2 0.00211 -0.00310 0.00066
Ti3 -0.00126 -0.00084 -0.00299
Ti4 0.00254 -0.00189 -0.00342
Ti5 -0.00017 0.00085 0.00240
Ti6 -0.00017 -0.00830 -0.00118

K4 moved by 0.00002 -0.01500 -0.00001
N1 0.00036 -0.00102 0.00043
N2 0.00263 0.00014 0.00278
N3 -0.00156 0.00120 0.00025
N4 -0.00018 0.00015 -0.00114
N5 0.00008 -0.00012 -0.00254
N6 -0.00009 0.00010 -0.00212
N7 0.00000 -0.00236 0.00108
N8 0.00014 -0.00440 -0.00095
N9 0.00065 0.00128 -0.00099
N10 0.00033 -0.00012 0.00384
N11 -0.00438 0.00364 -0.00311
N12 0.00015 0.00008 -0.00131
N13 0.00010 -0.00006 -0.00267
N14 -0.00009 0.00016 -0.00363
N15 0.00012 0.00108 0.00149
N16 -0.00031 -0.00179 0.00262
Al1 0.00021 -0.00025 0.00091
Al2 -0.00023 -0.00007 0.00231
Al3 0.00010 0.00034 0.00247
Al4 -0.00001 0.00002 0.00256
Al5 -0.00007 -0.01915 -0.00472
Al6 -0.00066 0.00026 0.00079
Al7 0.00003 0.00029 0.00247
Al8 0.00010 -0.00043 0.00248
S1 0.00010 -0.04468 -0.00188
S2 0.00003 0.00053 0.00920
K1 -0.00005 -0.00012 -0.00095
K2 0.00010 -0.00369 0.00016
K3 0.00012 -0.00016 -0.00401
K4 0.00022 0.06448 0.00033
Ti1 -0.00099 0.00036 -0.00134
Ti2 0.00211 -0.00310 0.00066
Ti3 -0.00126 -0.00084 -0.00303
Ti4 0.00254 -0.00189 -0.00342
Ti5 -0.00017 0.00122 0.00253
Ti6 -0.00017 0.00883 -0.00155

K4 moved by -0.00078 -0.00032 0.01498
N1 0.00037 -0.00108 -0.00011
N2 0.00262 0.00012 0.00223
N3 -0.00159 0.00121 -0.00122
N4 -0.00018 0.00015 -0.00293
N5 0.00008 -0.00011 -0.00440
N6 -0.00009 0.00006 -0.00388
N7 0.00000 -0.00161 -0.00123
N8 0.00006 -0.00233 0.00455
N9 0.00066 0.00132 -0.00165
N10 0.00032 -0.00013 0.00329
N11 -0.00441 0.00365 -0.00454
N12 0.00015 0.00008 -0.00311
N13 0.00010 -0.00006 -0.00452
N14 -0.00009 0.00015 -0.00545
N15 0.00011 0.00099 -0.00013
N16 -0.00038 -0.00150 0.00109
Al1 0.00021 -0.00025 0.00293
Al2 -0.00023 -0.00009 0.00419
Al3 0.00010 0.00037 0.00432
Al4 -0.00001 0.00016 0.00360
Al5 -0.00024 0.00072 -0.00764
Al6 -0.00066 0.00027 0.00279
Al7 0.00003 0.00029 0.00434
Al8 0.00010 -0.00044 0.00422
S1 -0.00070 -0.00075 0.01112
S2 0.00004 0.00041 0.00125
K1 -0.00005 0.00016 0.00011
K2 0.00010 -0.00005 0.00333
K3 0.00012 -0.00016 -0.00333
K4 0.00119 0.00201 -0.04479
Ti1 -0.00100 0.00036 -0.00086
Ti2 0.00215 -0.00312 0.00159
Ti3 -0.00127 -0.00077 -0.00252
Ti4 0.00258 -0.00191 -0.00249
Ti5 -0.00017 0.00033 0.00477
Ti6 -0.00004 0.00146 0.03505

K4 moved by 0.00078 0.00032 -0.01498
N1 0.00035 -0.00096 0.00095
N2 0.00264 0.00015 0.00334
N3 -0.00154 0.00119 0.00179
N4 -0.00018 0.00015 0.00074
N5 0.00008 -0.00012 -0.00060
N6 -0.00009 0.00009 -0.00032
N7 0.00000 -0.00293 0.00308
N8 0.00022 0.00167 -0.00041
N9 0.00064 0.00123 -0.00034
N10 0.00034 -0.00012 0.00439
N11 -0.00434 0.00362 -0.00161
N12 0.00015 0.00009 0.00056
N13 0.00010 -0.00007 -0.00073
N14 -0.00009 0.00018 -0.00169
N15 0.00012 0.00110 0.00335
N16 -0.00024 -0.00051 -0.00218
Al1 0.00021 -0.00025 -0.00120
Al2 -0.00023 -0.00005 0.00035
Al3 0.00011 0.00026 0.00057
Al4 -0.00001 0.00004 0.00154
Al5 0.00016 -0.00092 -0.00325
Al6 -0.00066 0.00026 -0.00131
Al7 0.00003 0.00028 0.00051
Al8 0.00010 -0.00037 0.00062
S1 0.00125 0.00128 -0.01578
S2 0.00003 0.00066 0.01789
K1 -0.00005 -0.00002 -0.00186
K2 0.00010 0.00022 -0.00304
K3 0.00012 -0.00016 -0.00462
K4 -0.00119 -0.00128 0.04779
Ti1 -0.00099 0.00038 -0.00180
Ti2 0.00207 -0.00308 -0.00031
Ti3 -0.00125 -0.00091 -0.00352
Ti4 0.00250 -0.00186 -0.00438
Ti5 -0.00017 0.00168 0.00021
Ti6 -0.00031 -0.00100 -0.03872

Ti1 moved by 0.01500 0.00000 0.00000
N1 0.02977 0.00051 0.00147
N2 -0.03259 0.00064 0.00097
N3 0.00112 0.00055 0.00006
N4 -0.00027 0.00016 -0.00147
N5 0.00006 -0.00012 -0.00286
N6 -0.00010 0.00007 -0.00239
N7 0.00000 -0.00235 0.00084
N8 0.00012 -0.00041 0.00248
N9 0.04930 -0.00057 0.00184
N10 0.01717 -0.00069 0.00331
N11 -0.00437 0.00381 -0.00334
N12 0.00013 0.00011 -0.00172
N13 0.00008 -0.00006 -0.00300
N14 -0.00010 0.00018 -0.00398
N15 0.00012 0.00105 0.00152
N16 -0.00031 -0.00097 -0.00029
Al1 0.00046 -0.00022 0.00122
Al2 -0.00024 -0.00008 0.00263
Al3 0.00010 0.00037 0.00279
Al4 -0.00001 0.00013 0.00280
Al5 -0.00004 -0.00009 -0.00565
Al6 -0.00040 0.00027 0.00126
Al7 0.00003 0.00030 0.00281
Al8 0.00009 -0.00046 0.00277
S1 0.00028 0.00027 -0.00222
S2 0.00002 0.00052 0.01005
K1 -0.00006 0.00008 -0.00110
K2 0.00010 0.00009 0.00023
K3 -0.00089 -0.00017 -0.00490
K4 0.00000 0.00035 0.00067
Ti1 -0.08351 0.00150 -0.00435
Ti2 -0.00071 -0.00308 0.00237
Ti3 0.01789 -0.00175 -0.00185
Ti4 0.00708 -0.00137 -0.00414
Ti5 -0.00017 0.00105 0.00267
Ti6 -0.00016 0.00028 -0.00153

Ti1 moved by -0.01500 0.00000 0.00000
N1 -0.02887 -0.00132 -0.00039
N2 0.03801 -0.00020 0.00408
N3 -0.00461 0.00194 0.00047
N4 -0.00009 0.00014 -0.00092
N5 0.00011 -0.00012 -0.00231
N6 -0.00009 0.00008 -0.00194
N7 0.00000 -0.00230 0.00105
N8 0.00013 -0.00039 0.00232
N9 -0.04782 -0.00119 0.00163
N10 -0.01643 0.00087 0.00446
N11 -0.00470 0.00337 -0.00294
N12 0.00017 0.00006 -0.00099
N13 0.00012 -0.00006 -0.00243
N14 -0.00009 0.00016 -0.00337
N15 0.00011 0.00107 0.00173
N16 -0.00031 -0.00092 -0.00047
Al1 -0.00007 -0.00028 0.00071
Al2 -0.00022 -0.00007 0.00208
Al3 0.00011 0.00029 0.00227
Al4 -0.00001 0.00010 0.00245
Al5 -0.00004 -0.00010 -0.00538
Al6 -0.00095 0.00024 0.00042
Al7 0.00004 0.00028 0.00221
Al8 0.00010 -0.00038 0.00224
S1 0.00028 0.00027 -0.00219
S2 0.00005 0.00055 0.00924
K1 -0.00005 0.00007 -0.00074
K2 0.00010 0.00009 -0.00003
K3 0.00114 -0.00013 -0.00339
K4 0.00000 0.00035 0.00068
Ti1 0.08131 0.00290 -0.00459
Ti2 0.00526 -0.00285 -0.00066
Ti3 -0.02066 -0.00116 -0.00327
Ti4 -0.00172 -0.00267 -0.00283
Ti5 -0.00017 0.00102 0.00234
Ti6 -0.00017 0.00020 -0.00156

Ti1 moved by -0.00002 0.01500 0.00001
N1 0.00123 0.05697 0.04839
N2 0.00258 0.02143 0.03221
N3 -0.00103 0.00119 0.00232
N4 -0.00017 -0.00016 -0.00090
N5 0.00008 -0.00012 -0.00227
N6 -0.00009 0.00008 -0.00187
N7 0.00000 -0.00230 0.00109
N8 0.00013 -0.00033 0.00232
N9 0.00150 0.04161 -0.04442
N10 0.00124 -0.02597 -0.01801
N11 -0.00449 0.00068 -0.00392
N12 0.00014 0.00031 -0.00084
N13 0.00010 -0.00007 -0.00229
N14 -0.00009 0.00015 -0.00326
N15 0.00012 0.00108 0.00178
N16 -0.00031 -0.00096 -0.00049
Al1 0.00024 0.00030 0.00035
Al2 -0.00022 -0.00013 0.00203
Al3 0.00011 0.00029 0.00219
Al4 -0.00001 0.00010 0.00239
Al5 -0.00004 -0.00012 -0.00537
Al6 -0.00067 -0.00042 0.00063
Al7 0.00003 0.00033 0.00209
Al8 0.00010 -0.00038 0.00214
S1 0.00028 0.00028 -0.00215
S2 0.00003 0.00035 0.00961
K1 -0.00005 -0.00006 -0.00037
K2 0.00010 0.00009 -0.00009
K3 0.00011 0.00708 -0.01186
K4 0.00000 0.00036 0.00067
Ti1 -0.00159 -0.29827 0.02054
Ti2 0.00316 0.03665 -0.00975
Ti3 -0.00214 0.19958 -0.03024
Ti4 -0.00004 -0.04087 0.00659
Ti5 -0.00017 0.00101 0.00227
Ti6 -0.00017 0.00016 -0.00153

Ti1 moved by 0.00002 -0.01500 -0.00001
N1 -0.00050 -0.05057 -0.04317
N2 0.00266 -0.02063 -0.02669
N3 -0.00212 0.00115 -0.00177
N4 -0.00019 0.00047 -0.00139
N5 0.00008 -0.00011 -0.00284
N6 -0.00009 0.00007 -0.00242
N7 0.00000 -0.00235 0.00082
N8 0.00013 -0.00047 0.00245
N9 -0.00016 -0.04167 0.04436
N10 -0.00058 0.02396 0.02540
N11 -0.00435 0.00688 -0.00226
N12 0.00015 -0.00014 -0.00184
N13 0.00010 -0.00005 -0.00308
N14 -0.00009 0.00019 -0.00403
N15 0.00012 0.00104 0.00149
N16 -0.00031 -0.00092 -0.00030
Al1 0.00018 -0.00081 0.00150
Al2 -0.00023 -0.00001 0.00263
Al3 0.00010 0.00037 0.00282
Al4 -0.00001 0.00013 0.00283
Al5 -0.00004 -0.00006 -0.00561
Al6 -0.00065 0.00098 0.00101
Al7 0.00004 0.00024 0.00288
Al8 0.00010 -0.00046 0.00282
S1 0.00028 0.00027 -0.00226
S2 0.00003 0.00071 0.00956
K1 -0.00005 0.00020 -0.00140
K2 0.00010 0.00009 0.00026
K3 0.00013 -0.00730 0.00405
K4 0.00000 0.00035 0.00069
Ti1 -0.00034 0.29249 -0.02951
Ti2 0.00114 -0.04338 0.01073
Ti3 -0.00043 -0.19956 0.02450
Ti4 0.00514 0.03748 -0.01334
Ti5 -0.00017 0.00105 0.00271
Ti6 -0.00017 0.00030 -0.00156

Ti1 moved by -0.00078 -0.00032 0.01498
N1 -0.00118 0.02506 0.06568
N2 0.00579 0.01541 0.04471
N3 -0.00196 -0.00016 0.00502
N4 -0.00019 0.00016 -0.00107
N5 0.00008 -0.00012 -0.00229
N6 -0.00009 0.00008 -0.00193
N7 0.00000 -0.00224 0.00099
N8 0.00013 -0.00036 0.00095
N9 -0.00263 -0.02365 0.11718
N10 -0.00048 -0.00883 0.05045
N11 -0.00441 0.00518 -0.00289
N12 0.00015 0.00014 -0.00115
N13 0.00010 -0.00007 -0.00241
N14 -0.00009 0.00015 -0.00333
N15 0.00012 0.00105 0.00168
N16 -0.00031 -0.00042 -0.00203
Al1 0.00015 -0.00031 0.00010
Al2 -0.00023 -0.00008 0.00205
Al3 0.00010 0.00029 0.00225
Al4 -0.00001 0.00009 0.00244
Al5 -0.00004 -0.00014 -0.00309
Al6 -0.00069 0.00054 0.00074
Al7 0.00004 0.00030 0.00223
Al8 0.00010 -0.00037 0.00222
S1 0.00028 0.00029 -0.00328
S2 0.00003 0.00079 0.00295
K1 -0.00005 0.00009 0.00188
K2 0.00010 0.00009 -0.00007
K3 0.00019 -0.01108 0.02241
K4 0.00000 0.00037 0.00116
Ti1 0.00373 0.03245 -0.25932
Ti2 0.00157 -0.01810 0.01789
Ti3 -0.00155 -0.03585 -0.09598
Ti4 0.00158 0.01858 0.03280
Ti5 -0.00017 0.00099 0.00237
Ti6 -0.00017 -0.00042 -0.00130

Ti1 moved by 0.00078 0.00032 -0.01498
N1 0.00189 -0.02537 -0.06424
N2 -0.00049 -0.01474 -0.04068
N3 -0.00119 0.00270 -0.00478
N4 -0.00016 0.00015 -0.00130
N5 0.00008 -0.00012 -0.00287
N6 -0.00009 0.00007 -0.00241
N7 0.00000 -0.00241 0.00089
N8 0.00013 -0.00046 0.00380
N9 0.00321 0.02390 -0.11798
N10 0.00118 0.00791 -0.04379
N11 -0.00440 0.00222 -0.00322
N12 0.00015 0.00003 -0.00157
N13 0.00010 -0.00005 -0.00302
N14 -0.00009 0.00019 -0.00402
N15 0.00012 0.00107 0.00157
N16 -0.00031 -0.00144 0.00121
Al1 0.00028 -0.00016 0.00184
Al2 -0.00022 -0.00007 0.00266
Al3 0.00010 0.00038 0.00281
Al4 -0.00001 0.00014 0.00281
Al5 -0.00004 -0.00004 -0.00783
Al6 -0.00063 -0.00001 0.00093
Al7 0.00003 0.00028 0.00280
Al8 0.00010 -0.00047 0.00279
S1 0.00028 0.00025 -0.00118
S2 0.00003 0.00028 0.01624
K1 -0.00005 0.00005 -0.00371
K2 0.00010 0.00009 0.00027
K3 0.00007 0.01047 -0.03036
K4 0.00000 0.00034 0.00022
Ti1 -0.00512 -0.03062 0.25862
Ti2 0.00269 0.01220 -0.01667
Ti3 -0.00099 0.03410 0.09007
Ti4 0.00361 -0.02288 -0.04084
Ti5 -0.00017 0.00107 0.00264
Ti6 -0.00017 0.00088 -0.00172

Ti2 moved by 0.01500 0.00000 0.00000
N1 0.00274 -0.00067 0.00099
N2 -0.03681 0.00247 -0.00102
N3 0.01330 0.00192 -0.00133
N4 0.00047 -0.00027 -0.00117
N5 0.00015 -0.00009 -0.00285
N6 -0.00008 0.00007 -0.00240
N7 0.00000 -0.00233 0.00082
N8 0.00014 -0.00041 0.00236
N9 0.00024 0.00097 -0.00107
N10 0.02627 0.00043 0.00330
N11 0.00280 -0.00176 0.00443
N12 0.00058 0.00027 -0.00175
N13 0.00014 -0.00008 -0.00298
N14 -0.00009 0.00018 -0.00398
N15 0.00011 0.00104 0.00150
N16 -0.00031 -0.00092 -0.00043
Al1 -0.00043 -0.00050 0.00015
Al2 -0.00013 -0.00014 0.00258
Al3 0.00012 0.00037 0.00279
Al4 -0.00001 0.00012 0.00281
Al5 -0.00004 -0.00009 -0.00545
Al6 0.00048 -0.00001 0.00201
Al7 0.00011 0.00033 0.00285
Al8 0.00010 -0.00046 0.00276
S1 0.00028 0.00027 -0.00233
S2 0.00004 0.00054 0.00952
K1 -0.00005 0.00007 -0.00087
K2 0.00010 0.00009 0.00026
K3 0.00007 -0.00016 -0.00391
K4 0.00000 0.00035 0.00072
Ti1 -0.00426 0.00123 -0.00194
Ti2 -0.03201 0.00333 -0.00237
Ti3 0.00174 -0.00298 -0.00429
Ti4 0.02460 -0.00453 -0.00087
Ti5 -0.00016 0.00104 0.00269
Ti6 -0.00017 0.00022 -0.00151

Ti2 moved by -0.01500 0.00000 0.00000
N1 -0.00143 -0.00156 -0.00036
N2 0.04111 -0.00292 0.00721
N3 -0.01760 0.00036 0.00223
N4 -0.00082 0.00075 -0.00113
N5 0.00002 -0.00016 -0.00216
N6 -0.00010 0.00008 -0.00180
N7 -0.00001 -0.00231 0.00113
N8 0.00012 -0.00038 0.00242
N9 0.00147 0.00164 -0.00091
N10 -0.02550 -0.00076 0.00384
N11 -0.01494 0.01225 -0.01492
N12 -0.00027 -0.00022 -0.00074
N13 0.00007 -0.00002 -0.00230
N14 -0.00010 0.00015 -0.00320
N15 0.00012 0.00108 0.00182
N16 -0.00031 -0.00097 -0.00035
Al1 0.00073 0.00007 0.00211
Al2 -0.00032 0.00002 0.00200
Al3 0.00009 0.00027 0.00212
Al4 -0.00001 0.00010 0.00234
Al5 -0.00004 -0.00010 -0.00554
Al6 -0.00192 0.00064 -0.00099
Al7 -0.00004 0.00022 0.00199
Al8 0.00009 -0.00036 0.00210
S1 0.00028 0.00027 -0.00205
S2 0.00003 0.00053 0.00964
K1 -0.00005 0.00007 -0.00090
K2 0.00010 0.00009 -0.00014
K3 0.00018 -0.00016 -0.00403
K4 0.00000 0.00035 0.00063
Ti1 0.00168 -0.00077 -0.00058
Ti2 0.04135 -0.01362 0.00723
Ti3 -0.00504 0.00207 -0.00133
Ti4 -0.01863 0.00194 -0.00602
Ti5 -0.00018 0.00102 0.00222
Ti6 -0.00016 0.00024 -0.00160

Ti2 moved by -0.00002 0.01500 0.00001
N1 -0.00055 0.00343 0.00280
N2 0.00645 0.01806 0.02535
N3 0.00295 -0.00556 0.01525
N4 -0.00026 0.00734 -0.00590
N5 0.00008 -0.00102 -0.00194
N6 -0.00009 0.00012 -0.00159
N7 0.00000 -0.00227 0.00119
N8 0.00013 -0.00037 0.00232
N9 0.00034 -0.00578 -0.00501
N10 -0.00201 -0.01039 -0.00032
N11 -0.01537 0.04144 -0.02236
N12 0.00007 -0.00646 0.00408
N13 0.00010 0.00086 -0.00228
N14 -0.00009 0.00011 -0.00319
N15 0.00012 0.00107 0.00186
N16 -0.00031 -0.00094 -0.00047
Al1 0.00010 0.00511 0.02603
Al2 -0.00024 0.00104 0.00362
Al3 0.00010 0.00008 0.00201
Al4 -0.00001 0.00010 0.00223
Al5 -0.00004 -0.00010 -0.00537
Al6 -0.00085 -0.00399 -0.02533
Al7 0.00003 -0.00069 0.00003
Al8 0.00010 -0.00016 0.00199
S1 0.00028 0.00027 -0.00210
S2 0.00003 0.00055 0.00921
K1 -0.00005 0.00007 -0.00067
K2 0.00010 0.00009 -0.00020
K3 0.00013 -0.00026 -0.00332
K4 0.00000 0.00035 0.00066
Ti1 -0.00110 0.04051 -0.01552
Ti2 0.01107 -0.25270 0.02904
Ti3 -0.00064 -0.04111 0.01617
Ti4 -0.00024 0.20997 -0.04887
Ti5 -0.00017 0.00099 0.00218
Ti6 -0.00017 0.00020 -0.00160

Ti2 moved by 0.00002 -0.01500 -0.00001
N1 0.00126 -0.00528 -0.00206
N2 -0.00143 -0.01805 -0.01951
N3 -0.00611 0.00428 -0.01668
N4 -0.00009 -0.00720 0.00379
N5 0.00009 0.00080 -0.00314
N6 -0.00009 0.00003 -0.00267
N7 0.00000 -0.00237 0.00073
N8 0.00013 -0.00043 0.00244
N9 0.00097 0.00802 0.00291
N10 0.00268 0.01400 0.00998
N11 0.00603 -0.03198 0.01482
N12 0.00023 0.00673 -0.00688
N13 0.00011 -0.00101 -0.00307
N14 -0.00009 0.00023 -0.00406
N15 0.00012 0.00105 0.00142
N16 -0.00031 -0.00095 -0.00033
Al1 0.00032 -0.00571 -0.02480
Al2 -0.00022 -0.00120 0.00095
Al3 0.00011 0.00058 0.00296
Al4 -0.00001 0.00012 0.00296
Al5 -0.00004 -0.00008 -0.00560
Al6 -0.00046 0.00463 0.02744
Al7 0.00004 0.00127 0.00496
Al8 0.00010 -0.00068 0.00294
S1 0.00028 0.00027 -0.00231
S2 0.00003 0.00052 0.00991
K1 -0.00005 0.00007 -0.00109
K2 0.00010 0.00009 0.00035
K3 0.00012 -0.00005 -0.00458
K4 0.00000 0.00035 0.00070
Ti1 -0.00089 -0.03951 0.01309
Ti2 -0.00589 0.24646 -0.02670
Ti3 -0.00189 0.03917 -0.02209
Ti4 0.00522 -0.21557 0.04191
Ti5 -0.00017 0.00107 0.00278
Ti6 -0.00017 0.00026 -0.00150

Ti2 moved by -0.00078 -0.00032 0.01498
N1 -0.00020 -0.00264 0.00010
N2 -0.00057 0.02201 0.06287
N3 -0.00275 -0.00820 0.07225
N4 -0.00008 -0.00187 -0.00432
N5 0.00011 0.00003 -0.00982
N6 -0.00009 -0.00005 -0.00833
N7 0.00000 -0.00254 -0.00239
N8 0.00013 -0.00073 0.00140
N9 -0.00001 0.00441 -0.00433
N10 -0.00381 0.00146 0.06722
N11 0.00692 0.00147 0.09952
N12 0.00009 0.00212 -0.00778
N13 0.00010 -0.00015 -0.01024
N14 -0.00009 0.00043 -0.01184
N15 0.00011 0.00058 -0.00184
N16 -0.00031 -0.00040 -0.00154
Al1 -0.00005 0.00363 0.00627
Al2 -0.00021 -0.00044 0.00921
Al3 0.00011 0.00132 0.00956
Al4 -0.00001 0.00039 0.00749
Al5 -0.00004 -0.00001 -0.00405
Al6 -0.00096 -0.00399 0.02946
Al7 0.00001 0.00066 0.01112
Al8 0.00010 -0.00141 0.00955
S1 0.00028 0.00029 -0.00536
S2 0.00003 0.00057 0.00691
K1 -0.00005 0.00008 0.00005
K2 0.00010 0.00013 0.00437
K3 0.00013 -0.00019 -0.00057
K4 0.00000 0.00035 0.00168
Ti1 0.00070 -0.01097 0.01623
Ti2 -0.00051 0.02884 -0.24435
Ti3 -0.00257 0.01209 0.03771
Ti4 0.00369 -0.04844 -0.14308
Ti5 -0.00016 0.00126 0.00744
Ti6 -0.00017 -0.00015 -0.00055

Ti2 moved by 0.00078 0.00032 -0.01498
N1 0.00096 0.00052 0.00041
N2 0.00525 -0.02272 -0.05646
N3 -0.00042 0.00956 -0.07225
N4 -0.00028 0.00215 0.00240
N5 0.00005 -0.00025 0.00527
N6 -0.00010 0.00022 0.00448
N7 0.00000 -0.00168 0.00409
N8 0.00013 -0.00011 0.00329
N9 0.00130 -0.00184 0.00213
N10 0.00444 -0.00048 -0.05876
N11 -0.01577 0.00870 -0.10679
N12 0.00022 -0.00196 0.00564
N13 0.00010 0.00001 0.00547
N14 -0.00009 -0.00014 0.00526
N15 0.00012 0.00140 0.00492
N16 -0.00031 -0.00143 0.00065
Al1 0.00046 -0.00420 -0.00503
Al2 -0.00024 0.00032 -0.00513
Al3 0.00010 -0.00077 -0.00510
Al4 -0.00001 -0.00025 -0.00258
Al5 -0.00004 -0.00016 -0.00681
Al6 -0.00036 0.00467 -0.02878
Al7 0.00006 -0.00011 -0.00679
Al8 0.00010 0.00069 -0.00514
S1 0.00028 0.00026 0.00060
S2 0.00003 0.00049 0.01210
K1 -0.00005 0.00007 -0.00178
K2 0.00010 0.00005 -0.00366
K3 0.00012 -0.00013 -0.00727
K4 0.00000 0.00035 -0.00022
Ti1 -0.00264 0.01132 -0.01874
Ti2 0.00556 -0.03695 0.24559
Ti3 -0.00013 -0.01310 -0.04222
Ti4 0.00141 0.04422 0.13613
Ti5 -0.00018 0.00064 -0.00249
Ti6 -0.00017 0.00058 -0.00243

Ti3 moved by 0.01500 0.00000 0.00000
N1 0.04715 -0.00368 0.00548
N2 0.02042 0.00012 0.00157
N3 0.00017 0.00081 -0.00016
N4 -0.00024 0.00018 -0.00156
N5 0.00005 -0.00012 -0.00294
N6 -0.00010 0.00007 -0.00246
N7 0.00000 -0.00236 0.00081
N8 0.00011 -0.00042 0.00251
N9 0.02904 0.00328 0.00001
N10 -0.03478 0.00007 0.00208
N11 -0.00029 0.00311 -0.00288
N12 0.00007 0.00011 -0.00182
N13 0.00007 -0.00006 -0.00309
N14 -0.00010 0.00018 -0.00408
N15 0.00012 0.00104 0.00149
N16 -0.00031 -0.00098 -0.00026
Al1 0.00061 -0.00021 0.00139
Al2 -0.00024 -0.00008 0.00272
Al3 0.00010 0.00038 0.00287
Al4 -0.00001 0.00013 0.00285
Al5 -0.00004 -0.00008 -0.00570
Al6 -0.00026 0.00027 0.00129
Al7 0.00002 0.00029 0.00290
Al8 0.00009 -0.00047 0.00285
S1 0.00028 0.00027 -0.00221
S2 0.00006 0.00052 0.01022
K1 -0.00005 0.00007 -0.00117
K2 0.00010 0.00009 0.00028
K3 0.00417 -0.00011 -0.00521
K4 0.00000 0.00035 0.00067
Ti1 0.01812 -0.00120 -0.00022
Ti2 0.00581 -0.00262 -0.00044
Ti3 -0.08681 0.00077 -0.00731
Ti4 -0.00304 -0.00113 -0.00169
Ti5 -0.00017 0.00105 0.00272
Ti6 -0.00014 0.00029 -0.00153

Ti3 moved by -0.01500 0.00000 0.00000
N1 -0.04571 -0.00250 0.00113
N2 -0.01504 0.00067 0.00397
N3 -0.00380 0.00140 0.00052
N4 -0.00011 0.00012 -0.00079
N5 0.00012 -0.00011 -0.00224
N6 -0.00009 0.00008 -0.00189
N7 0.00000 -0.00229 0.00107
N8 0.00015 -0.00039 0.00229
N9 -0.02747 0.00017 -0.00179
N10 0.03579 -0.00022 0.00521
N11 -0.00910 0.00433 -0.00329
N12 0.00022 0.00007 -0.00095
N13 0.00013 -0.00007 -0.00236
N14 -0.00009 0.00016 -0.00329
N15 0.00011 0.00107 0.00176
N16 -0.00031 -0.00091 -0.00050
Al1 -0.00024 -0.00030 0.00053
Al2 -0.00021 -0.00007 0.00200
Al3 0.00011 0.00029 0.00220
Al4 -0.00001 0.00010 0.00240
Al5 -0.00004 -0.00010 -0.00532
Al6 -0.00112 0.00025 0.00043
Al7 0.00004 0.00028 0.00215
Al8 0.00010 -0.00037 0.00218
S1 0.00028 0.00027 -0.00220
S2 0.00000 0.00055 0.00908
K1 -0.00006 0.00007 -0.00066
K2 0.00010 0.00009 -0.00007
K3 -0.00393 -0.00014 -0.00289
K4 0.00000 0.00035 0.00069
Ti1 -0.02043 0.00047 -0.00164
Ti2 -0.00095 -0.00386 0.00164
Ti3 0.08327 0.00161 -0.00538
Ti4 0.00861 -0.00231 -0.00475
Ti5 -0.00017 0.00101 0.00230
Ti6 -0.00019 0.00018 -0.00156

Ti3 moved by -0.00002 0.01500 0.00001
N1 0.00017 0.04236 -0.04241
N2 0.00371 -0.01913 -0.01471
N3 -0.00173 -0.00134 -0.00103
N4 -0.00017 0.00038 -0.00043
N5 0.00008 -0.00011 -0.00205
N6 -0.00009 0.00007 -0.00177
N7 0.00000 -0.00228 0.00113
N8 0.00013 -0.00042 0.00210
N9 0.00113 0.03745 0.04012
N10 0.00096 0.01917 0.03241
N11 -0.00420 0.00471 -0.00147
N12 0.00015 -0.00022 -0.00103
N13 0.00010 -0.00010 -0.00227
N14 -0.00009 0.00016 -0.00314
N15 0.00012 0.00108 0.00182
N16 -0.00031 -0.00081 -0.00070
Al1 0.00019 -0.00088 0.00052
Al2 -0.00023 -0.00001 0.00180
Al3 0.00010 0.00027 0.00205
Al4 -0.00001 0.00009 0.00231
Al5 -0.00004 -0.00009 -0.00501
Al6 -0.00065 0.00093 0.00010
Al7 0.00003 0.00020 0.00208
Al8 0.00010 -0.00036 0.00206
S1 0.00028 0.00027 -0.00231
S2 0.00003 0.00070 0.00786
K1 -0.00005 0.00016 -0.00057
K2 0.00010 0.00009 -0.00015
K3 0.00014 -0.00328 0.00598
K4 0.00000 0.00035 0.00075
Ti1 -0.00131 0.20057 -0.03190
Ti2 -0.00038 -0.04311 0.01240
Ti3 -0.00171 -0.27980 0.00968
Ti4 0.00377 0.04173 -0.01485
Ti5 -0.00017 0.00101 0.00221
Ti6 -0.00017 0.00010 -0.00158

Ti3 moved by 0.00002 -0.01500 -0.00001
N1 0.00070 -0.04676 0.04515
N2 0.00156 0.01715 0.01934
N3 -0.00151 0.00428 0.00152
N4 -0.00018 -0.00008 -0.00190
N5 0.00008 -0.00013 -0.00308
N6 -0.00009 0.00007 -0.00254
N7 0.00000 -0.00237 0.00077
N8 0.00013 -0.00039 0.00267
N9 0.00018 -0.02803 -0.03834
N10 -0.00026 -0.01919 -0.02481
N11 -0.00464 0.00265 -0.00473
N12 0.00015 0.00038 -0.00163
N13 0.00010 -0.00002 -0.00311
N14 -0.00009 0.00018 -0.00417
N15 0.00012 0.00104 0.00144
N16 -0.00031 -0.00107 -0.00009
Al1 0.00023 0.00044 0.00139
Al2 -0.00022 -0.00014 0.00288
Al3 0.00011 0.00039 0.00297
Al4 -0.00001 0.00013 0.00292
Al5 -0.00004 -0.00010 -0.00597
Al6 -0.00067 -0.00039 0.00149
Al7 0.00003 0.00037 0.00291
Al8 0.00010 -0.00048 0.00291
S1 0.00028 0.00027 -0.00211
S2 0.00003 0.00037 0.01131
K1 -0.00005 -0.00002 -0.00123
K2 0.00010 0.00009 0.00034
K3 0.00010 0.00286 -0.01402
K4 0.00000 0.00035 0.00061
Ti1 -0.00068 -0.19858 0.02980
Ti2 0.00467 0.03719 -0.01092
Ti3 -0.00103 0.27426 -0.02076
Ti4 0.00144 -0.04622 0.00772
Ti5 -0.00017 0.00106 0.00278
Ti6 -0.00017 0.00036 -0.00151

Ti3 moved by -0.00078 -0.00032 0.01498
N1 -0.00043 -0.02618 0.12421
N2 0.00184 -0.00376 0.05667
N3 -0.00131 0.00251 0.00030
N4 -0.00018 0.00023 -0.00056
N5 0.00009 -0.00011 -0.00190
N6 -0.00009 0.00008 -0.00159
N7 0.00000 -0.00221 0.00114
N8 0.00013 -0.00034 0.00075
N9 -0.00132 0.01265 0.05956
N10 0.00275 0.01474 0.04842
N11 -0.00459 0.00205 0.00234
N12 0.00013 0.00005 -0.00082
N13 0.00010 -0.00008 -0.00201
N14 -0.00009 0.00014 -0.00288
N15 0.00012 0.00106 0.00184
N16 -0.00031 -0.00034 -0.00223
Al1 0.00020 -0.00006 0.00047
Al2 -0.00022 -0.00003 0.00167
Al3 0.00011 0.00023 0.00186
Al4 -0.00001 0.00007 0.00218
Al5 -0.00004 -0.00015 -0.00276
Al6 -0.00071 0.00017 -0.00053
Al7 0.00003 0.00025 0.00179
Al8 0.00010 -0.00032 0.00184
S1 0.00028 0.00029 -0.00332
S2 0.00003 0.00062 0.00197
K1 -0.00005 0.00000 0.00226
K2 0.00010 0.00008 -0.00027
K3 -0.00002 0.00904 0.03220
K4 0.00000 0.00037 0.00119
Ti1 -0.00126 -0.03113 -0.09438
Ti2 0.00059 0.01651 0.04006
Ti3 0.00246 0.02101 -0.28400
Ti4 0.00193 -0.01794 0.01375
Ti5 -0.00017 0.00097 0.00212
Ti6 -0.00017 -0.00058 -0.00131

Ti3 moved by 0.00078 0.00032 -0.01498
N1 0.00046 0.02172 -0.12188
N2 0.00345 0.00334 -0.05214
N3 -0.00182 0.00004 0.00031
N4 -0.00018 0.00007 -0.00177
N5 0.00008 -0.00012 -0.00325
N6 -0.00009 0.00006 -0.00272
N7 0.00000 -0.00243 0.00074
N8 0.00013 -0.00050 0.00398
N9 0.00257 -0.00852 -0.06072
N10 -0.00199 -0.01461 -0.04193
N11 -0.00417 0.00542 -0.00876
N12 0.00017 0.00012 -0.00188
N13 0.00010 -0.00004 -0.00340
N14 -0.00009 0.00020 -0.00444
N15 0.00012 0.00105 0.00141
N16 -0.00031 -0.00150 0.00139
Al1 0.00022 -0.00043 0.00142
Al2 -0.00023 -0.00012 0.00301
Al3 0.00010 0.00043 0.00318
Al4 -0.00001 0.00015 0.00306
Al5 -0.00004 -0.00002 -0.00813
Al6 -0.00061 0.00038 0.00220
Al7 0.00004 0.00032 0.00322
Al8 0.00010 -0.00052 0.00314
S1 0.00028 0.00025 -0.00115
S2 0.00003 0.00044 0.01717
K1 -0.00005 0.00014 -0.00408
K2 0.00010 0.00009 0.00048
K3 0.00025 -0.00908 -0.03981
K4 0.00000 0.00033 0.00019
Ti1 -0.00069 0.03180 0.09152
Ti2 0.00378 -0.02329 -0.04014
Ti3 -0.00448 -0.02172 0.27932
Ti4 0.00312 0.01436 -0.02072
Ti5 -0.00017 0.00109 0.00288
Ti6 -0.00017 0.00103 -0.00169

Ti4 moved by 0.01500 0.00000 0.00000
N1 0.00143 -0.00135 0.00020
N2 0.02823 0.00038 0.00207
N3 0.00141 -0.00240 0.00592
N4 0.00026 0.00026 -0.00159
N5 0.00013 -0.00015 -0.00284
N6 -0.00009 0.00007 -0.00240
N7 0.00000 -0.00233 0.00082
N8 0.00014 -0.00042 0.00236
N9 0.00157 0.00185 -0.00027
N10 -0.03610 0.00196 -0.00038
N11 0.01004 0.00367 -0.00482
N12 0.00065 -0.00025 -0.00136
N13 0.00015 -0.00002 -0.00299
N14 -0.00009 0.00018 -0.00399
N15 0.00011 0.00104 0.00149
N16 -0.00031 -0.00092 -0.00042
Al1 0.00134 -0.00049 0.00192
Al2 -0.00015 -0.00006 0.00268
Al3 0.00011 0.00036 0.00279
Al4 -0.00001 0.00012 0.00281
Al5 -0.00004 -0.00009 -0.00546
Al6 -0.00134 0.00008 0.00026
Al7 0.00011 0.00025 0.00275
Al8 0.00010 -0.00045 0.00276
S1 0.00028 0.00027 -0.00232
S2 0.00004 0.00053 0.00955
K1 -0.00005 0.00007 -0.00088
K2 0.00010 0.00009 0.00026
K3 -0.00001 -0.00016 -0.00403
K4 0.00000 0.00035 0.00071
Ti1 0.00326 -0.00179 -0.00203
Ti2 0.02408 -0.00519 0.00287
Ti3 -0.00736 0.00008 -0.00370
Ti4 -0.02765 0.00311 -0.00399
Ti5 -0.00016 0.00104 0.00270
Ti6 -0.00018 0.00022 -0.00151

Ti4 moved by -0.01500 0.00000 0.00000
N1 -0.00037 -0.00059 0.00065
N2 -0.02298 -0.00010 0.00294
N3 -0.00685 0.00752 -0.00946
N4 -0.00060 -0.00007 -0.00047
N5 0.00005 -0.00006 -0.00211
N6 -0.00010 0.00008 -0.00176
N7 0.00000 -0.00231 0.00116
N8 0.00012 -0.00038 0.00241
N9 -0.00001 0.00044 -0.00208
N10 0.03602 -0.00302 0.00903
N11 -0.01968 0.00366 -0.00076
N12 -0.00036 0.00059 -0.00126
N13 0.00006 -0.00011 -0.00222
N14 -0.00009 0.00016 -0.00312
N15 0.00012 0.00109 0.00185
N16 -0.00031 -0.00096 -0.00037
Al1 -0.00099 0.00008 -0.00070
Al2 -0.00030 -0.00010 0.00178
Al3 0.00010 0.00028 0.00206
Al4 -0.00001 0.00009 0.00230
Al5 -0.00004 -0.00010 -0.00551
Al6 -0.00007 0.00052 0.00167
Al7 -0.00004 0.00034 0.00208
Al8 0.00009 -0.00037 0.00204
S1 0.00028 0.00027 -0.00205
S2 0.00003 0.00054 0.00956
K1 -0.00005 0.00007 -0.00086
K2 0.00010 0.00008 -0.00018
K3 0.00026 -0.00016 -0.00380
K4 0.00000 0.00035 0.00063
Ti1 -0.00555 0.00338 -0.00033
Ti2 -0.01918 0.00020 -0.00156
Ti3 0.00428 -0.00220 -0.00197
Ti4 0.03642 -0.01053 -0.00017
Ti5 -0.00018 0.00102 0.00217
Ti6 -0.00016 0.00023 -0.00161

Ti4 moved by -0.00002 0.01500 0.00001
N1 -0.00031 -0.00945 -0.00367
N2 0.00016 -0.00563 -0.00104
N3 -0.01052 0.03361 -0.01419
N4 -0.00028 -0.00620 0.00409
N5 0.00008 0.00080 -0.00217
N6 -0.00009 0.00005 -0.00184
N7 0.00000 -0.00232 0.00114
N8 0.00013 -0.00038 0.00233
N9 -0.00011 0.00657 0.00103
N10 0.00376 0.01912 0.02483
N11 0.00046 -0.00883 0.00844
N12 0.00007 0.00703 -0.00597
N13 0.00010 -0.00095 -0.00207
N14 -0.00009 0.00019 -0.00296
N15 0.00012 0.00110 0.00186
N16 -0.00031 -0.00093 -0.00045
Al1 -0.00002 -0.00473 -0.02421
Al2 -0.00024 -0.00100 -0.00003
Al3 0.00010 0.00045 0.00202
Al4 -0.00001 0.00008 0.00231
Al5 -0.00004 -0.00010 -0.00538
Al6 -0.00078 0.00526 0.02509
Al7 0.00002 0.00134 0.00374
Al8 0.00010 -0.00053 0.00200
S1 0.00028 0.00027 -0.00210
S2 0.00003 0.00055 0.00917
K1 -0.00005 0.00006 -0.00074
K2 0.00010 0.00008 -0.00018
K3 0.00013 -0.00022 -0.00315
K4 0.00000 0.00035 0.00066
Ti1 -0.00036 -0.03896 0.01878
Ti2 -0.00115 0.20878 -0.04153
Ti3 -0.00069 0.04335 -0.01809
Ti4 0.00974 -0.25011 0.02178
Ti5 -0.00017 0.00103 0.00214
Ti6 -0.00017 0.00019 -0.00160

Ti4 moved by 0.00002 -0.01500 -0.00001
N1 0.00108 0.00707 0.00449
N2 0.00512 0.01010 0.00870
N3 0.00686 -0.02895 0.01365
N4 -0.00008 0.00659 -0.00655
N5 0.00009 -0.00106 -0.00294
N6 -0.00009 0.00010 -0.00244
N7 0.00000 -0.00233 0.00077
N8 0.00013 -0.00042 0.00244
N9 0.00144 -0.00385 -0.00319
N10 -0.00325 -0.01989 -0.01677
N11 -0.00932 0.01293 -0.01638
N12 0.00023 -0.00702 0.00347
N13 0.00010 0.00084 -0.00329
N14 -0.00009 0.00015 -0.00433
N15 0.00012 0.00102 0.00142
N16 -0.00031 -0.00095 -0.00034
Al1 0.00044 0.00432 0.02657
Al2 -0.00022 0.00087 0.00473
Al3 0.00011 0.00020 0.00298
Al4 -0.00001 0.00014 0.00290
Al5 -0.00004 -0.00009 -0.00559
Al6 -0.00054 -0.00481 -0.02406
Al7 0.00004 -0.00078 0.00117
Al8 0.00010 -0.00030 0.00295
S1 0.00028 0.00027 -0.00231
S2 0.00003 0.00052 0.00998
K1 -0.00005 0.00008 -0.00103
K2 0.00010 0.00009 0.00035
K3 0.00011 -0.00010 -0.00479
K4 0.00000 0.00035 0.00070
Ti1 -0.00165 0.03939 -0.02118
Ti2 0.00541 -0.21674 0.04275
Ti3 -0.00190 -0.04462 0.01229
Ti4 -0.00390 0.24548 -0.02844
Ti5 -0.00017 0.00103 0.00284
Ti6 -0.00017 0.00026 -0.00150

Ti4 moved by -0.00078 -0.00032 0.01498
N1 -0.00050 0.00141 -0.00464
N2 -0.00178 0.00276 0.06909
N3 0.00605 0.00523 0.09927
N4 -0.00022 0.00218 -0.00751
N5 0.00009 -0.00047 -0.00976
N6 -0.00009 -0.00002 -0.00817
N7 0.00000 -0.00254 -0.00230
N8 0.00013 -0.00072 0.00138
N9 0.00010 0.00123 0.00095
N10 -0.00247 0.02362 0.06575
N11 -0.00522 -0.00708 0.06670
N12 0.00024 -0.00205 -0.00472
N13 0.00012 0.00034 -0.01009
N14 -0.00009 0.00039 -0.01179
N15 0.00011 0.00058 -0.00177
N16 -0.00031 -0.00040 -0.00156
Al1 -0.00011 -0.00411 0.02900
Al2 -0.00024 -0.00002 0.01064
Al3 0.00010 0.00120 0.00947
Al4 -0.00001 0.00040 0.00740
Al5 -0.00004 -0.00002 -0.00401
Al6 -0.00097 0.00402 0.00575
Al7 0.00005 0.00022 0.00943
Al8 0.00010 -0.00129 0.00943
S1 0.00028 0.00029 -0.00532
S2 0.00003 0.00058 0.00681
K1 -0.00005 0.00007 0.00014
K2 0.00010 0.00013 0.00426
K3 0.00014 -0.00010 -0.00032
K4 0.00000 0.00035 0.00167
Ti1 -0.00193 0.01158 0.03601
Ti2 0.00364 -0.05285 -0.13888
Ti3 0.00058 -0.01335 0.01452
Ti4 0.00250 0.02726 -0.24362
Ti5 -0.00016 0.00125 0.00736
Ti6 -0.00016 -0.00016 -0.00057

Ti4 moved by 0.00078 0.00032 -0.01498
N1 0.00121 -0.00344 0.00519
N2 0.00702 -0.00113 -0.06272
N3 -0.00917 -0.00019 -0.09972
N4 -0.00012 -0.00190 0.00577
N5 0.00008 0.00025 0.00523
N6 -0.00010 0.00019 0.00432
N7 0.00000 -0.00169 0.00402
N8 0.00013 -0.00012 0.00331
N9 0.00120 0.00127 -0.00317
N10 0.00258 -0.02478 -0.05716
N11 -0.00357 0.01347 -0.07339
N12 0.00006 0.00220 0.00242
N13 0.00008 -0.00048 0.00532
N14 -0.00010 -0.00010 0.00522
N15 0.00012 0.00140 0.00487
N16 -0.00031 -0.00144 0.00068
Al1 0.00055 0.00369 -0.02811
Al2 -0.00021 -0.00011 -0.00662
Al3 0.00011 -0.00065 -0.00502
Al4 -0.00001 -0.00026 -0.00250
Al5 -0.00004 -0.00016 -0.00686
Al6 -0.00036 -0.00353 -0.00475
Al7 0.00002 0.00033 -0.00505
Al8 0.00009 0.00057 -0.00503
S1 0.00028 0.00025 0.00058
S2 0.00003 0.00049 0.01220
K1 -0.00005 0.00007 -0.00187
K2 0.00010 0.00005 -0.00359
K3 0.00011 -0.00022 -0.00752
K4 0.00000 0.00035 -0.00021
Ti1 -0.00015 -0.01022 -0.03722
Ti2 0.00061 0.04636 0.14042
Ti3 -0.00307 0.01124 -0.02036
Ti4 0.00323 -0.03311 0.23619
Ti5 -0.00018 0.00064 -0.00243
Ti6 -0.00017 0.00059 -0.00242

Ti5 moved by 0.01500 0.00000 0.00000
N1 0.00036 -0.00102 0.00041
N2 0.00264 0.00014 0.00278
N3 -0.00157 0.00120 0.00029
N4 -0.00023 0.00014 -0.00109
N5 -0.00018 -0.00011 -0.00253
N6 0.00043 0.00018 -0.00216
N7 0.04067 -0.00217 0.00056
N8 0.00013 -0.00040 0.00239
N9 0.00065 0.00127 -0.00100
N10 0.00033 -0.00012 0.00384
N11 -0.00438 0.00364 -0.00307
N12 0.00022 0.00009 -0.00126
N13 0.00179 -0.00008 -0.00257
N14 0.03386 -0.00032 -0.00379
N15 0.24952 -0.00384 -0.00187
N16 -0.00031 -0.00094 -0.00040
Al1 0.00022 -0.00026 0.00086
Al2 -0.00007 -0.00004 0.00228
Al3 -0.00119 0.00025 0.00235
Al4 0.01772 -0.00007 0.00255
Al5 -0.00004 -0.00009 -0.00549
Al6 -0.00065 0.00027 0.00073
Al7 0.00010 0.00024 0.00239
Al8 0.00423 -0.00044 0.00288
S1 0.00027 0.00027 -0.00220
S2 0.00003 0.00053 0.00957
K1 -0.00005 0.00007 -0.00088
K2 -0.00085 0.00006 0.00006
K3 0.00012 -0.00016 -0.00396
K4 0.00000 0.00035 0.00068
Ti1 -0.00100 0.00037 -0.00133
Ti2 0.00212 -0.00310 0.00064
Ti3 -0.00126 -0.00084 -0.00301
Ti4 0.00254 -0.00189 -0.00343
Ti5 -0.34600 0.00649 0.00634
Ti6 -0.00017 0.00023 -0.00155

Ti5 moved by -0.01500 0.00000 0.00000
N1 0.00035 -0.00102 0.00041
N2 0.00263 0.00014 0.00278
N3 -0.00156 0.00120 0.00031
N4 -0.00013 0.00014 -0.00107
N5 0.00035 -0.00009 -0.00251
N6 -0.00062 0.00019 -0.00226
N7 -0.04069 -0.00123 0.00035
N8 0.00013 -0.00040 0.00239
N9 0.00065 0.00127 -0.00100
N10 0.00033 -0.00012 0.00384
N11 -0.00437 0.00364 -0.00305
N12 0.00008 0.00009 -0.00124
N13 -0.00158 -0.00008 -0.00255
N14 -0.03403 -0.00023 -0.00359
N15 -0.24933 -0.00437 -0.00230
N16 -0.00031 -0.00095 -0.00039
Al1 0.00021 -0.00026 0.00084
Al2 -0.00038 -0.00003 0.00227
Al3 0.00140 0.00019 0.00242
Al4 -0.01774 -0.00054 0.00268
Al5 -0.00004 -0.00009 -0.00549
Al6 -0.00066 0.00027 0.00071
Al7 -0.00003 0.00024 0.00236
Al8 -0.00404 -0.00038 0.00289
S1 0.00029 0.00027 -0.00218
S2 0.00003 0.00053 0.00958
K1 -0.00005 0.00007 -0.00089
K2 0.00106 0.00007 0.00003
K3 0.00012 -0.00016 -0.00396
K4 0.00001 0.00035 0.00067
Ti1 -0.00099 0.00037 -0.00133
Ti2 0.00210 -0.00310 0.00063
Ti3 -0.00126 -0.00084 -0.00301
Ti4 0.00253 -0.00188 -0.00345
Ti5 0.34570 0.00644 0.00667
Ti6 -0.00017 0.00023 -0.00156

Ti5 moved by -0.00002 0.01500 0.00001
N1 0.00034 -0.00101 0.00045
N2 0.00262 0.00015 0.00273
N3 -0.00156 0.00115 -0.00020
N4 -0.00018 0.00018 -0.00145
N5 0.00008 0.00303 -0.00227
N6 -0.00009 -0.01495 -0.01628
N7 -0.00061 0.24921 -0.06453
N8 0.00013 -0.00032 0.00257
N9 0.00064 0.00129 -0.00096
N10 0.00032 -0.00010 0.00380
N11 -0.00438 0.00368 -0.00361
N12 0.00015 0.00006 -0.00220
N13 0.00010 -0.00243 -0.00443
N14 -0.00018 0.04260 0.00678
N15 0.00019 0.13386 0.05445
N16 -0.00031 -0.00107 -0.00012
Al1 0.00021 0.00004 0.00146
Al2 -0.00023 -0.00063 0.00428
Al3 0.00012 -0.00422 0.02828
Al4 0.00020 0.14446 0.02013
Al5 -0.00004 -0.00025 -0.00572
Al6 -0.00066 -0.00002 0.00156
Al7 0.00003 0.00100 0.00191
Al8 0.00008 0.00853 -0.01798
S1 0.00028 -0.00003 -0.00152
S2 0.00003 0.00054 0.00985
K1 -0.00005 0.00006 -0.00093
K2 0.00010 0.00964 0.00632
K3 0.00012 -0.00016 -0.00400
K4 0.00000 0.00017 0.00003
Ti1 -0.00098 0.00035 -0.00136
Ti2 0.00212 -0.00314 0.00092
Ti3 -0.00124 -0.00086 -0.00306
Ti4 0.00254 -0.00189 -0.00317
Ti5 0.00027 -0.56932 -0.00979
Ti6 -0.00017 0.00032 -0.00195

Ti5 moved by 0.00002 -0.01500 -0.00001
N1 0.00038 -0.00104 0.00037
N2 0.00265 0.00012 0.00284
N3 -0.00156 0.00125 0.00091
N4 -0.00018 0.00011 -0.00056
N5 0.00009 -0.00307 -0.00260
N6 -0.00010 0.01480 0.01154
N7 0.00056 -0.23253 0.05987
N8 0.00013 -0.00051 0.00216
N9 0.00067 0.00125 -0.00105
N10 0.00035 -0.00016 0.00389
N11 -0.00437 0.00359 -0.00241
N12 0.00015 0.00013 -0.00019
N13 0.00010 0.00212 -0.00055
N14 0.00000 -0.04175 -0.01354
N15 0.00006 -0.13268 -0.05508
N16 -0.00031 -0.00079 -0.00071
Al1 0.00021 -0.00053 0.00008
Al2 -0.00023 0.00056 0.00019
Al3 0.00009 0.00399 -0.02282
Al4 -0.00021 -0.14291 -0.01476
Al5 -0.00004 0.00007 -0.00521
Al6 -0.00066 0.00054 -0.00028
Al7 0.00003 -0.00050 0.00263
Al8 0.00011 -0.00824 0.02242
S1 0.00028 0.00057 -0.00305
S2 0.00003 0.00053 0.00926
K1 -0.00005 0.00008 -0.00083
K2 0.00010 -0.00931 -0.00613
K3 0.00012 -0.00016 -0.00393
K4 0.00000 0.00053 0.00138
Ti1 -0.00101 0.00038 -0.00129
Ti2 0.00210 -0.00306 0.00030
Ti3 -0.00128 -0.00081 -0.00295
Ti4 0.00253 -0.00188 -0.00378
Ti5 -0.00059 0.54912 0.02492
Ti6 -0.00017 0.00013 -0.00109

Ti5 moved by -0.00078 -0.00032 0.01498
N1 0.00019 -0.00080 0.00048
N2 0.00246 0.00032 0.00169
N3 -0.00168 0.00116 -0.00923
N4 -0.00017 0.00084 -0.01263
N5 0.00010 -0.00420 -0.01151
N6 -0.00010 -0.00228 0.02988
N7 -0.00195 -0.07217 0.06710
N8 0.00013 -0.00132 0.00089
N9 0.00050 0.00159 -0.00088
N10 0.00016 0.00038 0.00269
N11 -0.00453 0.00366 -0.01226
N12 0.00015 -0.00059 -0.01281
N13 0.00000 0.00451 -0.01838
N14 -0.00188 0.00216 0.16852
N15 -0.01243 0.06364 0.11553
N16 -0.00031 0.00006 -0.00214
Al1 0.00023 -0.00022 0.01352
Al2 -0.00023 -0.00311 0.01122
Al3 0.00016 0.03584 0.01566
Al4 -0.00095 0.00274 -0.04936
Al5 -0.00004 0.00011 -0.00354
Al6 -0.00064 0.00022 0.01401
Al7 0.00003 0.00314 0.01731
Al8 -0.00013 -0.03499 0.03609
S1 0.00029 0.00023 -0.00964
S2 0.00003 0.00051 0.00780
K1 -0.00005 0.00012 -0.00060
K2 0.00015 0.00907 0.02031
K3 0.00012 -0.00016 -0.00384
K4 0.00000 0.00029 0.00299
Ti1 -0.00083 0.00015 -0.00146
Ti2 0.00235 -0.00341 0.00566
Ti3 -0.00105 -0.00112 -0.00339
Ti4 0.00280 -0.00225 0.00151
Ti5 0.01728 -0.00403 -0.38217
Ti6 -0.00016 -0.00019 0.00096

Ti5 moved by 0.00078 0.00032 -0.01498
N1 0.00052 -0.00124 0.00036
N2 0.00281 -0.00004 0.00385
N3 -0.00146 0.00124 0.00958
N4 -0.00018 -0.00052 0.01019
N5 0.00007 0.00386 0.00637
N6 -0.00009 0.00234 -0.03329
N7 0.00196 0.06834 -0.06346
N8 0.00013 0.00050 0.00385
N9 0.00080 0.00097 -0.00112
N10 0.00050 -0.00062 0.00497
N11 -0.00424 0.00362 0.00591
N12 0.00015 0.00074 0.01001
N13 0.00020 -0.00451 0.01285
N14 0.00177 -0.00175 -0.16127
N15 0.01343 -0.06261 -0.10976
N16 -0.00031 -0.00193 0.00131
Al1 0.00020 -0.00029 -0.01151
Al2 -0.00022 0.00288 -0.00652
Al3 0.00006 -0.03430 -0.01066
Al4 0.00092 -0.00255 0.05409
Al5 -0.00004 -0.00029 -0.00738
Al6 -0.00068 0.00031 -0.01224
Al7 0.00003 -0.00249 -0.01217
Al8 0.00028 0.03333 -0.03082
S1 0.00028 0.00031 0.00522
S2 0.00003 0.00056 0.01131
K1 -0.00005 0.00003 -0.00116
K2 0.00005 -0.00907 -0.02016
K3 0.00012 -0.00016 -0.00409
K4 0.00000 0.00041 -0.00160
Ti1 -0.00116 0.00058 -0.00120
Ti2 0.00188 -0.00281 -0.00427
Ti3 -0.00147 -0.00056 -0.00265
Ti4 0.00228 -0.00154 -0.00827
Ti5 -0.01842 0.00653 0.36771
Ti6 -0.00017 0.00064 -0.00401

Ti6 moved by 0.01500 0.00000 0.00000
N1 0.00033 -0.00102 0.00040
N2 0.00263 0.00014 0.00276
N3 -0.00156 0.00120 0.00025
N4 -0.00018 0.00015 -0.00114
N5 0.00008 -0.00012 -0.00255
N6 -0.00009 0.00007 -0.00214
N7 0.00000 -0.00232 0.00096
N8 0.20046 0.00434 0.00652
N9 0.00070 0.00128 -0.00102
N10 0.00033 -0.00012 0.00382
N11 -0.00437 0.00364 -0.00311
N12 0.00015 0.00009 -0.00132
N13 0.00010 -0.00006 -0.00268
N14 -0.00009 0.00017 -0.00363
N15 0.00012 0.00106 0.00164
N16 0.03369 -0.00163 0.00011
Al1 0.00021 -0.00025 0.00092
Al2 -0.00023 -0.00007 0.00232
Al3 0.00010 0.00033 0.00249
Al4 -0.00001 0.00011 0.00260
Al5 0.00770 0.00053 -0.00515
Al6 -0.00066 0.00026 0.00080
Al7 0.00003 0.00029 0.00248
Al8 0.00010 -0.00042 0.00247
S1 0.00114 0.00019 -0.00222
S2 0.01301 0.00075 0.00957
K1 0.00550 0.00016 -0.00102
K2 0.00020 0.00009 0.00009
K3 0.00138 -0.00016 -0.00400
K4 -0.00252 0.00032 0.00067
Ti1 -0.00099 0.00036 -0.00132
Ti2 0.00211 -0.00310 0.00067
Ti3 -0.00123 -0.00084 -0.00300
Ti4 0.00253 -0.00188 -0.00341
Ti5 -0.00017 0.00103 0.00248
Ti6 -0.26050 -0.00464 -0.00633

Ti6 moved by -0.01500 0.00000 0.00000
N1 0.00038 -0.00102 0.00041
N2 0.00264 0.00014 0.00277
N3 -0.00157 0.00120 0.00025
N4 -0.00018 0.00015 -0.00114
N5 0.00008 -0.00012 -0.00254
N6 -0.00009 0.00007 -0.00213
N7 0.00000 -0.00232 0.00096
N8 -0.20018 0.00392 0.00617
N9 0.00060 0.00127 -0.00101
N10 0.00033 -0.00012 0.00383
N11 -0.00438 0.00364 -0.00311
N12 0.00015 0.00009 -0.00132
N13 0.00010 -0.00006 -0.00267
N14 -0.00009 0.00017 -0.00363
N15 0.00011 0.00106 0.00164
N16 -0.03430 -0.00099 -0.00010
Al1 0.00021 -0.00025 0.00091
Al2 -0.00023 -0.00007 0.00231
Al3 0.00010 0.00033 0.00249
Al4 -0.00001 0.00011 0.00260
Al5 -0.00778 0.00033 -0.00519
Al6 -0.00066 0.00026 0.00079
Al7 0.00003 0.00029 0.00247
Al8 0.00010 -0.00042 0.00246
S1 -0.00057 0.00020 -0.00214
S2 -0.01295 0.00076 0.00976
K1 -0.00560 0.00010 -0.00102
K2 0.00001 0.00009 0.00009
K3 -0.00114 -0.00015 -0.00400
K4 0.00253 0.00032 0.00068
Ti1 -0.00100 0.00037 -0.00132
Ti2 0.00212 -0.00310 0.00066
Ti3 -0.00128 -0.00083 -0.00301
Ti4 0.00255 -0.00189 -0.00341
Ti5 -0.00017 0.00103 0.00248
Ti6 0.26012 -0.00462 -0.00601

Ti6 moved by -0.00002 0.01500 0.00001
N1 0.00031 -0.00088 0.00120
N2 0.00261 0.00020 0.00334
N3 -0.00155 0.00118 0.00054
N4 -0.00018 0.00015 -0.00078
N5 0.00008 -0.00011 -0.00217
N6 -0.00009 0.00008 -0.00180
N7 0.00000 -0.00255 0.00139
N8 0.00017 0.12327 0.05975
N9 0.00061 0.00120 -0.00009
N10 0.00031 -0.00002 0.00437
N11 -0.00436 0.00362 -0.00283
N12 0.00015 0.00009 -0.00096
N13 0.00010 -0.00006 -0.00230
N14 -0.00009 0.00017 -0.00324
N15 0.00012 0.00123 0.00206
N16 -0.00069 0.18229 -0.05838
Al1 0.00021 -0.00026 0.00052
Al2 -0.00023 -0.00007 0.00194
Al3 0.00010 0.00030 0.00212
Al4 -0.00001 0.00012 0.00227
Al5 0.00003 0.08993 -0.02019
Al6 -0.00066 0.00026 0.00039
Al7 0.00003 0.00028 0.00210
Al8 0.00010 -0.00039 0.00210
S1 0.00029 -0.00785 0.00766
S2 0.00000 0.03017 0.01871
K1 -0.00002 0.02643 0.00127
K2 0.00010 0.00002 0.00055
K3 0.00012 0.00043 -0.00472
K4 0.00000 -0.00816 0.00176
Ti1 -0.00095 0.00030 -0.00198
Ti2 0.00210 -0.00313 0.00030
Ti3 -0.00120 -0.00096 -0.00382
Ti4 0.00253 -0.00192 -0.00379
Ti5 -0.00017 0.00112 0.00207
Ti6 0.00009 -0.43653 -0.00938

Ti6 moved by 0.00002 -0.01500 -0.00001
N1 0.00040 -0.00116 -0.00037
N2 0.00265 0.00008 0.00221
N3 -0.00158 0.00122 -0.00004
N4 -0.00018 0.00015 -0.00150
N5 0.00008 -0.00012 -0.00291
N6 -0.00009 0.00007 -0.00247
N7 0.00000 -0.00209 0.00052
N8 0.00007 -0.12370 -0.05178
N9 0.00069 0.00136 -0.00191
N10 0.00035 -0.00022 0.00330
N11 -0.00440 0.00366 -0.00339
N12 0.00015 0.00008 -0.00168
N13 0.00010 -0.00006 -0.00305
N14 -0.00009 0.00017 -0.00402
N15 0.00012 0.00089 0.00121
N16 0.00010 -0.20103 0.06377
Al1 0.00021 -0.00025 0.00131
Al2 -0.00023 -0.00008 0.00269
Al3 0.00010 0.00036 0.00286
Al4 -0.00001 0.00010 0.00293
Al5 -0.00011 -0.09128 0.01089
Al6 -0.00066 0.00027 0.00119
Al7 0.00003 0.00029 0.00285
Al8 0.00010 -0.00044 0.00283
S1 0.00028 0.00855 -0.01240
S2 0.00007 -0.02941 0.00058
K1 -0.00008 -0.02634 -0.00360
K2 0.00010 0.00015 -0.00040
K3 0.00012 -0.00075 -0.00327
K4 0.00001 0.00897 -0.00038
Ti1 -0.00103 0.00043 -0.00068
Ti2 0.00212 -0.00307 0.00103
Ti3 -0.00131 -0.00071 -0.00221
Ti4 0.00254 -0.00185 -0.00304
Ti5 -0.00017 0.00094 0.00290
Ti6 -0.00045 0.45476 -0.00399

Ti6 moved by -0.00078 -0.00032 0.01498
N1 0.00034 -0.00102 0.00017
N2 0.00261 0.00015 0.00249
N3 -0.00159 0.00121 -0.00132
N4 -0.00018 0.00015 -0.00304
N5 0.00008 -0.00012 -0.00450
N6 -0.00009 0.00007 -0.00394
N7 0.00000 -0.00123 -0.00134
N8 -0.01062 0.05797 0.11082
N9 0.00063 0.00126 -0.00115
N10 0.00031 -0.00006 0.00352
N11 -0.00441 0.00364 -0.00464
N12 0.00015 0.00008 -0.00321
N13 0.00010 -0.00004 -0.00464
N14 -0.00009 0.00014 -0.00566
N15 0.00011 0.00047 -0.00063
N16 -0.00197 -0.06808 0.05343
Al1 0.00021 -0.00025 0.00306
Al2 -0.00022 -0.00010 0.00430
Al3 0.00010 0.00044 0.00442
Al4 -0.00001 0.00003 0.00410
Al5 -0.00045 -0.00027 0.03937
Al6 -0.00066 0.00026 0.00292
Al7 0.00003 0.00030 0.00447
Al8 0.00010 -0.00051 0.00438
S1 0.00024 0.00027 -0.02329
S2 -0.00075 0.00077 0.15024
K1 -0.00033 0.00154 -0.00414
K2 0.00010 0.00009 0.00095
K3 0.00006 -0.00022 -0.00298
K4 0.00014 0.00070 0.03777
Ti1 -0.00098 0.00038 -0.00117
Ti2 0.00216 -0.00315 0.00154
Ti3 -0.00124 -0.00088 -0.00288
Ti4 0.00258 -0.00194 -0.00255
Ti5 -0.00016 0.00059 0.00490
Ti6 0.01369 0.00728 -0.36181

Ti6 moved by 0.00078 0.00032 -0.01498
N1 0.00036 -0.00099 0.00084
N2 0.00266 0.00014 0.00322
N3 -0.00153 0.00119 0.00202
N4 -0.00018 0.00015 0.00102
N5 0.00008 -0.00011 -0.00031
N6 -0.00009 0.00008 -0.00011
N7 0.00000 -0.00337 0.00333
N8 0.01005 -0.05779 -0.10808
N9 0.00066 0.00128 -0.00064
N10 0.00035 -0.00016 0.00428
N11 -0.00434 0.00363 -0.00138
N12 0.00015 0.00009 0.00084
N13 0.00010 -0.00008 -0.00043
N14 -0.00009 0.00019 -0.00129
N15 0.00012 0.00164 0.00399
N16 0.00132 0.06491 -0.05550
Al1 0.00021 -0.00025 -0.00151
Al2 -0.00023 -0.00004 0.00006
Al3 0.00011 0.00017 0.00030
Al4 -0.00001 0.00018 0.00093
Al5 0.00037 0.00011 -0.04990
Al6 -0.00066 0.00026 -0.00163
Al7 0.00003 0.00027 0.00020
Al8 0.00010 -0.00028 0.00030
S1 0.00032 0.00022 0.01843
S2 0.00071 0.00037 -0.14222
K1 0.00024 -0.00136 0.00268
K2 0.00011 0.00008 -0.00092
K3 0.00019 -0.00010 -0.00540
K4 -0.00012 0.00001 -0.03590
Ti1 -0.00100 0.00035 -0.00164
Ti2 0.00206 -0.00306 -0.00037
Ti3 -0.00126 -0.00083 -0.00332
Ti4 0.00249 -0.00184 -0.00444
Ti5 -0.00017 0.00145 -0.00008
Ti6 -0.01309 -0.00659 0.37262
```

### The stretched cell

Its vectors, as rows in Å, are:

```
 3.1512  -0.0018   0.0006
-0.0092   5.2824   0.0009
-1.5556  -0.6495  30.1499
```

It returned this stress in GPa, positive in tension:

```
 1.1499   0.0020  -0.0033
 0.0020   1.1561   0.0017
-0.0033   0.0017   1.1430
```

So its pressure is -1.1497 GPa from the relaxed cell's 0.0000, at a volume +1.20% from it. The largest force left on an atom is 6.6 meV/Å. Its displaced cells returned these forces in eV/Å, with the shifts in Å:

```
at rest
N1 0.00097 -0.00122 0.00023
N2 0.00245 0.00040 0.00246
N3 -0.00218 0.00155 0.00285
N4 -0.00015 0.00008 0.00254
N5 0.00009 -0.00004 0.00120
N6 -0.00008 0.00012 0.00093
N7 0.00003 -0.00085 0.00139
N8 0.00012 -0.00239 -0.00087
N9 0.00116 0.00104 -0.00141
N10 0.00035 -0.00026 0.00370
N11 -0.00527 0.00399 -0.00064
N12 0.00017 0.00006 0.00234
N13 0.00011 -0.00015 0.00122
N14 -0.00009 -0.00011 0.00103
N15 0.00011 0.00102 0.00226
N16 -0.00027 0.00142 -0.00495
Al1 0.00015 -0.00022 -0.00330
Al2 -0.00022 0.00000 -0.00149
Al3 0.00011 -0.00019 -0.00110
Al4 0.00000 -0.00024 0.00049
Al5 -0.00003 0.00050 0.00177
Al6 -0.00073 0.00028 -0.00349
Al7 0.00005 0.00017 -0.00147
Al8 0.00010 0.00018 -0.00113
S1 0.00028 0.00021 -0.00529
S2 0.00004 0.00035 0.00391
K1 -0.00004 0.00019 -0.00012
K2 0.00012 0.00008 -0.00003
K3 0.00012 -0.00013 -0.00293
K4 0.00002 0.00031 0.00226
Ti1 -0.00156 0.00052 -0.00103
Ti2 0.00323 -0.00347 -0.00012
Ti3 -0.00201 -0.00049 -0.00254
Ti4 0.00314 -0.00229 -0.00419
Ti5 -0.00011 0.00012 0.00037
Ti6 -0.00016 -0.00058 0.00517

N1 moved by 0.01500 -0.00001 0.00000
N1 -0.13856 -0.00338 -0.00015
N2 0.02465 0.00046 0.00480
N3 -0.00031 0.00171 0.00393
N4 -0.00011 0.00009 0.00316
N5 0.00010 -0.00004 0.00185
N6 -0.00007 0.00013 0.00147
N7 0.00003 -0.00082 0.00167
N8 0.00013 -0.00237 -0.00103
N9 0.01566 0.00027 -0.00248
N10 0.02666 0.00066 0.00452
N11 -0.00425 0.00427 -0.00031
N12 0.00018 0.00003 0.00306
N13 0.00012 -0.00016 0.00188
N14 -0.00008 -0.00013 0.00176
N15 0.00010 0.00105 0.00255
N16 -0.00027 0.00147 -0.00513
Al1 0.00023 -0.00032 -0.00395
Al2 -0.00021 0.00002 -0.00214
Al3 0.00011 -0.00027 -0.00172
Al4 0.00000 -0.00026 0.00007
Al5 -0.00003 0.00049 0.00206
Al6 -0.00075 0.00037 -0.00430
Al7 0.00005 0.00016 -0.00215
Al8 0.00010 0.00026 -0.00175
S1 0.00028 0.00021 -0.00523
S2 0.00001 0.00037 0.00312
K1 -0.00003 0.00018 0.00022
K2 0.00012 0.00008 -0.00040
K3 0.00046 -0.00016 -0.00137
K4 0.00002 0.00032 0.00227
Ti1 0.02897 0.00051 -0.00111
Ti2 0.00263 -0.00427 -0.00108
Ti3 0.04270 0.00215 -0.00326
Ti4 0.00166 -0.00259 -0.00590
Ti5 -0.00011 0.00010 -0.00006
Ti6 -0.00018 -0.00066 0.00517

N1 moved by -0.01500 0.00001 0.00000
N1 0.14097 -0.00422 0.00701
N2 -0.01962 0.00021 -0.00052
N3 -0.00450 0.00142 0.00154
N4 -0.00019 0.00006 0.00186
N5 0.00008 -0.00004 0.00049
N6 -0.00008 0.00011 0.00033
N7 0.00003 -0.00088 0.00107
N8 0.00011 -0.00241 -0.00072
N9 -0.01307 0.00313 0.00001
N10 -0.02579 -0.00062 0.00270
N11 -0.00687 0.00379 -0.00105
N12 0.00016 0.00008 0.00153
N13 0.00011 -0.00014 0.00049
N14 -0.00009 -0.00009 0.00023
N15 0.00011 0.00097 0.00193
N16 -0.00027 0.00137 -0.00478
Al1 0.00002 -0.00012 -0.00257
Al2 -0.00022 -0.00002 -0.00077
Al3 0.00010 -0.00009 -0.00041
Al4 0.00000 -0.00021 0.00096
Al5 -0.00003 0.00051 0.00150
Al6 -0.00075 0.00017 -0.00260
Al7 0.00005 0.00019 -0.00072
Al8 0.00010 0.00008 -0.00044
S1 0.00028 0.00021 -0.00539
S2 0.00008 0.00033 0.00470
K1 -0.00005 0.00019 -0.00046
K2 0.00012 0.00009 0.00040
K3 -0.00024 -0.00019 -0.00466
K4 0.00002 0.00031 0.00226
Ti1 -0.03238 -0.00091 -0.00119
Ti2 0.00445 -0.00257 0.00112
Ti3 -0.04741 0.00175 -0.00768
Ti4 0.00506 -0.00213 -0.00216
Ti5 -0.00011 0.00014 0.00084
Ti6 -0.00015 -0.00050 0.00518

N1 moved by -0.00003 0.01500 0.00000
N1 0.00154 -0.22532 -0.00378
N2 0.00249 -0.00161 0.02240
N3 -0.00259 0.00735 0.00105
N4 -0.00014 0.00013 0.00181
N5 0.00009 -0.00008 0.00075
N6 -0.00008 0.00012 0.00056
N7 0.00003 -0.00087 0.00120
N8 0.00012 -0.00236 -0.00060
N9 0.00073 0.08704 -0.00274
N10 -0.00042 0.04412 -0.01259
N11 -0.00524 0.00446 -0.00024
N12 0.00018 0.00004 0.00220
N13 0.00011 -0.00011 0.00081
N14 -0.00009 -0.00010 0.00055
N15 0.00011 0.00099 0.00206
N16 -0.00027 0.00129 -0.00468
Al1 0.00018 0.00046 -0.00244
Al2 -0.00021 -0.00001 -0.00096
Al3 0.00011 -0.00014 -0.00067
Al4 0.00000 -0.00022 0.00078
Al5 -0.00003 0.00049 0.00133
Al6 -0.00073 0.00010 -0.00338
Al7 0.00005 0.00019 -0.00111
Al8 0.00010 0.00013 -0.00072
S1 0.00028 0.00021 -0.00521
S2 0.00004 0.00029 0.00538
K1 -0.00004 0.00021 -0.00035
K2 0.00012 0.00009 0.00024
K3 0.00007 0.00278 -0.00137
K4 0.00002 0.00031 0.00220
Ti1 -0.00079 0.04564 0.01995
Ti2 0.00443 0.00048 -0.00132
Ti3 -0.00274 0.04514 -0.02497
Ti4 0.00283 -0.01099 -0.00185
Ti5 -0.00011 0.00013 0.00066
Ti6 -0.00016 -0.00044 0.00512

N1 moved by 0.00003 -0.01500 0.00000
N1 0.00048 0.23033 0.01062
N2 0.00242 0.00274 -0.01755
N3 -0.00181 -0.00420 0.00464
N4 -0.00016 0.00002 0.00325
N5 0.00009 0.00000 0.00163
N6 -0.00008 0.00012 0.00127
N7 0.00003 -0.00083 0.00157
N8 0.00012 -0.00242 -0.00114
N9 0.00154 -0.08573 0.00006
N10 0.00111 -0.04553 0.01962
N11 -0.00536 0.00363 -0.00107
N12 0.00015 0.00007 0.00244
N13 0.00011 -0.00020 0.00161
N14 -0.00009 -0.00012 0.00149
N15 0.00011 0.00104 0.00245
N16 -0.00027 0.00154 -0.00523
Al1 0.00012 -0.00090 -0.00413
Al2 -0.00022 0.00001 -0.00200
Al3 0.00011 -0.00023 -0.00150
Al4 0.00000 -0.00025 0.00022
Al5 -0.00003 0.00051 0.00221
Al6 -0.00073 0.00046 -0.00355
Al7 0.00004 0.00015 -0.00180
Al8 0.00010 0.00022 -0.00151
S1 0.00028 0.00021 -0.00538
S2 0.00004 0.00040 0.00247
K1 -0.00004 0.00017 0.00011
K2 0.00012 0.00008 -0.00027
K3 0.00015 -0.00278 -0.00425
K4 0.00002 0.00032 0.00233
Ti1 -0.00228 -0.05281 -0.02631
Ti2 0.00207 -0.00744 0.00114
Ti3 -0.00138 -0.04430 0.01768
Ti4 0.00350 0.00630 -0.00641
Ti5 -0.00011 0.00011 0.00010
Ti6 -0.00016 -0.00072 0.00522

N1 moved by -0.00077 -0.00032 0.01498
N1 0.00434 -0.00398 -0.20318
N2 0.00059 0.01671 0.02938
N3 -0.00112 -0.00015 0.00357
N4 -0.00014 -0.00002 0.00279
N5 0.00009 -0.00001 0.00114
N6 -0.00008 0.00012 0.00087
N7 0.00003 -0.00091 0.00142
N8 0.00012 -0.00239 0.00075
N9 -0.00055 -0.00027 -0.02807
N10 -0.00134 -0.01592 0.02034
N11 -0.00554 0.00480 -0.00075
N12 0.00016 0.00016 0.00206
N13 0.00011 -0.00018 0.00114
N14 -0.00009 -0.00010 0.00095
N15 0.00011 0.00104 0.00229
N16 -0.00027 0.00078 -0.00308
Al1 0.00020 -0.00035 -0.00340
Al2 -0.00022 -0.00001 -0.00149
Al3 0.00011 -0.00016 -0.00103
Al4 0.00000 -0.00023 0.00053
Al5 -0.00003 0.00055 -0.00099
Al6 -0.00066 0.00033 -0.00295
Al7 0.00005 0.00019 -0.00134
Al8 0.00010 0.00015 -0.00105
S1 0.00028 0.00019 -0.00397
S2 0.00005 0.00031 0.01059
K1 -0.00004 0.00033 -0.00336
K2 0.00012 0.00008 0.00003
K3 0.00011 0.00627 -0.00081
K4 0.00002 0.00029 0.00168
Ti1 -0.00162 0.04148 0.06296
Ti2 0.00386 -0.00087 -0.00042
Ti3 -0.00100 -0.04252 0.11774
Ti4 0.00255 -0.00609 -0.00926
Ti5 -0.00011 0.00015 0.00037
Ti6 -0.00017 0.00023 0.00458

N1 moved by 0.00077 0.00032 -0.01498
N1 -0.00296 0.00047 0.20401
N2 0.00432 -0.01625 -0.02507
N3 -0.00325 0.00326 0.00201
N4 -0.00016 0.00017 0.00228
N5 0.00009 -0.00008 0.00125
N6 -0.00008 0.00013 0.00097
N7 0.00003 -0.00079 0.00135
N8 0.00012 -0.00242 -0.00254
N9 0.00280 0.00229 0.02536
N10 0.00206 0.01572 -0.01285
N11 -0.00506 0.00319 -0.00050
N12 0.00017 -0.00005 0.00259
N13 0.00012 -0.00012 0.00130
N14 -0.00009 -0.00012 0.00110
N15 0.00011 0.00099 0.00222
N16 -0.00027 0.00210 -0.00689
Al1 0.00010 -0.00010 -0.00318
Al2 -0.00021 0.00001 -0.00148
Al3 0.00011 -0.00021 -0.00115
Al4 0.00000 -0.00025 0.00046
Al5 -0.00003 0.00046 0.00463
Al6 -0.00080 0.00022 -0.00401
Al7 0.00005 0.00016 -0.00159
Al8 0.00010 0.00020 -0.00119
S1 0.00028 0.00023 -0.00667
S2 0.00004 0.00038 -0.00276
K1 -0.00004 0.00005 0.00306
K2 0.00012 0.00008 -0.00007
K3 0.00012 -0.00600 -0.00453
K4 0.00002 0.00033 0.00286
Ti1 -0.00147 -0.04217 -0.06504
Ti2 0.00266 -0.00622 0.00025
Ti3 -0.00246 0.04394 -0.12339
Ti4 0.00374 0.00166 0.00096
Ti5 -0.00011 0.00009 0.00038
Ti6 -0.00016 -0.00140 0.00586

N2 moved by 0.01500 -0.00001 0.00000
N1 0.02312 -0.00098 -0.00034
N2 -0.08711 -0.00522 0.01145
N3 0.01674 0.00076 0.00502
N4 0.00013 0.00015 0.00279
N5 0.00010 -0.00006 0.00165
N6 -0.00007 0.00013 0.00131
N7 0.00003 -0.00084 0.00159
N8 0.00013 -0.00237 -0.00094
N9 0.02681 0.00038 -0.00168
N10 0.02236 0.00135 0.00301
N11 0.02478 0.00537 0.00091
N12 0.00003 0.00007 0.00297
N13 0.00010 -0.00014 0.00169
N14 -0.00009 -0.00013 0.00154
N15 0.00011 0.00104 0.00247
N16 -0.00027 0.00143 -0.00502
Al1 0.00141 -0.00027 -0.00374
Al2 -0.00019 0.00002 -0.00193
Al3 0.00011 -0.00025 -0.00153
Al4 0.00000 -0.00025 0.00019
Al5 -0.00003 0.00050 0.00189
Al6 -0.00022 0.00061 -0.00400
Al7 0.00003 0.00017 -0.00197
Al8 0.00010 0.00024 -0.00157
S1 0.00028 0.00021 -0.00521
S2 0.00004 0.00036 0.00356
K1 -0.00004 0.00019 0.00003
K2 0.00012 0.00008 -0.00029
K3 -0.00010 -0.00010 -0.00219
K4 0.00002 0.00032 0.00225
Ti1 -0.03804 -0.00044 0.00244
Ti2 -0.03461 0.00410 -0.00947
Ti3 0.01618 0.00197 -0.00155
Ti4 0.02835 -0.00791 -0.01054
Ti5 -0.00011 0.00011 0.00007
Ti6 -0.00017 -0.00062 0.00514

N2 moved by -0.01500 0.00001 0.00000
N1 -0.02116 -0.00114 0.00112
N2 0.09187 0.00551 -0.00617
N3 -0.02123 0.00208 0.00041
N4 -0.00044 0.00001 0.00227
N5 0.00008 -0.00003 0.00075
N6 -0.00008 0.00011 0.00054
N7 0.00003 -0.00087 0.00118
N8 0.00012 -0.00240 -0.00081
N9 -0.02447 0.00132 -0.00125
N10 -0.02172 -0.00162 0.00437
N11 -0.03575 0.00300 -0.00205
N12 0.00030 0.00004 0.00171
N13 0.00012 -0.00016 0.00075
N14 -0.00009 -0.00009 0.00052
N15 0.00011 0.00099 0.00205
N16 -0.00027 0.00140 -0.00489
Al1 -0.00112 -0.00018 -0.00287
Al2 -0.00024 -0.00002 -0.00105
Al3 0.00010 -0.00013 -0.00066
Al4 0.00000 -0.00022 0.00079
Al5 -0.00003 0.00051 0.00166
Al6 -0.00124 -0.00004 -0.00296
Al7 0.00006 0.00018 -0.00097
Al8 0.00010 0.00012 -0.00069
S1 0.00028 0.00021 -0.00538
S2 0.00005 0.00034 0.00428
K1 -0.00004 0.00019 -0.00028
K2 0.00012 0.00009 0.00025
K3 0.00033 -0.00015 -0.00368
K4 0.00002 0.00031 0.00227
Ti1 0.03489 0.00069 -0.00325
Ti2 0.04205 -0.00985 0.00757
Ti3 -0.02031 -0.00218 -0.00289
Ti4 -0.02220 0.00237 0.00151
Ti5 -0.00011 0.00013 0.00067
Ti6 -0.00016 -0.00055 0.00519

N2 moved by -0.00003 0.01500 0.00000
N1 0.00111 -0.00360 0.01666
N2 -0.00287 -0.17391 -0.03015
N3 -0.00013 0.00071 0.02075
N4 -0.00007 -0.00065 0.00384
N5 0.00009 0.00016 0.00102
N6 -0.00008 0.00010 0.00069
N7 0.00003 -0.00087 0.00127
N8 0.00012 -0.00240 -0.00073
N9 0.00060 0.04557 -0.01410
N10 0.00107 0.06905 -0.00192
N11 -0.00698 0.05404 -0.02176
N12 0.00021 0.00112 0.00065
N13 0.00011 -0.00035 0.00090
N14 -0.00009 -0.00008 0.00077
N15 0.00011 0.00100 0.00214
N16 -0.00027 0.00137 -0.00479
Al1 0.00027 -0.00128 -0.00681
Al2 -0.00021 -0.00006 -0.00174
Al3 0.00011 -0.00011 -0.00088
Al4 0.00000 -0.00023 0.00066
Al5 -0.00003 0.00051 0.00153
Al6 -0.00051 0.00357 0.00042
Al7 0.00006 0.00028 -0.00067
Al8 0.00010 0.00010 -0.00086
S1 0.00028 0.00021 -0.00526
S2 0.00004 0.00034 0.00451
K1 -0.00004 0.00020 -0.00044
K2 0.00012 0.00009 0.00013
K3 0.00007 -0.00024 -0.00368
K4 0.00002 0.00031 0.00223
Ti1 -0.00080 0.02005 0.01653
Ti2 0.00716 0.01410 0.02363
Ti3 -0.00203 -0.01850 -0.00690
Ti4 0.00269 -0.01023 -0.00327
Ti5 -0.00011 0.00013 0.00053
Ti6 -0.00017 -0.00051 0.00514

N2 moved by 0.00003 -0.01500 0.00000
N1 0.00094 0.00074 -0.01628
N2 0.00773 0.17586 0.03625
N3 -0.00449 0.00304 -0.01486
N4 -0.00024 0.00080 0.00115
N5 0.00009 -0.00024 0.00132
N6 -0.00008 0.00015 0.00110
N7 0.00003 -0.00084 0.00147
N8 0.00012 -0.00238 -0.00101
N9 0.00180 -0.04297 0.01141
N10 -0.00032 -0.06956 0.00947
N11 -0.00372 -0.04627 0.02023
N12 0.00012 -0.00100 0.00395
N13 0.00012 0.00005 0.00148
N14 -0.00008 -0.00013 0.00122
N15 0.00011 0.00102 0.00234
N16 -0.00027 0.00146 -0.00510
Al1 0.00001 0.00086 0.00034
Al2 -0.00022 0.00006 -0.00117
Al3 0.00011 -0.00025 -0.00124
Al4 0.00000 -0.00024 0.00037
Al5 -0.00003 0.00050 0.00200
Al6 -0.00096 -0.00303 -0.00735
Al7 0.00003 0.00008 -0.00220
Al8 0.00010 0.00025 -0.00133
S1 0.00028 0.00021 -0.00534
S2 0.00004 0.00035 0.00338
K1 -0.00004 0.00018 0.00016
K2 0.00012 0.00008 -0.00014
K3 0.00016 -0.00002 -0.00230
K4 0.00002 0.00032 0.00229
Ti1 -0.00244 -0.01997 -0.01740
Ti2 -0.00020 -0.01998 -0.02515
Ti3 -0.00211 0.01955 0.00342
Ti4 0.00357 0.00185 -0.00791
Ti5 -0.00011 0.00011 0.00025
Ti6 -0.00016 -0.00065 0.00520

N2 moved by -0.00077 -0.00032 0.01498
N1 0.00245 0.01893 0.02797
N2 0.01569 -0.02854 -0.24443
N3 -0.00430 0.01818 0.02452
N4 -0.00021 -0.00027 0.00307
N5 0.00008 -0.00014 0.00252
N6 -0.00008 0.00017 0.00217
N7 0.00003 -0.00085 0.00212
N8 0.00012 -0.00228 0.00038
N9 0.00194 -0.01587 0.01514
N10 -0.00111 -0.00774 -0.04006
N11 -0.00773 -0.00962 0.01587
N12 0.00010 0.00052 0.00496
N13 0.00011 -0.00006 0.00291
N14 -0.00009 -0.00018 0.00269
N15 0.00011 0.00113 0.00300
N16 -0.00027 0.00086 -0.00350
Al1 0.00015 0.00209 -0.00436
Al2 -0.00023 -0.00009 -0.00268
Al3 0.00011 -0.00039 -0.00247
Al4 0.00000 -0.00028 -0.00049
Al5 -0.00003 0.00050 -0.00034
Al6 -0.00078 -0.00191 -0.00598
Al7 0.00004 0.00029 -0.00328
Al8 0.00010 0.00038 -0.00261
S1 0.00028 0.00019 -0.00379
S2 0.00004 0.00023 0.00910
K1 -0.00004 0.00021 -0.00214
K2 0.00012 0.00007 -0.00088
K3 0.00011 -0.00012 -0.01324
K4 0.00002 0.00030 0.00169
Ti1 -0.00182 0.03037 0.04007
Ti2 -0.00098 0.01914 0.05686
Ti3 -0.00479 -0.01770 0.05071
Ti4 0.00114 -0.00763 0.06058
Ti5 -0.00011 0.00009 -0.00067
Ti6 -0.00017 0.00000 0.00462

N2 moved by 0.00077 0.00032 -0.01498
N1 -0.00060 -0.02104 -0.02698
N2 -0.01142 0.02948 0.24904
N3 0.00000 -0.01536 -0.01940
N4 -0.00009 0.00043 0.00198
N5 0.00010 0.00006 -0.00014
N6 -0.00007 0.00007 -0.00035
N7 0.00003 -0.00084 0.00063
N8 0.00012 -0.00252 -0.00214
N9 0.00023 0.01765 -0.01754
N10 0.00184 0.00731 0.04735
N11 -0.00288 0.01809 -0.01754
N12 0.00024 -0.00042 -0.00033
N13 0.00012 -0.00024 -0.00050
N14 -0.00008 -0.00004 -0.00066
N15 0.00010 0.00090 0.00149
N16 -0.00027 0.00199 -0.00643
Al1 0.00015 -0.00256 -0.00215
Al2 -0.00021 0.00010 -0.00028
Al3 0.00011 0.00002 0.00031
Al4 0.00000 -0.00019 0.00150
Al5 -0.00003 0.00051 0.00393
Al6 -0.00068 0.00249 -0.00098
Al7 0.00006 0.00005 0.00037
Al8 0.00010 -0.00003 0.00038
S1 0.00028 0.00022 -0.00685
S2 0.00004 0.00047 -0.00126
K1 -0.00004 0.00017 0.00187
K2 0.00012 0.00009 0.00087
K3 0.00013 -0.00014 0.00723
K4 0.00002 0.00033 0.00285
Ti1 -0.00122 -0.03017 -0.04034
Ti2 0.00821 -0.02500 -0.05855
Ti3 0.00082 0.01826 -0.05444
Ti4 0.00507 0.00088 -0.07012
Ti5 -0.00011 0.00014 0.00143
Ti6 -0.00016 -0.00117 0.00577

N3 moved by 0.01500 -0.00001 0.00000
N1 0.00342 -0.00165 0.00146
N2 0.02154 0.00296 0.00155
N3 -0.12665 0.01564 -0.01760
N4 0.00771 -0.00011 0.00254
N5 0.00037 0.00000 0.00116
N6 -0.00007 0.00012 0.00091
N7 0.00003 -0.00086 0.00140
N8 0.00012 -0.00238 -0.00080
N9 0.00256 0.00046 -0.00245
N10 0.03209 -0.00359 0.00466
N11 0.01514 0.00149 -0.00071
N12 -0.00258 0.00073 0.00223
N13 -0.00020 -0.00018 0.00124
N14 -0.00011 -0.00011 0.00103
N15 0.00011 0.00102 0.00227
N16 -0.00027 0.00138 -0.00487
Al1 0.01406 0.00004 -0.00381
Al2 0.00089 -0.00006 -0.00162
Al3 0.00014 -0.00018 -0.00109
Al4 0.00000 -0.00024 0.00049
Al5 -0.00003 0.00050 0.00165
Al6 -0.00126 0.00042 -0.00154
Al7 -0.00030 0.00029 -0.00140
Al8 0.00006 0.00017 -0.00113
S1 0.00028 0.00021 -0.00522
S2 0.00004 0.00034 0.00424
K1 -0.00004 0.00019 -0.00025
K2 0.00012 0.00008 -0.00004
K3 0.00015 -0.00015 -0.00343
K4 0.00002 0.00031 0.00223
Ti1 -0.00139 0.00179 -0.00181
Ti2 0.02447 0.00396 0.00178
Ti3 -0.00423 -0.00016 -0.00238
Ti4 0.01411 -0.02205 0.01382
Ti5 -0.00012 0.00013 0.00036
Ti6 -0.00016 -0.00054 0.00514

N3 moved by -0.01500 0.00001 0.00000
N1 -0.00076 -0.00086 -0.00087
N2 -0.01644 -0.00146 0.00382
N3 0.12017 -0.00892 0.01574
N4 -0.00801 0.00033 0.00237
N5 -0.00018 -0.00007 0.00127
N6 -0.00008 0.00012 0.00096
N7 0.00003 -0.00084 0.00139
N8 0.00013 -0.00239 -0.00094
N9 0.00033 0.00156 -0.00040
N10 -0.03149 0.00223 0.00277
N11 -0.02690 0.00607 -0.00125
N12 0.00292 -0.00045 0.00250
N13 0.00043 -0.00012 0.00123
N14 -0.00006 -0.00011 0.00106
N15 0.00010 0.00101 0.00226
N16 -0.00027 0.00144 -0.00502
Al1 -0.01388 -0.00055 -0.00195
Al2 -0.00133 0.00007 -0.00144
Al3 0.00007 -0.00020 -0.00113
Al4 0.00000 -0.00024 0.00047
Al5 -0.00003 0.00050 0.00188
Al6 -0.00031 0.00022 -0.00495
Al7 0.00039 0.00008 -0.00157
Al8 0.00015 0.00019 -0.00116
S1 0.00028 0.00021 -0.00535
S2 0.00005 0.00035 0.00364
K1 -0.00004 0.00019 -0.00002
K2 0.00012 0.00008 -0.00003
K3 0.00008 -0.00010 -0.00253
K4 0.00002 0.00032 0.00228
Ti1 -0.00243 -0.00064 -0.00031
Ti2 -0.01703 -0.00981 -0.00078
Ti3 -0.00076 -0.00082 -0.00274
Ti4 -0.00498 0.01306 -0.01677
Ti5 -0.00011 0.00011 0.00036
Ti6 -0.00017 -0.00061 0.00519

N3 moved by -0.00003 0.01500 0.00000
N1 0.00121 0.00445 -0.00131
N2 0.00173 -0.00084 0.01924
N3 0.00994 -0.16521 0.00484
N4 0.00006 -0.00213 -0.00901
N5 0.00012 -0.00102 -0.00018
N6 -0.00007 0.00032 0.00095
N7 0.00003 -0.00084 0.00143
N8 0.00012 -0.00239 -0.00091
N9 0.00172 0.00139 -0.00038
N10 0.00173 0.05292 -0.01099
N11 -0.00885 0.07168 -0.00064
N12 0.00022 0.00610 0.01455
N13 0.00010 0.00071 0.00280
N14 -0.00009 -0.00033 0.00121
N15 0.00011 0.00105 0.00228
N16 -0.00027 0.00143 -0.00500
Al1 0.00024 0.02369 -0.00392
Al2 -0.00018 -0.00119 0.00128
Al3 0.00011 -0.00032 -0.00075
Al4 0.00000 -0.00021 0.00046
Al5 -0.00003 0.00050 0.00184
Al6 -0.00072 -0.01114 0.00009
Al7 0.00004 0.00197 -0.00444
Al8 0.00010 0.00029 -0.00168
S1 0.00028 0.00021 -0.00530
S2 0.00004 0.00035 0.00374
K1 -0.00004 0.00019 -0.00004
K2 0.00012 0.00008 -0.00007
K3 0.00012 -0.00006 -0.00264
K4 0.00002 0.00031 0.00227
Ti1 -0.00239 -0.00012 -0.00250
Ti2 0.00326 -0.00903 -0.01091
Ti3 -0.00195 -0.00393 -0.00133
Ti4 -0.00656 0.03163 -0.00041
Ti5 -0.00011 0.00007 0.00029
Ti6 -0.00016 -0.00060 0.00517

N3 moved by 0.00003 -0.01500 0.00000
N1 0.00090 -0.00707 0.00184
N2 0.00312 0.00150 -0.01424
N3 -0.01478 0.16535 -0.00512
N4 -0.00035 0.00208 0.01427
N5 0.00006 0.00096 0.00260
N6 -0.00008 -0.00008 0.00091
N7 0.00003 -0.00086 0.00135
N8 0.00012 -0.00239 -0.00083
N9 0.00074 0.00046 -0.00247
N10 -0.00102 -0.05277 0.01882
N11 -0.00204 -0.06293 -0.00109
N12 0.00013 -0.00594 -0.01013
N13 0.00013 -0.00104 -0.00035
N14 -0.00008 0.00011 0.00087
N15 0.00011 0.00099 0.00225
N16 -0.00027 0.00140 -0.00490
Al1 0.00004 -0.02412 -0.00178
Al2 -0.00025 0.00117 -0.00435
Al3 0.00010 -0.00006 -0.00146
Al4 0.00000 -0.00026 0.00052
Al5 -0.00003 0.00051 0.00169
Al6 -0.00076 0.01181 -0.00646
Al7 0.00006 -0.00161 0.00152
Al8 0.00010 0.00007 -0.00059
S1 0.00028 0.00021 -0.00528
S2 0.00004 0.00035 0.00412
K1 -0.00004 0.00019 -0.00022
K2 0.00012 0.00008 0.00001
K3 0.00012 -0.00018 -0.00326
K4 0.00002 0.00031 0.00225
Ti1 -0.00093 0.00131 0.00045
Ti2 0.00341 0.00541 0.01301
Ti3 -0.00230 0.00335 -0.00387
Ti4 0.01360 -0.03792 -0.00563
Ti5 -0.00011 0.00016 0.00044
Ti6 -0.00016 -0.00056 0.00515

N3 moved by -0.00077 -0.00032 0.01498
N1 0.00224 -0.00318 0.00108
N2 0.00378 0.01839 0.02492
N3 -0.01283 0.01020 -0.37037
N4 -0.00031 -0.01184 0.02935
N5 0.00008 0.00184 0.01505
N6 -0.00008 0.00026 0.01240
N7 0.00003 0.00007 0.00713
N8 0.00012 -0.00190 -0.00010
N9 0.00221 0.00119 -0.00156
N10 0.00023 -0.02608 0.02171
N11 -0.00801 0.00341 -0.05041
N12 0.00022 0.01199 0.00783
N13 0.00012 -0.00214 0.01559
N14 -0.00009 -0.00052 0.01698
N15 0.00012 0.00164 0.00826
N16 -0.00027 0.00082 -0.00394
Al1 0.00010 -0.00708 0.15146
Al2 -0.00021 -0.00156 -0.02007
Al3 0.00011 -0.00167 -0.01461
Al4 0.00000 -0.00087 -0.00857
Al5 -0.00003 0.00038 0.00062
Al6 -0.00065 0.00866 0.03006
Al7 0.00006 0.00172 -0.01250
Al8 0.00010 0.00166 -0.01454
S1 0.00028 0.00019 -0.00099
S2 0.00004 0.00036 0.00500
K1 -0.00004 0.00016 -0.00034
K2 0.00012 0.00000 -0.00695
K3 0.00011 -0.00012 -0.00328
K4 0.00002 0.00032 0.00110
Ti1 -0.00296 0.00315 0.00329
Ti2 0.00141 0.01042 0.06990
Ti3 -0.00404 -0.00148 -0.00298
Ti4 0.01831 -0.01773 0.09435
Ti5 -0.00013 -0.00039 -0.00866
Ti6 -0.00017 -0.00031 0.00383

N3 moved by 0.00077 0.00032 -0.01498
N1 0.00007 0.00062 -0.00049
N2 0.00110 -0.01699 -0.01939
N3 0.00812 -0.00578 0.39215
N4 0.00004 0.01218 -0.02306
N5 0.00011 -0.00190 -0.01111
N6 -0.00007 0.00003 -0.00936
N7 0.00004 -0.00047 -0.00508
N8 0.00012 -0.00303 -0.00188
N9 0.00039 0.00078 -0.00146
N10 0.00050 0.02492 -0.01393
N11 -0.00315 0.00437 0.05050
N12 0.00009 -0.01207 -0.00172
N13 0.00011 0.00178 -0.01151
N14 -0.00008 0.00014 -0.01298
N15 0.00009 -0.00006 -0.00441
N16 -0.00027 0.00218 -0.00626
Al1 0.00004 0.00629 -0.17569
Al2 -0.00022 0.00163 0.01551
Al3 0.00010 0.00097 0.01094
Al4 -0.00001 0.00016 0.00873
Al5 -0.00003 0.00067 0.00325
Al6 -0.00088 -0.00805 -0.03912
Al7 0.00003 -0.00143 0.00791
Al8 0.00010 -0.00095 0.01079
S1 0.00028 0.00023 -0.01080
S2 0.00004 0.00033 0.00256
K1 -0.00004 0.00022 0.00013
K2 0.00012 0.00018 0.00874
K3 0.00012 -0.00013 -0.00260
K4 0.00002 0.00031 0.00377
Ti1 -0.00050 -0.00182 -0.00526
Ti2 0.00576 -0.01610 -0.07046
Ti3 -0.00049 0.00057 -0.00202
Ti4 -0.01136 0.01103 -0.10274
Ti5 -0.00009 0.00011 0.00943
Ti6 -0.00016 -0.00093 0.00692

N4 moved by 0.01500 -0.00001 0.00000
N1 0.00101 -0.00121 0.00024
N2 0.00273 0.00049 0.00241
N3 0.00568 0.00174 0.00318
N4 -0.25239 0.00522 -0.00117
N5 0.01007 -0.00018 0.00097
N6 0.00028 0.00013 0.00092
N7 0.00005 -0.00085 0.00139
N8 0.00012 -0.00239 -0.00087
N9 0.00117 0.00104 -0.00142
N10 0.00024 -0.00022 0.00364
N11 -0.00815 0.00403 -0.00078
N12 0.02205 0.00035 0.00228
N13 -0.00373 -0.00023 0.00138
N14 -0.00060 -0.00013 0.00103
N15 0.00013 0.00102 0.00226
N16 -0.00027 0.00142 -0.00495
Al1 0.17233 -0.00462 -0.00023
Al2 0.02350 -0.00011 -0.00083
Al3 0.00169 -0.00020 -0.00107
Al4 0.00005 -0.00024 0.00049
Al5 -0.00003 0.00050 0.00178
Al6 0.02138 -0.00052 -0.00360
Al7 -0.00076 0.00019 -0.00143
Al8 -0.00039 0.00016 -0.00115
S1 0.00028 0.00021 -0.00530
S2 0.00004 0.00035 0.00391
K1 -0.00004 0.00019 -0.00012
K2 0.00012 0.00008 -0.00003
K3 0.00012 -0.00013 -0.00292
K4 0.00002 0.00031 0.00226
Ti1 -0.00164 0.00052 -0.00106
Ti2 0.00385 -0.00359 0.00008
Ti3 -0.00207 -0.00049 -0.00254
Ti4 0.00350 -0.00243 -0.00427
Ti5 -0.00017 0.00012 0.00036
Ti6 -0.00016 -0.00058 0.00517

N4 moved by -0.01500 0.00001 0.00000
N1 0.00093 -0.00123 0.00022
N2 0.00217 0.00032 0.00251
N3 -0.01004 0.00130 0.00269
N4 0.25213 0.00583 -0.00161
N5 -0.00989 -0.00010 0.00105
N6 -0.00043 0.00013 0.00094
N7 0.00001 -0.00085 0.00140
N8 0.00012 -0.00239 -0.00087
N9 0.00114 0.00104 -0.00139
N10 0.00045 -0.00030 0.00376
N11 -0.00239 0.00390 -0.00061
N12 -0.02172 -0.00002 0.00232
N13 0.00396 -0.00018 0.00125
N14 0.00043 -0.00012 0.00105
N15 0.00008 0.00102 0.00227
N16 -0.00027 0.00142 -0.00495
Al1 -0.17207 -0.00542 0.00065
Al2 -0.02392 0.00007 -0.00092
Al3 -0.00148 -0.00020 -0.00113
Al4 -0.00006 -0.00024 0.00048
Al5 -0.00003 0.00050 0.00177
Al6 -0.02283 0.00004 -0.00353
Al7 0.00086 0.00019 -0.00144
Al8 0.00059 0.00018 -0.00116
S1 0.00028 0.00021 -0.00529
S2 0.00004 0.00035 0.00392
K1 -0.00004 0.00019 -0.00012
K2 0.00012 0.00008 -0.00004
K3 0.00011 -0.00012 -0.00293
K4 0.00002 0.00031 0.00226
Ti1 -0.00149 0.00051 -0.00099
Ti2 0.00262 -0.00339 -0.00034
Ti3 -0.00196 -0.00049 -0.00254
Ti4 0.00278 -0.00210 -0.00416
Ti5 -0.00006 0.00012 0.00036
Ti6 -0.00016 -0.00058 0.00516

N4 moved by -0.00003 0.01500 0.00000
N1 0.00099 -0.00116 0.00013
N2 0.00252 -0.00033 0.00210
N3 -0.00242 -0.00050 -0.00927
N4 -0.00020 -0.31671 -0.00615
N5 0.00004 -0.00265 0.01658
N6 -0.00007 -0.00134 0.00327
N7 0.00003 -0.00044 0.00162
N8 0.00012 -0.00239 -0.00087
N9 0.00116 0.00104 -0.00132
N10 0.00039 0.00083 0.00420
N11 -0.00454 0.00974 0.01153
N12 0.00037 0.08007 0.00250
N13 0.00009 0.00753 -0.01481
N14 -0.00009 0.00116 -0.00114
N15 0.00011 0.00058 0.00233
N16 -0.00027 0.00142 -0.00495
Al1 0.00037 0.08751 -0.03111
Al2 -0.00030 0.03616 0.00242
Al3 0.00010 -0.00172 -0.00552
Al4 0.00000 -0.00037 -0.00034
Al5 -0.00003 0.00050 0.00177
Al6 -0.00104 0.11719 0.03283
Al7 0.00001 -0.01430 -0.00486
Al8 0.00010 0.00257 0.00296
S1 0.00028 0.00021 -0.00529
S2 0.00004 0.00035 0.00392
K1 -0.00004 0.00019 -0.00012
K2 0.00012 0.00010 -0.00002
K3 0.00011 -0.00012 -0.00294
K4 0.00002 0.00031 0.00226
Ti1 -0.00158 0.00021 -0.00105
Ti2 0.00240 0.00361 -0.00216
Ti3 -0.00200 -0.00025 -0.00244
Ti4 0.00349 -0.00860 -0.00221
Ti5 -0.00011 0.00015 0.00103
Ti6 -0.00016 -0.00058 0.00516

N4 moved by 0.00003 -0.01500 0.00000
N1 0.00095 -0.00127 0.00032
N2 0.00238 0.00111 0.00283
N3 -0.00195 0.00371 0.01490
N4 -0.00011 0.30476 0.00331
N5 0.00014 0.00276 -0.01404
N6 -0.00008 0.00156 -0.00140
N7 0.00003 -0.00126 0.00117
N8 0.00012 -0.00239 -0.00087
N9 0.00115 0.00104 -0.00149
N10 0.00030 -0.00132 0.00319
N11 -0.00600 -0.00177 -0.01263
N12 -0.00004 -0.08000 0.00208
N13 0.00014 -0.00778 0.01697
N14 -0.00008 -0.00135 0.00323
N15 0.00011 0.00145 0.00220
N16 -0.00027 0.00142 -0.00495
Al1 -0.00004 -0.08839 0.02642
Al2 -0.00013 -0.03606 -0.00428
Al3 0.00011 0.00136 0.00324
Al4 0.00000 -0.00011 0.00130
Al5 -0.00003 0.00050 0.00178
Al6 -0.00044 -0.10443 -0.03492
Al7 0.00008 0.01455 0.00221
Al8 0.00010 -0.00222 -0.00522
S1 0.00028 0.00021 -0.00529
S2 0.00004 0.00035 0.00391
K1 -0.00004 0.00019 -0.00012
K2 0.00012 0.00007 -0.00004
K3 0.00012 -0.00013 -0.00292
K4 0.00002 0.00031 0.00226
Ti1 -0.00155 0.00083 -0.00101
Ti2 0.00406 -0.01050 0.00185
Ti3 -0.00203 -0.00073 -0.00263
Ti4 0.00280 0.00398 -0.00619
Ti5 -0.00011 0.00009 -0.00031
Ti6 -0.00016 -0.00058 0.00516

N4 moved by -0.00077 -0.00032 0.01498
N1 0.00168 -0.00197 0.00047
N2 0.00273 0.00174 0.00315
N3 -0.00253 -0.01009 0.03023
N4 0.01355 0.00223 -0.34839
N5 -0.00045 0.01045 0.02823
N6 -0.00010 -0.00102 0.01551
N7 0.00003 0.00048 0.00840
N8 0.00012 -0.00179 0.00003
N9 0.00175 0.00066 -0.00193
N10 0.00099 -0.00269 0.00671
N11 -0.00516 0.01644 0.00497
N12 -0.00099 -0.00143 -0.03608
N13 0.00035 -0.01093 0.01166
N14 -0.00007 0.00071 0.02115
N15 0.00011 0.00160 0.00971
N16 -0.00027 0.00071 -0.00377
Al1 -0.00956 -0.02948 0.09815
Al2 -0.00141 0.00419 0.14787
Al3 0.00003 -0.00078 -0.02188
Al4 0.00000 -0.00127 -0.01107
Al5 -0.00003 0.00035 0.00043
Al6 -0.00201 0.03081 0.06157
Al7 0.00009 -0.00577 0.02075
Al8 0.00013 0.00070 -0.01556
S1 0.00028 0.00019 -0.00012
S2 0.00004 0.00037 0.00510
K1 -0.00004 0.00016 -0.00032
K2 0.00012 -0.00002 -0.00839
K3 0.00012 -0.00014 -0.00310
K4 0.00002 0.00032 0.00088
Ti1 -0.00221 0.00083 -0.00103
Ti2 0.00351 -0.00820 -0.00336
Ti3 -0.00297 0.00039 -0.00201
Ti4 0.00242 0.00285 -0.01066
Ti5 -0.00013 -0.00037 -0.01087
Ti6 -0.00017 -0.00027 0.00357

N4 moved by 0.00077 0.00032 -0.01498
N1 0.00038 -0.00053 -0.00007
N2 0.00224 -0.00096 0.00195
N3 -0.00187 0.01309 -0.02224
N4 -0.01301 -0.00199 0.37286
N5 0.00065 -0.01072 -0.02377
N6 -0.00005 0.00136 -0.01180
N7 0.00004 -0.00022 -0.00665
N8 0.00012 -0.00320 -0.00213
N9 0.00066 0.00134 -0.00099
N10 -0.00022 0.00204 0.00088
N11 -0.00540 -0.00828 -0.00423
N12 0.00132 0.00152 0.04350
N13 -0.00014 0.01080 -0.00668
N14 -0.00011 -0.00119 -0.01606
N15 0.00009 -0.00024 -0.00616
N16 -0.00027 0.00238 -0.00658
Al1 0.00911 0.02811 -0.10836
Al2 0.00084 -0.00408 -0.16879
Al3 0.00018 -0.00012 0.01738
Al4 -0.00001 0.00044 0.01074
Al5 -0.00003 0.00071 0.00361
Al6 0.00056 -0.02952 -0.07172
Al7 0.00000 0.00609 -0.02691
Al8 0.00007 0.00021 0.01093
S1 0.00028 0.00024 -0.01223
S2 0.00004 0.00031 0.00228
K1 -0.00004 0.00023 0.00015
K2 0.00012 0.00020 0.01103
K3 0.00011 -0.00011 -0.00270
K4 0.00002 0.00031 0.00416
Ti1 -0.00103 0.00028 -0.00096
Ti2 0.00296 0.00132 0.00221
Ti3 -0.00121 -0.00127 -0.00293
Ti4 0.00384 -0.00739 0.00134
Ti5 -0.00009 -0.00017 0.01157
Ti6 -0.00016 -0.00101 0.00738

N5 moved by 0.01500 -0.00001 0.00000
N1 0.00098 -0.00122 0.00023
N2 0.00246 0.00040 0.00245
N3 -0.00190 0.00158 0.00286
N4 0.00983 0.00010 0.00257
N5 -0.25332 -0.00550 -0.00304
N6 0.00999 0.00020 0.00075
N7 0.00051 -0.00086 0.00140
N8 0.00012 -0.00239 -0.00087
N9 0.00117 0.00104 -0.00141
N10 0.00034 -0.00025 0.00368
N11 -0.00560 0.00398 -0.00066
N12 -0.00366 0.00005 0.00235
N13 0.02215 0.00000 0.00120
N14 -0.00404 -0.00008 0.00106
N15 -0.00023 0.00103 0.00226
N16 -0.00027 0.00142 -0.00495
Al1 0.00027 -0.00024 -0.00333
Al2 0.17111 0.00498 0.00231
Al3 0.02391 -0.00025 -0.00051
Al4 0.00157 -0.00023 0.00048
Al5 -0.00003 0.00050 0.00177
Al6 0.00041 0.00029 -0.00349
Al7 0.02208 0.00044 -0.00149
Al8 -0.00064 0.00017 -0.00111
S1 0.00028 0.00021 -0.00529
S2 0.00004 0.00035 0.00391
K1 -0.00004 0.00019 -0.00012
K2 0.00012 0.00008 -0.00003
K3 0.00011 -0.00012 -0.00292
K4 0.00002 0.00031 0.00226
Ti1 -0.00157 0.00052 -0.00103
Ti2 0.00327 -0.00347 -0.00008
Ti3 -0.00203 -0.00049 -0.00253
Ti4 0.00316 -0.00229 -0.00418
Ti5 -0.00038 0.00012 0.00035
Ti6 -0.00016 -0.00058 0.00516

N5 moved by -0.01500 0.00001 0.00000
N1 0.00096 -0.00122 0.00023
N2 0.00244 0.00040 0.00247
N3 -0.00245 0.00152 0.00285
N4 -0.01014 0.00016 0.00266
N5 0.25348 -0.00547 -0.00235
N6 -0.01014 0.00026 0.00068
N7 -0.00044 -0.00087 0.00138
N8 0.00012 -0.00239 -0.00087
N9 0.00115 0.00104 -0.00141
N10 0.00036 -0.00026 0.00371
N11 -0.00494 0.00401 -0.00061
N12 0.00399 0.00013 0.00226
N13 -0.02192 -0.00052 0.00118
N14 0.00386 -0.00003 0.00119
N15 0.00045 0.00103 0.00224
N16 -0.00027 0.00142 -0.00495
Al1 0.00003 -0.00018 -0.00332
Al2 -0.17151 0.00457 0.00175
Al3 -0.02370 -0.00012 -0.00048
Al4 -0.00158 -0.00022 0.00052
Al5 -0.00003 0.00050 0.00177
Al6 -0.00186 0.00024 -0.00350
Al7 -0.02199 0.00097 -0.00166
Al8 0.00084 0.00016 -0.00108
S1 0.00028 0.00021 -0.00530
S2 0.00004 0.00035 0.00391
K1 -0.00004 0.00019 -0.00012
K2 0.00013 0.00008 -0.00002
K3 0.00012 -0.00012 -0.00293
K4 0.00002 0.00031 0.00226
Ti1 -0.00155 0.00052 -0.00103
Ti2 0.00319 -0.00347 -0.00017
Ti3 -0.00200 -0.00049 -0.00254
Ti4 0.00312 -0.00228 -0.00421
Ti5 0.00016 0.00014 0.00035
Ti6 -0.00016 -0.00058 0.00517

N5 moved by -0.00003 0.01500 0.00000
N1 0.00097 -0.00126 0.00026
N2 0.00244 0.00060 0.00237
N3 -0.00215 0.00057 0.00471
N4 -0.00021 -0.00269 0.01307
N5 0.00034 -0.30482 0.00388
N6 -0.00011 -0.00256 -0.01577
N7 0.00004 -0.00491 -0.00074
N8 0.00012 -0.00238 -0.00087
N9 0.00116 0.00106 -0.00145
N10 0.00036 -0.00049 0.00385
N11 -0.00529 0.00493 -0.00213
N12 0.00015 0.00759 -0.00786
N13 0.00038 0.08105 0.00152
N14 -0.00011 0.00836 0.01772
N15 0.00011 0.00247 0.00220
N16 -0.00027 0.00141 -0.00494
Al1 0.00016 0.00866 -0.00380
Al2 -0.00021 0.08769 0.03120
Al3 0.00004 0.03470 -0.00388
Al4 -0.00001 -0.00122 0.00585
Al5 -0.00003 0.00050 0.00176
Al6 -0.00074 -0.00739 -0.00374
Al7 -0.00025 0.10362 -0.03653
Al8 0.00008 -0.01336 0.00211
S1 0.00028 0.00021 -0.00524
S2 0.00004 0.00035 0.00392
K1 -0.00004 0.00019 -0.00012
K2 0.00012 0.00002 -0.00014
K3 0.00012 -0.00013 -0.00293
K4 0.00002 0.00032 0.00226
Ti1 -0.00156 0.00051 -0.00103
Ti2 0.00329 -0.00436 0.00001
Ti3 -0.00202 -0.00047 -0.00253
Ti4 0.00307 -0.00139 -0.00454
Ti5 -0.00013 0.00317 -0.00360
Ti6 -0.00016 -0.00058 0.00515

N5 moved by 0.00003 -0.01500 0.00000
N1 0.00097 -0.00118 0.00019
N2 0.00246 0.00020 0.00255
N3 -0.00221 0.00254 0.00100
N4 -0.00009 0.00272 -0.00803
N5 -0.00015 0.31684 -0.00943
N6 -0.00004 0.00260 0.01775
N7 0.00002 0.00324 0.00354
N8 0.00012 -0.00239 -0.00088
N9 0.00116 0.00102 -0.00137
N10 0.00033 -0.00002 0.00354
N11 -0.00525 0.00304 0.00087
N12 0.00018 -0.00749 0.01271
N13 -0.00016 -0.08132 0.00085
N14 -0.00006 -0.00863 -0.01594
N15 0.00011 -0.00047 0.00234
N16 -0.00027 0.00142 -0.00496
Al1 0.00014 -0.00920 -0.00280
Al2 -0.00026 -0.08726 -0.03234
Al3 0.00017 -0.03517 0.00278
Al4 0.00000 0.00072 -0.00496
Al5 -0.00003 0.00050 0.00179
Al6 -0.00071 0.00803 -0.00330
Al7 0.00037 -0.11540 0.03853
Al8 0.00012 0.01381 -0.00409
S1 0.00028 0.00021 -0.00535
S2 0.00004 0.00035 0.00390
K1 -0.00004 0.00019 -0.00012
K2 0.00012 0.00015 0.00009
K3 0.00012 -0.00012 -0.00293
K4 0.00002 0.00031 0.00226
Ti1 -0.00157 0.00053 -0.00103
Ti2 0.00317 -0.00258 -0.00027
Ti3 -0.00201 -0.00051 -0.00254
Ti4 0.00321 -0.00318 -0.00386
Ti5 -0.00010 -0.00295 0.00434
Ti6 -0.00016 -0.00059 0.00518

N5 moved by -0.00077 -0.00032 0.01498
N1 0.00171 -0.00170 0.00017
N2 0.00293 0.00023 0.00391
N3 -0.00227 0.00020 0.01685
N4 -0.00072 0.01551 0.03007
N5 0.01324 0.01356 -0.34763
N6 -0.00057 -0.01037 0.02811
N7 0.00000 0.00272 0.00971
N8 0.00012 -0.00177 0.00005
N9 0.00178 0.00046 -0.00170
N10 0.00088 -0.00117 0.00570
N11 -0.00525 0.00552 0.01339
N12 0.00042 -0.01602 0.01217
N13 -0.00100 -0.00177 -0.03846
N14 0.00007 0.00995 0.01302
N15 0.00013 -0.00060 0.01048
N16 -0.00027 0.00069 -0.00374
Al1 0.00007 0.00914 -0.02805
Al2 -0.00911 0.02564 0.10542
Al3 -0.00127 -0.00911 0.14359
Al4 -0.00007 -0.00233 -0.01670
Al5 -0.00003 0.00034 0.00040
Al6 -0.00087 -0.00914 -0.01198
Al7 -0.00101 -0.03554 0.06704
Al8 0.00014 0.00856 0.02093
S1 0.00028 0.00018 0.00004
S2 0.00004 0.00037 0.00510
K1 -0.00004 0.00016 -0.00031
K2 0.00012 0.00004 -0.00864
K3 0.00012 -0.00013 -0.00306
K4 0.00002 0.00032 0.00083
Ti1 -0.00228 0.00092 -0.00091
Ti2 0.00309 -0.00289 -0.00756
Ti3 -0.00299 0.00019 -0.00192
Ti4 0.00283 -0.00209 -0.01152
Ti5 -0.00011 0.00016 -0.00831
Ti6 -0.00017 -0.00026 0.00352

N5 moved by 0.00077 0.00032 -0.01498
N1 0.00035 -0.00081 0.00023
N2 0.00204 0.00054 0.00120
N3 -0.00212 0.00292 -0.00921
N4 0.00038 -0.01517 -0.02215
N5 -0.01231 -0.01310 0.36916
N6 0.00044 0.01094 -0.02478
N7 0.00006 -0.00246 -0.00797
N8 0.00012 -0.00323 -0.00216
N9 0.00063 0.00153 -0.00123
N10 -0.00011 0.00053 0.00191
N11 -0.00532 0.00250 -0.01273
N12 -0.00008 0.01590 -0.00487
N13 0.00123 0.00139 0.04386
N14 -0.00025 -0.01066 -0.00792
N15 0.00007 0.00198 -0.00693
N16 -0.00027 0.00240 -0.00662
Al1 0.00022 -0.00956 0.01866
Al2 0.00800 -0.02479 -0.11183
Al3 0.00138 0.00823 -0.16337
Al4 0.00007 0.00150 0.01639
Al5 -0.00004 0.00072 0.00365
Al6 -0.00060 0.00969 0.00231
Al7 0.00113 0.03465 -0.07295
Al8 0.00006 -0.00773 -0.02615
S1 0.00028 0.00024 -0.01240
S2 0.00004 0.00031 0.00226
K1 -0.00004 0.00023 0.00015
K2 0.00012 0.00015 0.01128
K3 0.00011 -0.00012 -0.00273
K4 0.00002 0.00031 0.00422
Ti1 -0.00096 0.00019 -0.00109
Ti2 0.00338 -0.00399 0.00628
Ti3 -0.00120 -0.00106 -0.00301
Ti4 0.00342 -0.00245 0.00213
Ti5 -0.00011 -0.00072 0.00897
Ti6 -0.00016 -0.00102 0.00743

N6 moved by 0.01500 -0.00001 0.00000
N1 0.00097 -0.00122 0.00023
N2 0.00245 0.00040 0.00246
N3 -0.00217 0.00155 0.00284
N4 0.00020 0.00008 0.00253
N5 0.01016 -0.00012 0.00131
N6 -0.26875 0.00599 -0.00272
N7 0.01387 -0.00103 0.00118
N8 0.00012 -0.00239 -0.00087
N9 0.00116 0.00104 -0.00141
N10 0.00035 -0.00026 0.00369
N11 -0.00530 0.00399 -0.00065
N12 -0.00032 0.00005 0.00232
N13 -0.00394 -0.00021 0.00113
N14 0.02174 0.00028 0.00101
N15 -0.00445 0.00093 0.00235
N16 -0.00027 0.00142 -0.00495
Al1 0.00016 -0.00022 -0.00329
Al2 -0.00003 -0.00003 -0.00152
Al3 0.18614 -0.00510 0.00235
Al4 0.02273 -0.00027 0.00102
Al5 -0.00003 0.00050 0.00178
Al6 -0.00067 0.00027 -0.00347
Al7 0.00126 0.00021 -0.00148
Al8 0.02111 -0.00073 -0.00136
S1 0.00028 0.00021 -0.00530
S2 0.00004 0.00035 0.00391
K1 -0.00004 0.00019 -0.00012
K2 0.00000 0.00008 -0.00003
K3 0.00011 -0.00013 -0.00293
K4 0.00002 0.00031 0.00226
Ti1 -0.00156 0.00052 -0.00103
Ti2 0.00323 -0.00347 -0.00012
Ti3 -0.00202 -0.00049 -0.00254
Ti4 0.00314 -0.00229 -0.00419
Ti5 0.00046 0.00012 0.00044
Ti6 -0.00016 -0.00058 0.00517

N6 moved by -0.01500 0.00001 0.00000
N1 0.00097 -0.00122 0.00023
N2 0.00245 0.00040 0.00246
N3 -0.00219 0.00155 0.00286
N4 -0.00050 0.00008 0.00254
N5 -0.00998 -0.00008 0.00125
N6 0.26861 0.00591 -0.00324
N7 -0.01380 -0.00096 0.00122
N8 0.00012 -0.00239 -0.00087
N9 0.00116 0.00104 -0.00141
N10 0.00035 -0.00026 0.00370
N11 -0.00524 0.00399 -0.00063
N12 0.00065 0.00006 0.00235
N13 0.00417 -0.00015 0.00124
N14 -0.02191 -0.00023 0.00102
N15 0.00467 0.00096 0.00229
N16 -0.00027 0.00142 -0.00495
Al1 0.00014 -0.00022 -0.00330
Al2 -0.00040 0.00001 -0.00152
Al3 -0.18596 -0.00543 0.00272
Al4 -0.02273 -0.00016 0.00102
Al5 -0.00003 0.00050 0.00178
Al6 -0.00078 0.00028 -0.00350
Al7 -0.00117 0.00017 -0.00148
Al8 -0.02090 -0.00012 -0.00117
S1 0.00028 0.00021 -0.00530
S2 0.00004 0.00035 0.00391
K1 -0.00004 0.00019 -0.00012
K2 0.00024 0.00009 -0.00003
K3 0.00011 -0.00012 -0.00293
K4 0.00002 0.00031 0.00226
Ti1 -0.00156 0.00052 -0.00103
Ti2 0.00323 -0.00347 -0.00013
Ti3 -0.00201 -0.00049 -0.00254
Ti4 0.00314 -0.00229 -0.00420
Ti5 -0.00068 0.00010 0.00036
Ti6 -0.00016 -0.00058 0.00517

N6 moved by -0.00003 0.01500 0.00000
N1 0.00098 -0.00122 0.00022
N2 0.00246 0.00038 0.00251
N3 -0.00218 0.00175 0.00298
N4 -0.00015 -0.00138 0.00132
N5 0.00004 -0.00256 -0.00955
N6 0.00024 -0.33359 -0.01546
N7 -0.00003 0.00237 0.01408
N8 0.00012 -0.00239 -0.00087
N9 0.00117 0.00103 -0.00141
N10 0.00035 -0.00025 0.00369
N11 -0.00527 0.00378 -0.00037
N12 0.00016 0.00135 0.00404
N13 0.00010 0.00760 0.01292
N14 0.00017 0.07665 0.00180
N15 0.00010 0.01119 -0.00972
N16 -0.00027 0.00141 -0.00494
Al1 0.00015 -0.00156 -0.00242
Al2 -0.00021 0.00938 -0.00192
Al3 0.00012 0.08985 -0.03623
Al4 -0.00006 0.03148 0.00726
Al5 -0.00003 0.00049 0.00177
Al6 -0.00073 0.00167 -0.00494
Al7 0.00004 -0.00792 -0.00156
Al8 -0.00028 0.12973 0.04392
S1 0.00028 0.00018 -0.00526
S2 0.00004 0.00035 0.00392
K1 -0.00004 0.00019 -0.00012
K2 0.00012 0.00058 0.00003
K3 0.00012 -0.00012 -0.00293
K4 0.00002 0.00030 0.00224
Ti1 -0.00157 0.00053 -0.00103
Ti2 0.00323 -0.00343 -0.00024
Ti3 -0.00203 -0.00049 -0.00253
Ti4 0.00314 -0.00231 -0.00429
Ti5 -0.00013 -0.01446 -0.00206
Ti6 -0.00016 -0.00058 0.00515

N6 moved by 0.00003 -0.01500 0.00000
N1 0.00096 -0.00122 0.00023
N2 0.00244 0.00042 0.00241
N3 -0.00218 0.00135 0.00273
N4 -0.00015 0.00152 0.00376
N5 0.00014 0.00260 0.01191
N6 -0.00040 0.32065 0.00917
N7 0.00009 -0.00371 -0.01127
N8 0.00012 -0.00239 -0.00088
N9 0.00115 0.00105 -0.00141
N10 0.00034 -0.00027 0.00370
N11 -0.00526 0.00420 -0.00091
N12 0.00017 -0.00121 0.00064
N13 0.00013 -0.00789 -0.01030
N14 -0.00034 -0.07688 0.00019
N15 0.00012 -0.00915 0.01400
N16 -0.00027 0.00142 -0.00497
Al1 0.00015 0.00111 -0.00416
Al2 -0.00022 -0.00929 -0.00107
Al3 0.00013 -0.09058 0.03583
Al4 0.00005 -0.03185 -0.00532
Al5 -0.00003 0.00052 0.00179
Al6 -0.00073 -0.00112 -0.00204
Al7 0.00005 0.00818 -0.00145
Al8 0.00045 -0.11632 -0.04095
S1 0.00028 0.00024 -0.00533
S2 0.00004 0.00035 0.00390
K1 -0.00004 0.00019 -0.00012
K2 0.00012 -0.00041 -0.00009
K3 0.00012 -0.00013 -0.00292
K4 0.00002 0.00033 0.00228
Ti1 -0.00155 0.00051 -0.00103
Ti2 0.00323 -0.00351 -0.00001
Ti3 -0.00200 -0.00049 -0.00254
Ti4 0.00314 -0.00226 -0.00410
Ti5 -0.00010 0.01458 0.00317
Ti6 -0.00016 -0.00059 0.00518

N6 moved by -0.00077 -0.00032 0.01498
N1 0.00158 -0.00159 0.00018
N2 0.00285 0.00019 0.00379
N3 -0.00221 0.00158 0.01433
N4 -0.00018 0.00244 0.01699
N5 -0.00043 -0.01681 0.02848
N6 0.01450 -0.00478 -0.33487
N7 -0.00074 0.02444 0.02162
N8 0.00012 -0.00181 0.00000
N9 0.00167 0.00054 -0.00163
N10 0.00079 -0.00094 0.00523
N11 -0.00528 0.00412 0.01112
N12 0.00017 -0.00220 0.01699
N13 0.00027 0.01690 0.00838
N14 -0.00120 -0.00412 -0.04532
N15 0.00033 -0.01255 0.01124
N16 -0.00027 0.00074 -0.00381
Al1 0.00009 -0.00023 -0.02079
Al2 -0.00023 -0.01056 -0.02334
Al3 -0.01009 -0.02601 0.10572
Al4 -0.00117 0.00617 0.13287
Al5 -0.00003 0.00035 0.00048
Al6 -0.00080 0.00031 -0.01874
Al7 -0.00002 0.01089 -0.00537
Al8 -0.00106 0.02932 0.06744
S1 0.00028 0.00017 -0.00031
S2 0.00004 0.00037 0.00504
K1 -0.00004 0.00016 -0.00031
K2 0.00013 0.00046 -0.00822
K3 0.00012 -0.00013 -0.00306
K4 0.00002 0.00031 0.00087
Ti1 -0.00215 0.00089 -0.00094
Ti2 0.00312 -0.00298 -0.00632
Ti3 -0.00281 0.00002 -0.00204
Ti4 0.00287 -0.00212 -0.01022
Ti5 -0.00007 -0.01327 0.03089
Ti6 -0.00017 -0.00028 0.00360

N6 moved by 0.00077 0.00032 -0.01498
N1 0.00044 -0.00089 0.00024
N2 0.00209 0.00059 0.00124
N3 -0.00216 0.00154 -0.00743
N4 -0.00012 -0.00228 -0.01042
N5 0.00057 0.01656 -0.02411
N6 -0.01382 0.00548 0.35378
N7 0.00083 -0.02530 -0.01980
N8 0.00012 -0.00311 -0.00198
N9 0.00070 0.00149 -0.00126
N10 -0.00005 0.00035 0.00230
N11 -0.00528 0.00388 -0.01122
N12 0.00016 0.00232 -0.01082
N13 -0.00003 -0.01703 -0.00413
N14 0.00103 0.00374 0.04974
N15 -0.00014 0.01442 -0.00745
N16 -0.00027 0.00226 -0.00639
Al1 0.00021 -0.00022 0.01252
Al2 -0.00021 0.01058 0.01873
Al3 0.00957 0.02448 -0.11038
Al4 0.00106 -0.00711 -0.14699
Al5 -0.00003 0.00070 0.00339
Al6 -0.00067 0.00025 0.01010
Al7 0.00011 -0.01056 0.00085
Al8 0.00128 -0.02791 -0.07168
S1 0.00028 0.00026 -0.01140
S2 0.00004 0.00032 0.00249
K1 -0.00004 0.00023 0.00011
K2 0.00011 -0.00028 0.00980
K3 0.00011 -0.00012 -0.00276
K4 0.00002 0.00032 0.00399
Ti1 -0.00104 0.00019 -0.00108
Ti2 0.00335 -0.00392 0.00545
Ti3 -0.00131 -0.00094 -0.00295
Ti4 0.00339 -0.00243 0.00122
Ti5 -0.00016 0.01309 -0.03079
Ti6 -0.00016 -0.00096 0.00713

N7 moved by 0.01500 -0.00001 0.00000
N1 0.00097 -0.00122 0.00023
N2 0.00245 0.00040 0.00246
N3 -0.00218 0.00155 0.00285
N4 -0.00013 0.00008 0.00253
N5 0.00057 -0.00004 0.00119
N6 0.01376 0.00018 0.00100
N7 -0.27201 -0.00694 -0.00276
N8 0.00013 -0.00239 -0.00088
N9 0.00116 0.00104 -0.00141
N10 0.00035 -0.00026 0.00370
N11 -0.00527 0.00399 -0.00064
N12 0.00013 0.00006 0.00233
N13 -0.00022 -0.00015 0.00122
N14 -0.00154 -0.00008 0.00100
N15 -0.00358 0.00120 0.00230
N16 -0.00028 0.00142 -0.00496
Al1 0.00015 -0.00022 -0.00329
Al2 -0.00017 0.00001 -0.00149
Al3 0.00122 -0.00019 -0.00105
Al4 0.22007 0.00531 0.00447
Al5 -0.00006 0.00050 0.00178
Al6 -0.00073 0.00028 -0.00348
Al7 0.00012 0.00017 -0.00147
Al8 0.00121 0.00019 -0.00113
S1 0.00021 0.00021 -0.00530
S2 0.00004 0.00035 0.00391
K1 -0.00004 0.00019 -0.00012
K2 -0.00020 0.00001 0.00007
K3 0.00012 -0.00013 -0.00293
K4 0.00003 0.00032 0.00226
Ti1 -0.00156 0.00052 -0.00103
Ti2 0.00323 -0.00347 -0.00012
Ti3 -0.00201 -0.00049 -0.00254
Ti4 0.00314 -0.00229 -0.00419
Ti5 0.04111 0.00046 0.00033
Ti6 -0.00016 -0.00058 0.00517

N7 moved by -0.01500 0.00001 0.00000
N1 0.00097 -0.00122 0.00023
N2 0.00245 0.00040 0.00246
N3 -0.00218 0.00155 0.00285
N4 -0.00017 0.00008 0.00254
N5 -0.00039 -0.00007 0.00121
N6 -0.01391 0.00025 0.00115
N7 0.27208 -0.00818 -0.00190
N8 0.00012 -0.00239 -0.00088
N9 0.00116 0.00104 -0.00141
N10 0.00035 -0.00026 0.00370
N11 -0.00527 0.00399 -0.00063
N12 0.00020 0.00006 0.00234
N13 0.00045 -0.00013 0.00123
N14 0.00137 -0.00019 0.00079
N15 0.00378 0.00055 0.00249
N16 -0.00026 0.00142 -0.00496
Al1 0.00015 -0.00022 -0.00330
Al2 -0.00026 0.00000 -0.00151
Al3 -0.00101 -0.00007 -0.00115
Al4 -0.22006 0.00522 0.00414
Al5 -0.00001 0.00050 0.00178
Al6 -0.00073 0.00028 -0.00349
Al7 -0.00003 0.00018 -0.00146
Al8 -0.00101 0.00010 -0.00112
S1 0.00035 0.00021 -0.00532
S2 0.00004 0.00035 0.00391
K1 -0.00004 0.00019 -0.00012
K2 0.00044 0.00003 0.00006
K3 0.00012 -0.00012 -0.00293
K4 0.00001 0.00032 0.00227
Ti1 -0.00156 0.00052 -0.00103
Ti2 0.00323 -0.00347 -0.00013
Ti3 -0.00201 -0.00049 -0.00254
Ti4 0.00314 -0.00229 -0.00420
Ti5 -0.04133 0.00242 -0.00024
Ti6 -0.00016 -0.00058 0.00517

N7 moved by -0.00003 0.01500 0.00000
N1 0.00104 -0.00126 0.00015
N2 0.00249 0.00037 0.00253
N3 -0.00219 0.00157 0.00381
N4 -0.00015 0.00048 0.00372
N5 0.00009 -0.00405 0.00453
N6 -0.00014 0.00294 0.02634
N7 0.00090 -0.37972 0.02452
N8 0.00012 -0.00278 -0.00145
N9 0.00121 0.00100 -0.00152
N10 0.00039 -0.00032 0.00377
N11 -0.00528 0.00399 0.00039
N12 0.00016 -0.00036 0.00369
N13 0.00011 0.00283 0.00119
N14 -0.00006 -0.00420 -0.02692
N15 0.00033 0.09322 0.01915
N16 -0.00027 0.00192 -0.00577
Al1 0.00014 -0.00030 -0.00488
Al2 -0.00021 -0.00170 -0.00538
Al3 0.00010 0.02094 -0.00970
Al4 -0.00026 0.06107 0.02940
Al5 -0.00003 0.00061 0.00268
Al6 -0.00073 0.00035 -0.00472
Al7 0.00004 0.00190 -0.00061
Al8 0.00009 -0.01677 0.00027
S1 0.00028 0.00021 -0.00906
S2 0.00004 0.00033 0.00315
K1 -0.00004 0.00021 0.00001
K2 0.00011 0.00149 0.00141
K3 0.00011 -0.00013 -0.00282
K4 0.00002 0.00034 0.00288
Ti1 -0.00163 0.00056 -0.00095
Ti2 0.00323 -0.00341 -0.00064
Ti3 -0.00210 -0.00043 -0.00241
Ti4 0.00313 -0.00228 -0.00470
Ti5 -0.00086 0.22218 -0.05823
Ti6 -0.00016 -0.00081 0.00619

N7 moved by 0.00003 -0.01500 0.00000
N1 0.00098 -0.00122 0.00027
N2 0.00246 0.00040 0.00252
N3 -0.00217 0.00155 0.00325
N4 -0.00015 -0.00034 0.00304
N5 0.00009 0.00410 -0.00045
N6 -0.00001 -0.00313 -0.02363
N7 -0.00083 0.39771 -0.02954
N8 0.00012 -0.00212 -0.00049
N9 0.00116 0.00103 -0.00137
N10 0.00036 -0.00028 0.00378
N11 -0.00526 0.00400 -0.00033
N12 0.00017 0.00050 0.00266
N13 0.00012 -0.00329 0.00309
N14 -0.00011 0.00416 0.03181
N15 -0.00013 -0.09179 -0.01629
N16 -0.00027 0.00107 -0.00439
Al1 0.00015 -0.00014 -0.00361
Al2 -0.00022 0.00180 0.00072
Al3 0.00012 -0.02205 0.00626
Al4 0.00021 -0.06040 -0.02759
Al5 -0.00003 0.00042 0.00115
Al6 -0.00073 0.00021 -0.00415
Al7 0.00005 -0.00164 -0.00419
Al8 0.00011 0.01790 -0.00431
S1 0.00028 0.00020 -0.00260
S2 0.00004 0.00036 0.00443
K1 -0.00004 0.00017 -0.00021
K2 0.00013 -0.00110 0.00011
K3 0.00012 -0.00013 -0.00299
K4 0.00002 0.00028 0.00191
Ti1 -0.00157 0.00053 -0.00107
Ti2 0.00322 -0.00348 -0.00032
Ti3 -0.00202 -0.00048 -0.00257
Ti4 0.00312 -0.00225 -0.00439
Ti5 0.00070 -0.24214 0.06499
Ti6 -0.00017 -0.00042 0.00447

N7 moved by -0.00077 -0.00032 0.01498
N1 0.00129 -0.00141 0.00027
N2 0.00266 0.00029 0.00323
N3 -0.00218 0.00159 0.00924
N4 -0.00016 0.00029 0.01044
N5 0.00007 -0.00209 0.01033
N6 -0.00082 0.01284 0.02191
N7 0.01400 0.03425 -0.14381
N8 0.00012 -0.00172 0.00013
N9 0.00143 0.00077 -0.00145
N10 0.00058 -0.00063 0.00458
N11 -0.00527 0.00404 0.00574
N12 0.00016 -0.00013 0.01037
N13 0.00013 0.00220 0.00897
N14 0.00005 -0.01286 0.00032
N15 0.00038 -0.00783 -0.02508
N16 -0.00027 0.00061 -0.00359
Al1 0.00012 -0.00028 -0.01237
Al2 -0.00022 -0.00063 -0.01130
Al3 0.00005 0.00945 -0.01752
Al4 -0.01160 0.04275 0.09359
Al5 -0.00003 0.00027 0.00025
Al6 -0.00076 0.00036 -0.01236
Al7 0.00004 0.00090 -0.00856
Al8 0.00004 -0.01132 -0.00256
S1 0.00028 0.00008 0.00061
S2 0.00004 0.00038 0.00524
K1 -0.00004 0.00015 -0.00034
K2 0.00015 -0.00347 0.00318
K3 0.00012 -0.00013 -0.00310
K4 0.00002 0.00023 0.00068
Ti1 -0.00187 0.00072 -0.00104
Ti2 0.00316 -0.00325 -0.00353
Ti3 -0.00243 -0.00022 -0.00233
Ti4 0.00298 -0.00215 -0.00752
Ti5 -0.00205 -0.06386 0.06407
Ti6 -0.00017 -0.00021 0.00335

N7 moved by 0.00077 0.00032 -0.01498
N1 0.00068 -0.00104 0.00017
N2 0.00225 0.00050 0.00173
N3 -0.00218 0.00152 -0.00299
N4 -0.00015 -0.00014 -0.00468
N5 0.00011 0.00201 -0.00722
N6 0.00063 -0.01234 -0.01901
N7 -0.01322 -0.03630 0.14833
N8 0.00012 -0.00314 -0.00202
N9 0.00091 0.00129 -0.00140
N10 0.00013 0.00008 0.00287
N11 -0.00528 0.00395 -0.00647
N12 0.00017 0.00025 -0.00502
N13 0.00010 -0.00250 -0.00579
N14 -0.00021 0.01228 0.00269
N15 -0.00014 0.00943 0.02947
N16 -0.00027 0.00232 -0.00650
Al1 0.00018 -0.00016 0.00501
Al2 -0.00021 0.00065 0.00760
Al3 0.00016 -0.00988 0.01454
Al4 0.01086 -0.04276 -0.09378
Al5 -0.00004 0.00075 0.00350
Al6 -0.00069 0.00020 0.00463
Al7 0.00005 -0.00056 0.00490
Al8 0.00016 0.01171 -0.00031
S1 0.00028 0.00034 -0.01181
S2 0.00004 0.00032 0.00240
K1 -0.00004 0.00023 0.00013
K2 0.00008 0.00411 -0.00325
K3 0.00011 -0.00012 -0.00274
K4 0.00002 0.00040 0.00406
Ti1 -0.00128 0.00034 -0.00100
Ti2 0.00330 -0.00367 0.00300
Ti3 -0.00164 -0.00073 -0.00270
Ti4 0.00330 -0.00241 -0.00115
Ti5 0.00185 0.06406 -0.06441
Ti6 -0.00016 -0.00100 0.00724

N8 moved by 0.01500 -0.00001 0.00000
N1 0.00098 -0.00122 0.00022
N2 0.00245 0.00040 0.00246
N3 -0.00218 0.00155 0.00285
N4 -0.00015 0.00008 0.00253
N5 0.00009 -0.00004 0.00120
N6 -0.00008 0.00012 0.00092
N7 0.00004 -0.00085 0.00138
N8 -0.20377 0.00212 0.00232
N9 0.00114 0.00104 -0.00142
N10 0.00035 -0.00026 0.00369
N11 -0.00527 0.00399 -0.00064
N12 0.00017 0.00006 0.00233
N13 0.00011 -0.00015 0.00122
N14 -0.00009 -0.00011 0.00103
N15 0.00010 0.00101 0.00225
N16 0.00462 0.00066 -0.00441
Al1 0.00015 -0.00022 -0.00329
Al2 -0.00022 0.00000 -0.00149
Al3 0.00011 -0.00019 -0.00109
Al4 0.00000 -0.00024 0.00050
Al5 0.01729 0.00041 0.00178
Al6 -0.00073 0.00028 -0.00348
Al7 0.00005 0.00017 -0.00147
Al8 0.00010 0.00018 -0.00112
S1 -0.00247 0.00008 -0.00541
S2 -0.00396 0.00045 0.00366
K1 0.00125 0.00024 -0.00017
K2 -0.00008 0.00008 -0.00002
K3 -0.00032 -0.00012 -0.00293
K4 0.00108 0.00023 0.00238
Ti1 -0.00156 0.00052 -0.00102
Ti2 0.00323 -0.00347 -0.00012
Ti3 -0.00203 -0.00049 -0.00253
Ti4 0.00315 -0.00229 -0.00419
Ti5 -0.00011 0.00012 0.00037
Ti6 0.18659 -0.00418 0.00174

N8 moved by -0.01500 0.00001 0.00000
N1 0.00096 -0.00122 0.00022
N2 0.00245 0.00040 0.00245
N3 -0.00218 0.00155 0.00284
N4 -0.00015 0.00008 0.00253
N5 0.00009 -0.00004 0.00119
N6 -0.00008 0.00012 0.00092
N7 0.00003 -0.00085 0.00138
N8 0.20408 0.00267 0.00276
N9 0.00118 0.00104 -0.00142
N10 0.00035 -0.00026 0.00369
N11 -0.00527 0.00399 -0.00064
N12 0.00017 0.00006 0.00233
N13 0.00011 -0.00015 0.00122
N14 -0.00009 -0.00011 0.00102
N15 0.00011 0.00101 0.00225
N16 -0.00516 0.00027 -0.00441
Al1 0.00015 -0.00022 -0.00329
Al2 -0.00022 0.00000 -0.00149
Al3 0.00011 -0.00019 -0.00109
Al4 0.00000 -0.00024 0.00050
Al5 -0.01735 0.00105 0.00186
Al6 -0.00073 0.00028 -0.00348
Al7 0.00005 0.00017 -0.00146
Al8 0.00010 0.00018 -0.00112
S1 0.00304 0.00009 -0.00538
S2 0.00404 0.00051 0.00354
K1 -0.00133 0.00024 -0.00016
K2 0.00033 0.00008 -0.00002
K3 0.00055 -0.00012 -0.00292
K4 -0.00104 0.00025 0.00238
Ti1 -0.00156 0.00052 -0.00102
Ti2 0.00323 -0.00347 -0.00012
Ti3 -0.00200 -0.00049 -0.00252
Ti4 0.00314 -0.00228 -0.00419
Ti5 -0.00011 0.00012 0.00037
Ti6 -0.18697 -0.00508 0.00126

N8 moved by -0.00003 0.01500 0.00000
N1 0.00099 -0.00119 0.00027
N2 0.00246 0.00039 0.00260
N3 -0.00217 0.00155 0.00344
N4 -0.00015 0.00008 0.00326
N5 0.00009 -0.00004 0.00195
N6 -0.00008 0.00012 0.00159
N7 0.00003 -0.00118 0.00210
N8 0.00005 -0.31968 -0.11821
N9 0.00117 0.00098 -0.00125
N10 0.00036 -0.00027 0.00383
N11 -0.00526 0.00399 -0.00006
N12 0.00017 0.00006 0.00306
N13 0.00011 -0.00016 0.00198
N14 -0.00009 -0.00011 0.00184
N15 0.00011 0.00123 0.00304
N16 0.00008 0.09052 -0.00658
Al1 0.00015 -0.00022 -0.00411
Al2 -0.00022 0.00001 -0.00225
Al3 0.00011 -0.00026 -0.00183
Al4 0.00000 -0.00020 -0.00008
Al5 -0.00037 0.10301 0.03091
Al6 -0.00073 0.00028 -0.00430
Al7 0.00005 0.00017 -0.00224
Al8 0.00010 0.00024 -0.00187
S1 0.00027 0.00683 0.00782
S2 0.00006 -0.00411 0.02074
K1 -0.00005 -0.00138 0.00445
K2 0.00012 0.00013 -0.00002
K3 0.00012 -0.00023 -0.00307
K4 0.00002 0.00412 0.00106
Ti1 -0.00158 0.00058 -0.00110
Ti2 0.00322 -0.00345 -0.00046
Ti3 -0.00204 -0.00052 -0.00259
Ti4 0.00312 -0.00228 -0.00452
Ti5 -0.00011 0.00018 -0.00043
Ti6 -0.00010 0.12077 0.06105

N8 moved by 0.00003 -0.01500 0.00000
N1 0.00095 -0.00124 0.00023
N2 0.00243 0.00041 0.00236
N3 -0.00218 0.00155 0.00230
N4 -0.00015 0.00008 0.00185
N5 0.00009 -0.00005 0.00049
N6 -0.00008 0.00012 0.00029
N7 0.00003 -0.00052 0.00069
N8 0.00021 0.30373 0.11418
N9 0.00114 0.00110 -0.00152
N10 0.00033 -0.00024 0.00360
N11 -0.00527 0.00399 -0.00119
N12 0.00017 0.00005 0.00165
N13 0.00011 -0.00014 0.00050
N14 -0.00009 -0.00011 0.00027
N15 0.00010 0.00080 0.00150
N16 -0.00062 -0.08702 -0.00363
Al1 0.00015 -0.00022 -0.00252
Al2 -0.00022 -0.00001 -0.00077
Al3 0.00011 -0.00013 -0.00040
Al4 0.00000 -0.00028 0.00104
Al5 0.00028 -0.09064 -0.02240
Al6 -0.00072 0.00028 -0.00271
Al7 0.00005 0.00018 -0.00074
Al8 0.00010 0.00012 -0.00043
S1 0.00029 -0.00640 -0.01841
S2 0.00003 0.00482 -0.01300
K1 -0.00004 0.00188 -0.00472
K2 0.00012 0.00003 -0.00003
K3 0.00011 -0.00002 -0.00288
K4 0.00002 -0.00347 0.00355
Ti1 -0.00154 0.00046 -0.00100
Ti2 0.00324 -0.00349 0.00018
Ti3 -0.00198 -0.00047 -0.00252
Ti4 0.00316 -0.00229 -0.00389
Ti5 -0.00011 0.00006 0.00114
Ti6 -0.00021 -0.12297 -0.05303

N8 moved by -0.00077 -0.00032 0.01498
N1 0.00081 -0.00094 0.00191
N2 0.00238 0.00054 0.00374
N3 -0.00211 0.00151 0.00377
N4 -0.00015 0.00008 0.00365
N5 0.00009 -0.00003 0.00234
N6 -0.00008 0.00013 0.00195
N7 0.00003 -0.00131 0.00246
N8 0.01004 -0.11142 -0.14466
N9 0.00102 0.00105 0.00059
N10 0.00027 -0.00004 0.00493
N11 -0.00517 0.00395 0.00025
N12 0.00017 0.00006 0.00345
N13 0.00011 -0.00017 0.00238
N14 -0.00009 -0.00011 0.00225
N15 0.00011 0.00129 0.00339
N16 -0.00059 0.01876 -0.03598
Al1 0.00016 -0.00023 -0.00453
Al2 -0.00022 0.00002 -0.00265
Al3 0.00011 -0.00028 -0.00222
Al4 0.00000 -0.00019 -0.00034
Al5 -0.00100 0.01926 0.04219
Al6 -0.00072 0.00027 -0.00473
Al7 0.00005 0.00016 -0.00264
Al8 0.00010 0.00026 -0.00225
S1 0.00039 0.01212 0.00706
S2 0.00029 0.00814 0.01927
K1 -0.00010 0.00243 -0.00099
K2 0.00013 0.00028 -0.00091
K3 0.00014 0.00009 -0.00551
K4 -0.00002 0.00376 0.00342
Ti1 -0.00143 0.00044 -0.00252
Ti2 0.00317 -0.00354 -0.00107
Ti3 -0.00181 -0.00081 -0.00422
Ti4 0.00310 -0.00235 -0.00518
Ti5 -0.00012 0.00025 -0.00085
Ti6 -0.00908 0.04657 0.11223

N8 moved by 0.00077 0.00032 -0.01498
N1 0.00112 -0.00148 -0.00138
N2 0.00251 0.00027 0.00123
N3 -0.00225 0.00159 0.00201
N4 -0.00015 0.00008 0.00152
N5 0.00009 -0.00005 0.00016
N6 -0.00008 0.00012 -0.00001
N7 0.00003 -0.00038 0.00036
N8 -0.01046 0.10693 0.14172
N9 0.00129 0.00103 -0.00333
N10 0.00042 -0.00047 0.00251
N11 -0.00536 0.00403 -0.00145
N12 0.00017 0.00005 0.00131
N13 0.00011 -0.00014 0.00017
N14 -0.00009 -0.00012 -0.00008
N15 0.00010 0.00074 0.00117
N16 0.00002 -0.01584 0.02578
Al1 0.00015 -0.00021 -0.00216
Al2 -0.00022 -0.00001 -0.00043
Al3 0.00011 -0.00010 -0.00007
Al4 0.00000 -0.00029 0.00126
Al5 0.00096 -0.01751 -0.03843
Al6 -0.00073 0.00028 -0.00235
Al7 0.00005 0.00018 -0.00040
Al8 0.00010 0.00010 -0.00011
S1 0.00017 -0.01157 -0.01773
S2 -0.00020 -0.00760 -0.01162
K1 0.00002 -0.00193 0.00058
K2 0.00011 -0.00012 0.00084
K3 0.00009 -0.00034 -0.00048
K4 0.00005 -0.00322 0.00166
Ti1 -0.00170 0.00060 0.00040
Ti2 0.00329 -0.00340 0.00077
Ti3 -0.00221 -0.00018 -0.00092
Ti4 0.00317 -0.00222 -0.00327
Ti5 -0.00011 -0.00001 0.00151
Ti6 0.00943 -0.04883 -0.10073

N9 moved by 0.01500 -0.00001 0.00000
N1 0.01544 -0.00094 -0.00052
N2 0.02813 0.00010 0.00450
N3 -0.00128 0.00207 0.00378
N4 -0.00014 0.00008 0.00304
N5 0.00010 -0.00004 0.00174
N6 -0.00007 0.00013 0.00138
N7 0.00003 -0.00083 0.00163
N8 0.00011 -0.00237 -0.00101
N9 -0.14205 -0.00315 0.00378
N10 0.02060 0.00040 0.00451
N11 -0.00236 0.00361 -0.00013
N12 0.00019 0.00006 0.00296
N13 0.00012 -0.00016 0.00179
N14 -0.00008 -0.00013 0.00164
N15 0.00011 0.00105 0.00251
N16 -0.00026 0.00146 -0.00510
Al1 0.00015 -0.00023 -0.00387
Al2 -0.00022 0.00001 -0.00204
Al3 0.00011 -0.00026 -0.00162
Al4 0.00000 -0.00026 0.00014
Al5 -0.00003 0.00050 0.00201
Al6 -0.00059 0.00028 -0.00415
Al7 0.00005 0.00017 -0.00205
Al8 0.00010 0.00025 -0.00166
S1 0.00028 0.00021 -0.00524
S2 0.00024 0.00037 0.00326
K1 -0.00004 0.00019 0.00015
K2 0.00012 0.00008 -0.00034
K3 0.00851 -0.00018 -0.00166
K4 0.00002 0.00032 0.00227
Ti1 0.04242 0.00558 -0.00679
Ti2 0.00042 -0.00352 -0.00132
Ti3 0.02760 -0.00147 -0.00348
Ti4 0.00253 -0.00283 -0.00528
Ti5 -0.00011 0.00010 0.00001
Ti6 -0.00012 -0.00065 0.00516

N9 moved by -0.01500 0.00001 0.00000
N1 -0.01329 -0.00010 0.00138
N2 -0.02314 0.00126 0.00015
N3 -0.00351 0.00110 0.00183
N4 -0.00017 0.00007 0.00195
N5 0.00008 -0.00004 0.00059
N6 -0.00008 0.00011 0.00041
N7 0.00003 -0.00088 0.00111
N8 0.00014 -0.00241 -0.00074
N9 0.14438 0.00038 -0.00111
N10 -0.01985 -0.00102 0.00228
N11 -0.00854 0.00442 -0.00132
N12 0.00015 0.00006 0.00165
N13 0.00011 -0.00014 0.00059
N14 -0.00009 -0.00009 0.00035
N15 0.00011 0.00098 0.00198
N16 -0.00027 0.00138 -0.00481
Al1 0.00011 -0.00022 -0.00265
Al2 -0.00022 -0.00001 -0.00088
Al3 0.00011 -0.00011 -0.00051
Al4 0.00000 -0.00021 0.00089
Al5 -0.00003 0.00051 0.00154
Al6 -0.00090 0.00028 -0.00275
Al7 0.00004 0.00018 -0.00082
Al8 0.00010 0.00010 -0.00054
S1 0.00028 0.00021 -0.00538
S2 -0.00015 0.00033 0.00458
K1 -0.00005 0.00019 -0.00040
K2 0.00012 0.00009 0.00034
K3 -0.00828 -0.00030 -0.00380
K4 0.00002 0.00031 0.00226
Ti1 -0.04555 0.00011 -0.00090
Ti2 0.00640 -0.00351 0.00144
Ti3 -0.03189 -0.00102 -0.00190
Ti4 0.00417 -0.00164 -0.00277
Ti5 -0.00011 0.00014 0.00078
Ti6 -0.00021 -0.00051 0.00518

N9 moved by -0.00003 0.01500 0.00000
N1 -0.00041 0.08473 0.00079
N2 0.00196 0.04424 -0.01363
N3 -0.00277 0.00208 0.00301
N4 -0.00015 0.00008 0.00219
N5 0.00009 -0.00002 0.00066
N6 -0.00007 0.00011 0.00044
N7 0.00003 -0.00087 0.00112
N8 0.00012 -0.00245 -0.00086
N9 -0.00050 -0.20651 0.01268
N10 -0.00014 -0.00161 0.02016
N11 -0.00583 0.00933 -0.00257
N12 0.00019 0.00010 0.00151
N13 0.00012 -0.00016 0.00062
N14 -0.00009 -0.00009 0.00039
N15 0.00011 0.00098 0.00199
N16 -0.00027 0.00147 -0.00489
Al1 0.00010 -0.00039 -0.00300
Al2 -0.00022 0.00000 -0.00099
Al3 0.00011 -0.00011 -0.00055
Al4 0.00000 -0.00022 0.00087
Al5 -0.00003 0.00053 0.00172
Al6 -0.00071 0.00094 -0.00254
Al7 0.00005 0.00018 -0.00080
Al8 0.00010 0.00010 -0.00057
S1 0.00028 0.00020 -0.00546
S2 0.00005 0.00023 0.00370
K1 -0.00004 0.00011 -0.00055
K2 0.00012 0.00009 0.00032
K3 0.00022 0.00682 -0.00511
K4 0.00002 0.00031 0.00230
Ti1 -0.00010 0.04241 -0.02258
Ti2 0.00307 -0.01068 0.00290
Ti3 0.00015 0.02626 0.00464
Ti4 0.00473 0.00226 -0.00380
Ti5 -0.00011 0.00013 0.00076
Ti6 -0.00016 -0.00064 0.00516

N9 moved by 0.00003 -0.01500 0.00000
N1 0.00240 -0.08803 -0.00022
N2 0.00293 -0.04431 0.01807
N3 -0.00167 0.00114 0.00264
N4 -0.00015 0.00008 0.00286
N5 0.00009 -0.00006 0.00172
N6 -0.00008 0.00013 0.00139
N7 0.00003 -0.00084 0.00164
N8 0.00012 -0.00233 -0.00089
N9 0.00278 0.21458 -0.00930
N10 0.00085 0.00130 -0.01280
N11 -0.00479 -0.00130 0.00128
N12 0.00014 0.00001 0.00314
N13 0.00011 -0.00014 0.00181
N14 -0.00009 -0.00013 0.00164
N15 0.00011 0.00105 0.00252
N16 -0.00027 0.00137 -0.00502
Al1 0.00020 -0.00004 -0.00356
Al2 -0.00022 0.00000 -0.00198
Al3 0.00011 -0.00026 -0.00162
Al4 0.00000 -0.00026 0.00013
Al5 -0.00003 0.00047 0.00183
Al6 -0.00075 -0.00038 -0.00442
Al7 0.00004 0.00016 -0.00212
Al8 0.00010 0.00025 -0.00166
S1 0.00028 0.00021 -0.00514
S2 0.00004 0.00047 0.00412
K1 -0.00004 0.00027 0.00030
K2 0.00012 0.00008 -0.00035
K3 0.00001 -0.00711 -0.00068
K4 0.00002 0.00032 0.00222
Ti1 -0.00300 -0.03924 0.01815
Ti2 0.00348 0.00363 -0.00303
Ti3 -0.00420 -0.03383 -0.01342
Ti4 0.00161 -0.00687 -0.00445
Ti5 -0.00011 0.00011 0.00000
Ti6 -0.00017 -0.00052 0.00517

N9 moved by -0.00077 -0.00032 0.01498
N1 -0.00099 -0.00442 -0.02645
N2 0.00093 -0.01312 0.01870
N3 -0.00330 0.00256 0.00270
N4 -0.00017 0.00016 0.00204
N5 0.00009 -0.00008 0.00094
N6 -0.00008 0.00012 0.00072
N7 0.00003 -0.00093 0.00135
N8 0.00012 -0.00228 0.00107
N9 0.01078 0.01672 -0.20297
N10 -0.00207 0.01474 0.02916
N11 -0.00482 0.00277 -0.00102
N12 0.00018 -0.00003 0.00242
N13 0.00011 -0.00010 0.00097
N14 -0.00009 -0.00010 0.00074
N15 0.00011 0.00103 0.00221
N16 -0.00027 0.00057 -0.00274
Al1 0.00013 -0.00020 -0.00262
Al2 -0.00022 0.00000 -0.00118
Al3 0.00011 -0.00016 -0.00085
Al4 0.00000 -0.00022 0.00065
Al5 -0.00003 0.00052 -0.00154
Al6 -0.00074 0.00018 -0.00341
Al7 0.00005 0.00018 -0.00129
Al8 0.00010 0.00015 -0.00090
S1 0.00028 0.00019 -0.00374
S2 0.00003 -0.00003 0.01301
K1 -0.00004 0.00010 -0.00316
K2 0.00012 0.00008 0.00015
K3 -0.00052 -0.00472 0.00230
K4 0.00002 0.00030 0.00156
Ti1 -0.00499 -0.04146 0.11426
Ti2 0.00313 -0.00743 -0.00332
Ti3 -0.00218 0.03472 0.05734
Ti4 0.00448 -0.00032 -0.00220
Ti5 -0.00011 0.00015 0.00049
Ti6 -0.00017 0.00034 0.00461

N9 moved by 0.00077 0.00032 -0.01498
N1 0.00292 0.00204 0.02710
N2 0.00400 0.01422 -0.01384
N3 -0.00114 0.00054 0.00296
N4 -0.00014 -0.00001 0.00301
N5 0.00009 0.00000 0.00145
N6 -0.00008 0.00012 0.00112
N7 0.00003 -0.00077 0.00142
N8 0.00012 -0.00255 -0.00287
N9 -0.00903 -0.01463 0.20051
N10 0.00283 -0.01559 -0.02250
N11 -0.00579 0.00523 -0.00035
N12 0.00016 0.00015 0.00224
N13 0.00011 -0.00020 0.00146
N14 -0.00009 -0.00012 0.00131
N15 0.00011 0.00100 0.00229
N16 -0.00027 0.00233 -0.00726
Al1 0.00016 -0.00024 -0.00396
Al2 -0.00021 0.00000 -0.00179
Al3 0.00011 -0.00022 -0.00133
Al4 0.00000 -0.00026 0.00035
Al5 -0.00003 0.00050 0.00524
Al6 -0.00072 0.00037 -0.00355
Al7 0.00005 0.00017 -0.00164
Al8 0.00010 0.00021 -0.00135
S1 0.00028 0.00022 -0.00693
S2 0.00005 0.00072 -0.00518
K1 -0.00004 0.00028 0.00286
K2 0.00012 0.00008 -0.00018
K3 0.00070 0.00404 -0.00741
K4 0.00002 0.00033 0.00300
Ti1 0.00249 0.04475 -0.11687
Ti2 0.00339 0.00069 0.00328
Ti3 -0.00188 -0.03759 -0.06281
Ti4 0.00184 -0.00441 -0.00591
Ti5 -0.00011 0.00009 0.00026
Ti6 -0.00016 -0.00151 0.00590

N10 moved by 0.01500 -0.00001 0.00000
N1 0.02722 -0.00214 -0.00015
N2 0.02445 0.00125 0.00212
N3 0.02947 0.00314 0.00448
N4 -0.00025 0.00012 0.00315
N5 0.00008 -0.00002 0.00170
N6 -0.00008 0.00013 0.00134
N7 0.00003 -0.00084 0.00162
N8 0.00012 -0.00237 -0.00095
N9 0.02137 0.00070 -0.00273
N10 -0.09151 -0.00548 0.01267
N11 0.01511 0.00337 0.00202
N12 0.00046 0.00012 0.00267
N13 0.00012 -0.00017 0.00172
N14 -0.00008 -0.00012 0.00159
N15 0.00011 0.00105 0.00250
N16 -0.00027 0.00144 -0.00503
Al1 0.00080 0.00004 -0.00375
Al2 -0.00023 0.00002 -0.00202
Al3 0.00010 -0.00025 -0.00158
Al4 0.00000 -0.00026 0.00016
Al5 -0.00003 0.00050 0.00191
Al6 0.00060 0.00029 -0.00402
Al7 0.00008 0.00017 -0.00197
Al8 0.00010 0.00024 -0.00161
S1 0.00028 0.00021 -0.00520
S2 0.00005 0.00036 0.00350
K1 -0.00004 0.00019 0.00006
K2 0.00012 0.00008 -0.00032
K3 0.00018 -0.00013 -0.00207
K4 0.00002 0.00032 0.00225
Ti1 0.01604 0.00280 -0.00029
Ti2 0.02829 -0.00868 -0.00589
Ti3 -0.03826 -0.00014 -0.00044
Ti4 -0.03416 0.00460 -0.01260
Ti5 -0.00011 0.00011 0.00003
Ti6 -0.00016 -0.00062 0.00515

N10 moved by -0.01500 0.00001 0.00000
N1 -0.02523 -0.00065 0.00056
N2 -0.01962 -0.00014 0.00277
N3 -0.03413 0.00035 0.00137
N4 -0.00005 0.00004 0.00194
N5 0.00010 -0.00006 0.00071
N6 -0.00007 0.00012 0.00051
N7 0.00003 -0.00087 0.00116
N8 0.00012 -0.00241 -0.00080
N9 -0.01907 0.00161 0.00012
N10 0.09210 0.00436 -0.00469
N11 -0.02575 0.00437 -0.00347
N12 -0.00013 0.00000 0.00199
N13 0.00011 -0.00013 0.00072
N14 -0.00009 -0.00009 0.00048
N15 0.00011 0.00099 0.00202
N16 -0.00027 0.00140 -0.00487
Al1 -0.00050 -0.00047 -0.00283
Al2 -0.00021 -0.00001 -0.00097
Al3 0.00011 -0.00013 -0.00062
Al4 0.00000 -0.00022 0.00082
Al5 -0.00003 0.00051 0.00164
Al6 -0.00206 0.00026 -0.00298
Al7 0.00002 0.00018 -0.00098
Al8 0.00010 0.00012 -0.00066
S1 0.00028 0.00021 -0.00539
S2 0.00004 0.00033 0.00433
K1 -0.00004 0.00019 -0.00030
K2 0.00012 0.00009 0.00027
K3 0.00005 -0.00012 -0.00377
K4 0.00002 0.00031 0.00227
Ti1 -0.01918 -0.00092 -0.00108
Ti2 -0.02194 0.00067 0.00489
Ti3 0.03411 -0.00172 -0.00330
Ti4 0.04125 -0.00777 0.00226
Ti5 -0.00011 0.00013 0.00070
Ti6 -0.00017 -0.00054 0.00519

N10 moved by -0.00003 0.01500 0.00000
N1 0.00164 0.04381 -0.01451
N2 0.00394 0.06976 -0.00343
N3 -0.00514 0.05436 -0.02185
N4 -0.00011 0.00115 0.00018
N5 0.00009 -0.00028 0.00032
N6 -0.00007 0.00013 0.00026
N7 0.00003 -0.00087 0.00102
N8 0.00012 -0.00241 -0.00066
N9 0.00184 -0.00064 0.01371
N10 -0.00448 -0.16682 -0.01649
N11 -0.00381 0.00385 0.01751
N12 0.00024 -0.00073 0.00314
N13 0.00012 0.00008 0.00046
N14 -0.00009 -0.00011 0.00010
N15 0.00011 0.00097 0.00187
N16 -0.00027 0.00134 -0.00471
Al1 0.00024 0.00330 0.00135
Al2 -0.00020 0.00008 -0.00011
Al3 0.00011 -0.00013 -0.00028
Al4 0.00000 -0.00020 0.00103
Al5 -0.00003 0.00051 0.00139
Al6 -0.00073 -0.00091 -0.00671
Al7 0.00005 0.00013 -0.00118
Al8 0.00010 0.00012 -0.00038
S1 0.00028 0.00021 -0.00538
S2 0.00004 0.00031 0.00506
K1 -0.00004 0.00019 -0.00054
K2 0.00012 0.00009 0.00048
K3 0.00014 -0.00008 -0.00548
K4 0.00002 0.00031 0.00225
Ti1 -0.00285 -0.02405 -0.01028
Ti2 0.00360 -0.01699 -0.00021
Ti3 -0.00176 0.01783 0.01436
Ti4 0.00703 0.01601 0.02166
Ti5 -0.00011 0.00013 0.00093
Ti6 -0.00016 -0.00047 0.00517

N10 moved by 0.00003 -0.01500 0.00000
N1 0.00039 -0.04584 0.01517
N2 0.00097 -0.06885 0.00851
N3 0.00073 -0.05137 0.02725
N4 -0.00019 -0.00100 0.00485
N5 0.00009 0.00019 0.00203
N6 -0.00008 0.00011 0.00154
N7 0.00003 -0.00083 0.00173
N8 0.00012 -0.00237 -0.00108
N9 0.00050 0.00227 -0.01669
N10 0.00523 0.16741 0.02541
N11 -0.00703 0.00486 -0.01860
N12 0.00009 0.00085 0.00147
N13 0.00011 -0.00039 0.00192
N14 -0.00009 -0.00011 0.00190
N15 0.00011 0.00106 0.00262
N16 -0.00027 0.00149 -0.00519
Al1 0.00005 -0.00373 -0.00793
Al2 -0.00023 -0.00008 -0.00283
Al3 0.00011 -0.00024 -0.00186
Al4 0.00000 -0.00027 0.00000
Al5 -0.00003 0.00049 0.00215
Al6 -0.00074 0.00149 -0.00016
Al7 0.00004 0.00022 -0.00170
Al8 0.00010 0.00023 -0.00183
S1 0.00028 0.00021 -0.00523
S2 0.00004 0.00038 0.00280
K1 -0.00004 0.00019 0.00028
K2 0.00012 0.00008 -0.00048
K3 0.00009 -0.00016 -0.00046
K4 0.00002 0.00032 0.00228
Ti1 -0.00024 0.02676 0.00939
Ti2 0.00293 0.00656 -0.00259
Ti3 -0.00249 -0.01967 -0.01825
Ti4 -0.00045 -0.01970 -0.03141
Ti5 -0.00011 0.00011 -0.00015
Ti6 -0.00016 -0.00069 0.00517

N10 moved by -0.00077 -0.00032 0.01498
N1 0.00051 -0.01838 0.01708
N2 0.00062 -0.00679 -0.04133
N3 -0.00287 -0.01429 0.02056
N4 -0.00021 0.00054 0.00545
N5 0.00008 0.00012 0.00306
N6 -0.00008 0.00012 0.00236
N7 0.00003 -0.00085 0.00222
N8 0.00012 -0.00229 0.00033
N9 0.00122 0.01769 0.02489
N10 0.01374 -0.01701 -0.23843
N11 -0.00654 0.02095 0.02105
N12 0.00010 -0.00021 0.00298
N13 0.00010 -0.00031 0.00280
N14 -0.00009 -0.00013 0.00293
N15 0.00011 0.00114 0.00312
N16 -0.00027 0.00089 -0.00355
Al1 0.00023 -0.00246 -0.00609
Al2 -0.00022 0.00019 -0.00350
Al3 0.00011 -0.00038 -0.00279
Al4 0.00000 -0.00030 -0.00064
Al5 -0.00003 0.00051 -0.00026
Al6 -0.00061 0.00257 -0.00470
Al7 0.00004 0.00002 -0.00288
Al8 0.00010 0.00037 -0.00271
S1 0.00028 0.00019 -0.00375
S2 0.00004 0.00023 0.00871
K1 -0.00004 0.00020 -0.00213
K2 0.00012 0.00007 -0.00102
K3 0.00012 -0.00012 -0.01146
K4 0.00002 0.00030 0.00169
Ti1 -0.00324 -0.02139 0.04538
Ti2 0.00127 -0.00915 0.06139
Ti3 -0.00226 0.02816 0.04148
Ti4 -0.00220 0.01971 0.05401
Ti5 -0.00012 0.00010 -0.00082
Ti6 -0.00017 -0.00003 0.00461

N10 moved by 0.00077 0.00032 -0.01498
N1 0.00144 0.01566 -0.01619
N2 0.00430 0.00762 0.04612
N3 -0.00160 0.01793 -0.01543
N4 -0.00009 -0.00041 -0.00043
N5 0.00010 -0.00020 -0.00071
N6 -0.00007 0.00013 -0.00055
N7 0.00003 -0.00084 0.00052
N8 0.00012 -0.00251 -0.00209
N9 0.00109 -0.01532 -0.02709
N10 -0.01333 0.01694 0.24556
N11 -0.00409 -0.01325 -0.02278
N12 0.00023 0.00033 0.00164
N13 0.00013 0.00001 -0.00040
N14 -0.00008 -0.00009 -0.00092
N15 0.00010 0.00089 0.00136
N16 -0.00027 0.00196 -0.00638
Al1 0.00006 0.00205 -0.00046
Al2 -0.00021 -0.00019 0.00057
Al3 0.00011 0.00000 0.00064
Al4 0.00000 -0.00017 0.00166
Al5 -0.00003 0.00051 0.00384
Al6 -0.00086 -0.00205 -0.00219
Al7 0.00006 0.00033 -0.00002
Al8 0.00010 -0.00001 0.00050
S1 0.00028 0.00022 -0.00689
S2 0.00004 0.00046 -0.00085
K1 -0.00004 0.00018 0.00185
K2 0.00012 0.00010 0.00104
K3 0.00011 -0.00013 0.00544
K4 0.00002 0.00033 0.00284
Ti1 0.00004 0.02386 -0.04620
Ti2 0.00526 0.00008 -0.06278
Ti3 -0.00200 -0.03024 -0.04489
Ti4 0.00922 -0.02317 -0.06372
Ti5 -0.00011 0.00013 0.00160
Ti6 -0.00016 -0.00114 0.00578

N11 moved by 0.01500 -0.00001 0.00000
N1 0.00270 -0.00117 0.00012
N2 0.03257 -0.00154 0.00151
N3 0.01816 -0.00207 0.00100
N4 -0.00302 0.00088 0.00254
N5 -0.00023 -0.00006 0.00122
N6 -0.00010 0.00012 0.00093
N7 0.00003 -0.00086 0.00139
N8 0.00012 -0.00238 -0.00077
N9 0.00457 0.00047 -0.00074
N10 0.02089 0.00167 0.00382
N11 -0.13822 0.02225 -0.02714
N12 0.00812 -0.00023 0.00229
N13 0.00041 -0.00011 0.00117
N14 -0.00007 -0.00011 0.00100
N15 0.00011 0.00102 0.00226
N16 -0.00027 0.00137 -0.00483
Al1 -0.00054 0.00010 -0.00098
Al2 -0.00057 0.00014 -0.00141
Al3 0.00006 -0.00019 -0.00109
Al4 0.00000 -0.00024 0.00050
Al5 -0.00003 0.00050 0.00160
Al6 0.01333 0.00043 -0.00421
Al7 0.00116 0.00009 -0.00159
Al8 0.00013 0.00018 -0.00110
S1 0.00028 0.00021 -0.00521
S2 0.00004 0.00034 0.00436
K1 -0.00004 0.00019 -0.00030
K2 0.00012 0.00008 -0.00003
K3 0.00016 -0.00012 -0.00377
K4 0.00002 0.00031 0.00222
Ti1 -0.00481 0.00077 -0.00179
Ti2 0.02433 -0.02721 0.02580
Ti3 -0.00224 0.00044 -0.00280
Ti4 0.02313 0.00512 -0.00146
Ti5 -0.00011 0.00013 0.00037
Ti6 -0.00016 -0.00053 0.00513

N11 moved by -0.01500 0.00001 0.00000
N1 0.00009 -0.00129 0.00045
N2 -0.02794 0.00168 0.00331
N3 -0.02389 0.00468 0.00384
N4 0.00274 -0.00056 0.00258
N5 0.00042 -0.00002 0.00117
N6 -0.00005 0.00013 0.00092
N7 0.00004 -0.00084 0.00138
N8 0.00013 -0.00239 -0.00096
N9 -0.00159 0.00151 -0.00200
N10 -0.01997 -0.00161 0.00413
N11 0.12460 -0.01023 0.01800
N12 -0.00780 0.00041 0.00218
N13 -0.00018 -0.00018 0.00127
N14 -0.00010 -0.00011 0.00105
N15 0.00010 0.00102 0.00225
N16 -0.00027 0.00145 -0.00505
Al1 0.00072 -0.00045 -0.00509
Al2 0.00014 -0.00011 -0.00156
Al3 0.00016 -0.00018 -0.00109
Al4 0.00000 -0.00024 0.00050
Al5 -0.00003 0.00050 0.00192
Al6 -0.01497 0.00005 -0.00189
Al7 -0.00107 0.00026 -0.00139
Al8 0.00007 0.00017 -0.00115
S1 0.00028 0.00021 -0.00537
S2 0.00004 0.00036 0.00354
K1 -0.00004 0.00019 0.00002
K2 0.00012 0.00008 -0.00001
K3 0.00007 -0.00014 -0.00223
K4 0.00002 0.00032 0.00230
Ti1 0.00087 0.00028 -0.00045
Ti2 -0.01370 0.01560 -0.02015
Ti3 -0.00295 -0.00130 -0.00232
Ti4 -0.01576 -0.00872 -0.00562
Ti5 -0.00011 0.00011 0.00037
Ti6 -0.00017 -0.00062 0.00520

N11 moved by -0.00003 0.01500 0.00000
N1 0.00127 -0.00088 0.00108
N2 0.00361 0.05101 -0.01012
N3 -0.00460 0.06918 0.00347
N4 -0.00007 0.00585 0.01493
N5 0.00007 0.00089 0.00275
N6 -0.00008 -0.00009 0.00106
N7 0.00003 -0.00086 0.00144
N8 0.00012 -0.00239 -0.00092
N9 0.00080 0.00628 -0.00257
N10 -0.00021 -0.00092 0.02088
N11 0.01077 -0.16050 0.00750
N12 0.00036 -0.00174 -0.00969
N13 0.00014 -0.00114 -0.00017
N14 -0.00008 0.00009 0.00109
N15 0.00011 0.00100 0.00233
N16 -0.00027 0.00143 -0.00500
Al1 0.00030 -0.01167 -0.00071
Al2 -0.00022 0.00175 -0.00453
Al3 0.00011 -0.00010 -0.00164
Al4 0.00000 -0.00027 0.00040
Al5 -0.00003 0.00050 0.00185
Al6 -0.00055 0.02400 -0.00391
Al7 0.00008 -0.00099 0.00138
Al8 0.00010 0.00007 -0.00078
S1 0.00028 0.00021 -0.00529
S2 0.00004 0.00035 0.00369
K1 -0.00004 0.00019 -0.00005
K2 0.00012 0.00008 -0.00010
K3 0.00011 -0.00010 -0.00240
K4 0.00002 0.00032 0.00227
Ti1 -0.00066 -0.00296 0.00058
Ti2 -0.01073 0.03628 -0.00360
Ti3 -0.00244 -0.00046 -0.00418
Ti4 0.00181 -0.01400 -0.01654
Ti5 -0.00011 0.00016 0.00031
Ti6 -0.00016 -0.00060 0.00517

N11 moved by 0.00003 -0.01500 0.00000
N1 0.00078 -0.00170 -0.00057
N2 0.00128 -0.04931 0.01533
N3 0.00002 -0.06542 0.00179
N4 -0.00022 -0.00565 -0.01007
N5 0.00011 -0.00100 -0.00031
N6 -0.00007 0.00033 0.00083
N7 0.00003 -0.00085 0.00136
N8 0.00012 -0.00239 -0.00083
N9 0.00160 -0.00433 -0.00030
N10 0.00087 0.00011 -0.01331
N11 -0.02192 0.16576 -0.01454
N12 -0.00001 0.00164 0.01453
N13 0.00009 0.00086 0.00265
N14 -0.00009 -0.00031 0.00102
N15 0.00011 0.00103 0.00220
N16 -0.00027 0.00140 -0.00490
Al1 -0.00002 0.01132 -0.00531
Al2 -0.00021 -0.00173 0.00153
Al3 0.00011 -0.00029 -0.00059
Al4 0.00000 -0.00020 0.00056
Al5 -0.00003 0.00050 0.00169
Al6 -0.00093 -0.02345 -0.00219
Al7 0.00001 0.00131 -0.00444
Al8 0.00010 0.00030 -0.00153
S1 0.00028 0.00021 -0.00528
S2 0.00004 0.00034 0.00415
K1 -0.00004 0.00019 -0.00020
K2 0.00012 0.00008 0.00003
K3 0.00012 -0.00015 -0.00348
K4 0.00002 0.00031 0.00225
Ti1 -0.00255 0.00418 -0.00272
Ti2 0.01801 -0.04463 0.00573
Ti3 -0.00176 -0.00031 -0.00088
Ti4 0.00459 0.01229 0.01027
Ti5 -0.00011 0.00008 0.00040
Ti6 -0.00016 -0.00056 0.00516

N11 moved by -0.00077 -0.00032 0.01498
N1 0.00144 -0.00084 0.00012
N2 0.00231 -0.02179 0.01920
N3 -0.00314 0.00038 -0.04703
N4 -0.00009 0.01186 0.00781
N5 0.00008 -0.00153 0.01492
N6 -0.00009 0.00041 0.01267
N7 0.00003 0.00014 0.00714
N8 0.00012 -0.00190 -0.00013
N9 0.00174 -0.00107 -0.00180
N10 0.00209 0.01792 0.02620
N11 -0.02158 0.01845 -0.37485
N12 0.00006 -0.01180 0.02919
N13 0.00011 0.00121 0.01537
N14 -0.00009 -0.00069 0.01636
N15 0.00012 0.00159 0.00818
N16 -0.00027 0.00084 -0.00398
Al1 0.00030 0.00836 0.03054
Al2 -0.00020 0.00216 -0.01203
Al3 0.00011 -0.00233 -0.01436
Al4 0.00000 -0.00082 -0.00858
Al5 -0.00003 0.00038 0.00067
Al6 -0.00047 -0.00712 0.15189
Al7 0.00007 -0.00199 -0.02019
Al8 0.00011 0.00232 -0.01446
S1 0.00028 0.00019 -0.00105
S2 0.00004 0.00037 0.00490
K1 -0.00004 0.00017 -0.00027
K2 0.00012 0.00000 -0.00689
K3 0.00013 -0.00016 -0.00301
K4 0.00002 0.00032 0.00112
Ti1 -0.00268 -0.00010 -0.00148
Ti2 0.02222 -0.02403 0.10251
Ti3 -0.00279 0.00185 0.00272
Ti4 0.00029 0.00800 0.06324
Ti5 -0.00013 -0.00044 -0.00846
Ti6 -0.00017 -0.00032 0.00385

N11 moved by 0.00077 0.00032 -0.01498
N1 0.00083 -0.00165 0.00034
N2 0.00255 0.02214 -0.01411
N3 -0.00162 0.00246 0.05373
N4 -0.00023 -0.01193 -0.00131
N5 0.00010 0.00151 -0.01102
N6 -0.00006 -0.00013 -0.00967
N7 0.00004 -0.00057 -0.00506
N8 0.00012 -0.00303 -0.00184
N9 0.00083 0.00296 -0.00110
N10 -0.00132 -0.01799 -0.01798
N11 0.01049 -0.00906 0.39013
N12 0.00031 0.01213 -0.02338
N13 0.00012 -0.00159 -0.01131
N14 -0.00008 0.00032 -0.01240
N15 0.00009 0.00000 -0.00432
N16 -0.00027 0.00217 -0.00621
Al1 -0.00006 -0.00871 -0.03919
Al2 -0.00024 -0.00211 0.00751
Al3 0.00010 0.00164 0.01071
Al4 -0.00001 0.00011 0.00876
Al5 -0.00003 0.00067 0.00319
Al6 -0.00114 0.00736 -0.17649
Al7 0.00002 0.00230 0.01565
Al8 0.00010 -0.00163 0.01075
S1 0.00028 0.00023 -0.01071
S2 0.00004 0.00032 0.00265
K1 -0.00004 0.00022 0.00007
K2 0.00012 0.00018 0.00863
K3 0.00010 -0.00009 -0.00284
K4 0.00002 0.00031 0.00374
Ti1 -0.00075 0.00116 -0.00067
Ti2 -0.01484 0.01499 -0.10293
Ti3 -0.00168 -0.00250 -0.00756
Ti4 0.00637 -0.01147 -0.07187
Ti5 -0.00009 0.00018 0.00922
Ti6 -0.00016 -0.00091 0.00688

N12 moved by 0.01500 -0.00001 0.00000
N1 0.00098 -0.00120 0.00022
N2 0.00231 0.00044 0.00238
N3 -0.00493 0.00156 0.00272
N4 0.02173 0.00038 0.00247
N5 -0.00373 -0.00012 0.00136
N6 -0.00056 0.00011 0.00092
N7 0.00000 -0.00085 0.00139
N8 0.00012 -0.00239 -0.00087
N9 0.00118 0.00107 -0.00140
N10 0.00064 -0.00018 0.00365
N11 0.00270 0.00415 -0.00026
N12 -0.25369 0.00527 -0.00136
N13 0.01032 -0.00029 0.00098
N14 0.00037 -0.00010 0.00102
N15 0.00005 0.00102 0.00226
N16 -0.00027 0.00142 -0.00495
Al1 0.02223 -0.00102 -0.00341
Al2 -0.00100 0.00002 -0.00144
Al3 -0.00042 -0.00020 -0.00112
Al4 -0.00008 -0.00024 0.00050
Al5 -0.00003 0.00050 0.00177
Al6 0.17294 -0.00417 -0.00043
Al7 0.02364 0.00005 -0.00078
Al8 0.00161 0.00016 -0.00110
S1 0.00028 0.00021 -0.00529
S2 0.00004 0.00035 0.00391
K1 -0.00004 0.00019 -0.00012
K2 0.00012 0.00008 -0.00003
K3 0.00012 -0.00012 -0.00293
K4 0.00002 0.00031 0.00226
Ti1 -0.00159 0.00050 -0.00103
Ti2 0.00359 -0.00357 -0.00021
Ti3 -0.00208 -0.00049 -0.00257
Ti4 0.00364 -0.00241 -0.00402
Ti5 -0.00004 0.00012 0.00037
Ti6 -0.00016 -0.00058 0.00517

N12 moved by -0.01500 0.00001 0.00000
N1 0.00096 -0.00123 0.00024
N2 0.00258 0.00035 0.00253
N3 0.00057 0.00148 0.00288
N4 -0.02204 -0.00001 0.00253
N5 0.00392 -0.00007 0.00123
N6 0.00041 0.00012 0.00095
N7 0.00007 -0.00085 0.00140
N8 0.00012 -0.00239 -0.00087
N9 0.00114 0.00102 -0.00142
N10 0.00005 -0.00033 0.00375
N11 -0.01323 0.00376 -0.00086
N12 0.25406 0.00582 -0.00181
N13 -0.01009 -0.00021 0.00109
N14 -0.00054 -0.00011 0.00106
N15 0.00016 0.00102 0.00227
N16 -0.00027 0.00142 -0.00495
Al1 -0.02193 -0.00046 -0.00333
Al2 0.00057 0.00002 -0.00148
Al3 0.00064 -0.00019 -0.00113
Al4 0.00007 -0.00024 0.00047
Al5 -0.00003 0.00050 0.00177
Al6 -0.17444 -0.00495 0.00045
Al7 -0.02354 0.00024 -0.00091
Al8 -0.00141 0.00017 -0.00118
S1 0.00028 0.00021 -0.00529
S2 0.00004 0.00035 0.00391
K1 -0.00004 0.00019 -0.00012
K2 0.00012 0.00008 -0.00004
K3 0.00011 -0.00013 -0.00292
K4 0.00002 0.00031 0.00226
Ti1 -0.00154 0.00053 -0.00103
Ti2 0.00287 -0.00332 -0.00008
Ti3 -0.00194 -0.00049 -0.00250
Ti4 0.00264 -0.00221 -0.00438
Ti5 -0.00018 0.00012 0.00036
Ti6 -0.00016 -0.00058 0.00516

N12 moved by -0.00003 0.01500 0.00000
N1 0.00095 -0.00123 0.00034
N2 0.00246 0.00147 0.00296
N3 -0.00158 0.00757 0.01515
N4 0.00004 0.08009 0.00274
N5 0.00006 0.00752 -0.01477
N6 -0.00008 0.00141 -0.00130
N7 0.00003 -0.00129 0.00119
N8 0.00012 -0.00238 -0.00087
N9 0.00116 0.00109 -0.00150
N10 0.00040 -0.00105 0.00341
N11 -0.00560 0.00236 -0.01271
N12 0.00015 -0.31675 -0.00530
N13 0.00006 -0.00290 0.01664
N14 -0.00008 -0.00154 0.00336
N15 0.00011 0.00142 0.00219
N16 -0.00027 0.00141 -0.00495
Al1 -0.00016 0.11594 0.03259
Al2 -0.00025 -0.01435 -0.00498
Al3 0.00010 0.00219 0.00315
Al4 0.00000 -0.00013 0.00126
Al5 -0.00003 0.00050 0.00177
Al6 -0.00053 0.08861 -0.03163
Al7 -0.00004 0.03634 0.00207
Al8 0.00009 -0.00135 -0.00543
S1 0.00028 0.00021 -0.00526
S2 0.00004 0.00035 0.00392
K1 -0.00004 0.00019 -0.00012
K2 0.00012 0.00007 -0.00009
K3 0.00012 -0.00013 -0.00292
K4 0.00002 0.00031 0.00225
Ti1 -0.00153 0.00075 -0.00095
Ti2 0.00371 -0.00999 0.00188
Ti3 -0.00200 -0.00079 -0.00259
Ti4 0.00245 0.00452 -0.00633
Ti5 -0.00011 0.00009 -0.00032
Ti6 -0.00016 -0.00058 0.00516

N12 moved by 0.00003 -0.01500 0.00000
N1 0.00099 -0.00120 0.00012
N2 0.00243 -0.00065 0.00196
N3 -0.00277 -0.00447 -0.00927
N4 -0.00034 -0.07998 0.00224
N5 0.00012 -0.00756 0.01688
N6 -0.00007 -0.00115 0.00317
N7 0.00003 -0.00042 0.00160
N8 0.00012 -0.00239 -0.00088
N9 0.00116 0.00100 -0.00132
N10 0.00029 0.00053 0.00399
N11 -0.00494 0.00574 0.01136
N12 0.00018 0.30483 0.00206
N13 0.00016 0.00279 -0.01405
N14 -0.00009 0.00130 -0.00127
N15 0.00011 0.00062 0.00234
N16 -0.00027 0.00142 -0.00496
Al1 0.00043 -0.10424 -0.03431
Al2 -0.00018 0.01425 0.00228
Al3 0.00011 -0.00257 -0.00534
Al4 0.00000 -0.00034 -0.00029
Al5 -0.00003 0.00050 0.00178
Al6 -0.00090 -0.08850 0.02656
Al7 0.00013 -0.03590 -0.00388
Al8 0.00011 0.00173 0.00308
S1 0.00028 0.00021 -0.00532
S2 0.00004 0.00035 0.00391
K1 -0.00004 0.00019 -0.00012
K2 0.00012 0.00010 0.00002
K3 0.00011 -0.00012 -0.00293
K4 0.00002 0.00031 0.00227
Ti1 -0.00159 0.00028 -0.00111
Ti2 0.00276 0.00300 -0.00215
Ti3 -0.00202 -0.00019 -0.00248
Ti4 0.00382 -0.00905 -0.00212
Ti5 -0.00011 0.00014 0.00103
Ti6 -0.00016 -0.00058 0.00517

N12 moved by -0.00077 -0.00032 0.01498
N1 0.00180 -0.00138 -0.00003
N2 0.00312 -0.00129 0.00518
N3 -0.00219 0.01383 0.00866
N4 -0.00129 -0.00148 -0.03588
N5 0.00032 -0.01030 0.01102
N6 -0.00006 0.00182 0.01586
N7 0.00003 0.00066 0.00855
N8 0.00012 -0.00180 0.00003
N9 0.00186 0.00018 -0.00136
N10 0.00071 0.00053 0.00453
N11 -0.00566 -0.00812 0.02679
N12 0.01396 0.00325 -0.34917
N13 -0.00043 0.00949 0.02891
N14 -0.00011 -0.00225 0.02075
N15 0.00012 0.00176 0.00950
N16 -0.00027 0.00071 -0.00377
Al1 -0.00114 0.03005 0.06170
Al2 -0.00017 -0.00507 0.02098
Al3 0.00014 -0.00432 -0.01553
Al4 0.00001 -0.00078 -0.01104
Al5 -0.00003 0.00035 0.00043
Al6 -0.01051 -0.02903 0.09778
Al7 -0.00113 0.00328 0.14852
Al8 0.00003 0.00425 -0.02185
S1 0.00028 0.00019 -0.00014
S2 0.00004 0.00037 0.00512
K1 -0.00004 0.00016 -0.00033
K2 0.00012 -0.00002 -0.00837
K3 0.00012 -0.00013 -0.00318
K4 0.00002 0.00032 0.00088
Ti1 -0.00241 0.00113 -0.00101
Ti2 0.00277 0.00188 -0.00666
Ti3 -0.00308 -0.00008 -0.00205
Ti4 0.00327 -0.00703 -0.00758
Ti5 -0.00013 -0.00092 -0.01083
Ti6 -0.00017 -0.00027 0.00357

N12 moved by 0.00077 0.00032 -0.01498
N1 0.00026 -0.00113 0.00044
N2 0.00185 0.00206 -0.00010
N3 -0.00219 -0.01056 -0.00094
N4 0.00099 0.00157 0.04370
N5 -0.00015 0.01055 -0.00625
N6 -0.00009 -0.00153 -0.01216
N7 0.00003 -0.00041 -0.00680
N8 0.00012 -0.00320 -0.00213
N9 0.00055 0.00182 -0.00157
N10 0.00006 -0.00116 0.00309
N11 -0.00493 0.01601 -0.02580
N12 -0.01278 -0.00307 0.37333
N13 0.00068 -0.01014 -0.02426
N14 -0.00006 0.00183 -0.01567
N15 0.00009 -0.00041 -0.00594
N16 -0.00027 0.00238 -0.00658
Al1 0.00145 -0.02976 -0.07145
Al2 -0.00026 0.00521 -0.02706
Al3 0.00007 0.00347 0.01099
Al4 -0.00001 -0.00006 0.01071
Al5 -0.00003 0.00071 0.00362
Al6 0.00831 0.02870 -0.10840
Al7 0.00109 -0.00296 -0.16957
Al8 0.00017 -0.00339 0.01729
S1 0.00028 0.00024 -0.01221
S2 0.00004 0.00032 0.00226
K1 -0.00004 0.00023 0.00016
K2 0.00012 0.00020 0.01100
K3 0.00011 -0.00013 -0.00261
K4 0.00002 0.00031 0.00416
Ti1 -0.00082 -0.00002 -0.00099
Ti2 0.00371 -0.00877 0.00546
Ti3 -0.00110 -0.00080 -0.00288
Ti4 0.00298 0.00250 -0.00168
Ti5 -0.00008 0.00039 0.01153
Ti6 -0.00016 -0.00101 0.00737

N13 moved by 0.01500 -0.00001 0.00000
N1 0.00098 -0.00122 0.00023
N2 0.00244 0.00040 0.00245
N3 -0.00250 0.00154 0.00284
N4 -0.00400 0.00007 0.00255
N5 0.02213 0.00011 0.00119
N6 -0.00413 0.00015 0.00095
N7 -0.00030 -0.00084 0.00140
N8 0.00012 -0.00239 -0.00087
N9 0.00117 0.00104 -0.00141
N10 0.00035 -0.00025 0.00368
N11 -0.00497 0.00401 -0.00063
N12 0.01037 0.00008 0.00238
N13 -0.24995 -0.00558 -0.00302
N14 0.01166 -0.00003 0.00089
N15 -0.00112 0.00101 0.00227
N16 -0.00027 0.00142 -0.00495
Al1 0.00131 -0.00021 -0.00330
Al2 0.02215 0.00025 -0.00151
Al3 -0.00063 -0.00020 -0.00108
Al4 -0.00067 -0.00024 0.00047
Al5 -0.00003 0.00050 0.00178
Al6 -0.00060 0.00026 -0.00352
Al7 0.16916 0.00512 0.00229
Al8 0.02259 0.00014 -0.00052
S1 0.00028 0.00021 -0.00529
S2 0.00004 0.00035 0.00391
K1 -0.00004 0.00019 -0.00012
K2 0.00011 0.00008 -0.00003
K3 0.00012 -0.00012 -0.00293
K4 0.00002 0.00031 0.00226
Ti1 -0.00157 0.00052 -0.00102
Ti2 0.00324 -0.00347 -0.00012
Ti3 -0.00203 -0.00049 -0.00254
Ti4 0.00317 -0.00229 -0.00416
Ti5 0.00158 0.00012 0.00034
Ti6 -0.00016 -0.00058 0.00517

N13 moved by -0.01500 0.00001 0.00000
N1 0.00096 -0.00122 0.00023
N2 0.00246 0.00040 0.00247
N3 -0.00186 0.00157 0.00286
N4 0.00370 0.00015 0.00245
N5 -0.02195 -0.00041 0.00116
N6 0.00398 0.00020 0.00109
N7 0.00037 -0.00083 0.00140
N8 0.00012 -0.00239 -0.00087
N9 0.00115 0.00104 -0.00141
N10 0.00034 -0.00026 0.00371
N11 -0.00556 0.00397 -0.00065
N12 -0.01004 0.00014 0.00244
N13 0.25015 -0.00553 -0.00241
N14 -0.01183 0.00002 0.00080
N15 0.00133 0.00100 0.00227
N16 -0.00027 0.00142 -0.00495
Al1 -0.00100 -0.00026 -0.00330
Al2 -0.02258 0.00075 -0.00166
Al3 0.00084 -0.00020 -0.00105
Al4 0.00067 -0.00022 0.00045
Al5 -0.00003 0.00050 0.00178
Al6 -0.00085 0.00032 -0.00350
Al7 -0.16903 0.00472 0.00176
Al8 -0.02240 0.00026 -0.00047
S1 0.00028 0.00021 -0.00530
S2 0.00004 0.00035 0.00391
K1 -0.00004 0.00019 -0.00012
K2 0.00013 0.00008 -0.00002
K3 0.00012 -0.00013 -0.00293
K4 0.00002 0.00031 0.00226
Ti1 -0.00155 0.00052 -0.00103
Ti2 0.00322 -0.00346 -0.00013
Ti3 -0.00200 -0.00049 -0.00253
Ti4 0.00311 -0.00229 -0.00423
Ti5 -0.00181 0.00012 0.00038
Ti6 -0.00016 -0.00058 0.00517

N13 moved by -0.00003 0.01500 0.00000
N1 0.00096 -0.00117 0.00020
N2 0.00246 0.00020 0.00255
N3 -0.00220 0.00242 0.00092
N4 -0.00017 0.00772 -0.00808
N5 0.00036 0.08117 0.00134
N6 -0.00010 0.00784 0.01793
N7 0.00002 0.00220 0.00380
N8 0.00012 -0.00240 -0.00089
N9 0.00115 0.00103 -0.00136
N10 0.00033 -0.00002 0.00354
N11 -0.00524 0.00300 0.00076
N12 0.00010 -0.00284 0.01210
N13 0.00035 -0.30136 -0.00250
N14 -0.00012 -0.00306 -0.01526
N15 0.00011 -0.00093 0.00162
N16 -0.00027 0.00143 -0.00497
Al1 0.00014 -0.00768 -0.00301
Al2 -0.00050 0.09878 -0.03411
Al3 0.00009 -0.01359 0.00259
Al4 0.00000 0.00201 -0.00463
Al5 -0.00003 0.00050 0.00180
Al6 -0.00072 0.00898 -0.00322
Al7 0.00006 0.08802 0.03122
Al8 0.00003 0.03512 -0.00254
S1 0.00028 0.00020 -0.00539
S2 0.00004 0.00035 0.00390
K1 -0.00004 0.00019 -0.00012
K2 0.00012 0.00019 0.00017
K3 0.00011 -0.00012 -0.00293
K4 0.00002 0.00031 0.00227
Ti1 -0.00156 0.00051 -0.00104
Ti2 0.00317 -0.00257 -0.00022
Ti3 -0.00200 -0.00052 -0.00255
Ti4 0.00321 -0.00316 -0.00383
Ti5 -0.00011 -0.00216 0.00478
Ti6 -0.00016 -0.00059 0.00519

N13 moved by 0.00003 -0.01500 0.00000
N1 0.00098 -0.00126 0.00026
N2 0.00244 0.00060 0.00237
N3 -0.00215 0.00067 0.00481
N4 -0.00014 -0.00759 0.01335
N5 -0.00018 -0.08120 0.00099
N6 -0.00005 -0.00765 -0.01639
N7 0.00004 -0.00393 -0.00104
N8 0.00012 -0.00238 -0.00086
N9 0.00116 0.00106 -0.00145
N10 0.00037 -0.00049 0.00386
N11 -0.00530 0.00500 -0.00202
N12 0.00023 0.00284 -0.00745
N13 -0.00011 0.31285 -0.00286
N14 -0.00005 0.00264 0.01748
N15 0.00010 0.00298 0.00289
N16 -0.00027 0.00141 -0.00493
Al1 0.00016 0.00733 -0.00367
Al2 0.00010 -0.11063 0.03588
Al3 0.00013 0.01329 -0.00451
Al4 0.00000 -0.00249 0.00563
Al5 -0.00003 0.00050 0.00175
Al6 -0.00074 -0.00852 -0.00378
Al7 0.00000 -0.08726 -0.03233
Al8 0.00016 -0.03482 0.00144
S1 0.00028 0.00021 -0.00520
S2 0.00004 0.00035 0.00393
K1 -0.00004 0.00019 -0.00012
K2 0.00012 -0.00002 -0.00023
K3 0.00012 -0.00013 -0.00292
K4 0.00002 0.00032 0.00225
Ti1 -0.00156 0.00052 -0.00102
Ti2 0.00329 -0.00437 -0.00003
Ti3 -0.00203 -0.00045 -0.00253
Ti4 0.00307 -0.00141 -0.00457
Ti5 -0.00011 0.00239 -0.00411
Ti6 -0.00016 -0.00058 0.00514

N13 moved by -0.00077 -0.00032 0.01498
N1 0.00174 -0.00166 0.00014
N2 0.00296 0.00009 0.00429
N3 -0.00217 0.00313 0.01762
N4 0.00011 -0.01609 0.01308
N5 -0.00103 -0.00140 -0.03839
N6 0.00008 0.01145 0.00815
N7 0.00004 -0.00070 0.00807
N8 0.00012 -0.00178 0.00005
N9 0.00181 0.00039 -0.00170
N10 0.00089 -0.00107 0.00544
N11 -0.00536 0.00262 0.01376
N12 -0.00043 0.01555 0.03062
N13 0.01313 0.00693 -0.35032
N14 -0.00065 -0.01140 0.03364
N15 0.00018 0.00343 0.00909
N16 -0.00027 0.00070 -0.00375
Al1 0.00002 -0.00975 -0.01270
Al2 -0.00129 -0.03334 0.06613
Al3 0.00015 0.00284 0.02072
Al4 0.00004 0.00034 -0.00876
Al5 -0.00003 0.00035 0.00041
Al6 -0.00082 0.00977 -0.02897
Al7 -0.00873 0.02518 0.10398
Al8 -0.00123 -0.00053 0.14950
S1 0.00028 0.00019 0.00001
S2 0.00004 0.00037 0.00510
K1 -0.00004 0.00016 -0.00031
K2 0.00012 -0.00006 -0.00864
K3 0.00012 -0.00013 -0.00306
K4 0.00002 0.00032 0.00085
Ti1 -0.00232 0.00104 -0.00089
Ti2 0.00313 -0.00316 -0.00787
Ti3 -0.00303 0.00010 -0.00190
Ti4 0.00279 -0.00181 -0.01180
Ti5 -0.00022 -0.00182 -0.01511
Ti6 -0.00017 -0.00026 0.00353

N13 moved by 0.00077 0.00032 -0.01498
N1 0.00034 -0.00085 0.00025
N2 0.00202 0.00067 0.00083
N3 -0.00221 0.00001 -0.00971
N4 -0.00040 0.01598 -0.00506
N5 0.00121 0.00144 0.04390
N6 -0.00024 -0.01140 -0.00419
N7 0.00002 0.00127 -0.00646
N8 0.00012 -0.00325 -0.00219
N9 0.00061 0.00159 -0.00124
N10 -0.00011 0.00041 0.00220
N11 -0.00521 0.00539 -0.01286
N12 0.00072 -0.01521 -0.02280
N13 -0.01215 -0.00663 0.37280
N14 0.00051 0.01115 -0.02852
N15 0.00002 -0.00220 -0.00566
N16 -0.00027 0.00243 -0.00666
Al1 0.00027 0.00929 0.00307
Al2 0.00089 0.03234 -0.07227
Al3 0.00007 -0.00384 -0.02620
Al4 -0.00004 -0.00124 0.00818
Al5 -0.00004 0.00072 0.00370
Al6 -0.00065 -0.00919 0.01884
Al7 0.00815 -0.02416 -0.11079
Al8 0.00132 0.00123 -0.17012
S1 0.00028 0.00024 -0.01260
S2 0.00004 0.00031 0.00222
K1 -0.00004 0.00023 0.00015
K2 0.00012 0.00025 0.01165
K3 0.00011 -0.00012 -0.00272
K4 0.00002 0.00031 0.00425
Ti1 -0.00094 0.00008 -0.00109
Ti2 0.00334 -0.00372 0.00647
Ti3 -0.00118 -0.00097 -0.00301
Ti4 0.00345 -0.00272 0.00228
Ti5 0.00001 0.00118 0.01586
Ti6 -0.00016 -0.00103 0.00749

N14 moved by 0.01500 -0.00001 0.00000
N1 0.00097 -0.00122 0.00023
N2 0.00245 0.00040 0.00246
N3 -0.00221 0.00155 0.00285
N4 -0.00067 0.00006 0.00254
N5 -0.00386 -0.00012 0.00111
N6 0.02175 0.00051 0.00089
N7 -0.00142 -0.00094 0.00148
N8 0.00012 -0.00239 -0.00087
N9 0.00116 0.00104 -0.00141
N10 0.00035 -0.00026 0.00370
N11 -0.00526 0.00399 -0.00063
N12 0.00062 0.00006 0.00235
N13 0.01186 -0.00024 0.00136
N14 -0.24030 0.00508 -0.00232
N15 -0.00674 0.00096 0.00201
N16 -0.00027 0.00142 -0.00495
Al1 0.00023 -0.00023 -0.00329
Al2 0.00106 0.00004 -0.00151
Al3 0.02142 -0.00096 -0.00132
Al4 -0.00168 -0.00023 0.00057
Al5 -0.00003 0.00050 0.00178
Al6 -0.00071 0.00028 -0.00350
Al7 0.00017 0.00013 -0.00150
Al8 0.16354 -0.00418 0.00202
S1 0.00028 0.00021 -0.00530
S2 0.00004 0.00035 0.00391
K1 -0.00004 0.00019 -0.00012
K2 0.00010 0.00008 -0.00003
K3 0.00012 -0.00012 -0.00293
K4 0.00002 0.00031 0.00226
Ti1 -0.00156 0.00052 -0.00103
Ti2 0.00323 -0.00347 -0.00013
Ti3 -0.00202 -0.00049 -0.00254
Ti4 0.00314 -0.00229 -0.00419
Ti5 0.03431 0.00000 0.00092
Ti6 -0.00016 -0.00058 0.00517

N14 moved by -0.01500 0.00001 0.00000
N1 0.00097 -0.00122 0.00023
N2 0.00245 0.00040 0.00246
N3 -0.00215 0.00155 0.00286
N4 0.00036 0.00007 0.00254
N5 0.00404 -0.00005 0.00121
N6 -0.02190 0.00000 0.00087
N7 0.00149 -0.00098 0.00135
N8 0.00012 -0.00239 -0.00087
N9 0.00116 0.00104 -0.00141
N10 0.00035 -0.00026 0.00370
N11 -0.00528 0.00399 -0.00063
N12 -0.00029 0.00006 0.00234
N13 -0.01163 -0.00020 0.00129
N14 0.24016 0.00530 -0.00298
N15 0.00696 0.00095 0.00196
N16 -0.00027 0.00142 -0.00495
Al1 0.00008 -0.00022 -0.00330
Al2 -0.00149 0.00000 -0.00150
Al3 -0.02120 -0.00050 -0.00115
Al4 0.00167 -0.00022 0.00051
Al5 -0.00003 0.00050 0.00178
Al6 -0.00074 0.00028 -0.00349
Al7 -0.00007 0.00018 -0.00147
Al8 -0.16338 -0.00466 0.00250
S1 0.00028 0.00021 -0.00529
S2 0.00004 0.00035 0.00391
K1 -0.00004 0.00019 -0.00012
K2 0.00014 0.00008 -0.00004
K3 0.00012 -0.00013 -0.00293
K4 0.00002 0.00031 0.00226
Ti1 -0.00156 0.00052 -0.00103
Ti2 0.00323 -0.00347 -0.00013
Ti3 -0.00201 -0.00049 -0.00254
Ti4 0.00314 -0.00229 -0.00420
Ti5 -0.03454 0.00022 0.00112
Ti6 -0.00016 -0.00058 0.00517

N14 moved by -0.00003 0.01500 0.00000
N1 0.00095 -0.00121 0.00024
N2 0.00243 0.00043 0.00239
N3 -0.00218 0.00133 0.00254
N4 -0.00015 0.00134 0.00355
N5 0.00008 0.00846 0.01183
N6 0.00019 0.07683 -0.00139
N7 0.00009 -0.00506 -0.01146
N8 0.00012 -0.00238 -0.00087
N9 0.00114 0.00106 -0.00140
N10 0.00033 -0.00025 0.00368
N11 -0.00527 0.00419 -0.00111
N12 0.00017 -0.00137 0.00030
N13 0.00006 -0.00293 -0.01011
N14 0.00005 -0.30101 -0.00100
N15 0.00008 -0.00415 0.01255
N16 -0.00027 0.00142 -0.00495
Al1 0.00015 0.00122 -0.00391
Al2 -0.00022 -0.00790 -0.00033
Al3 -0.00022 0.10530 0.03853
Al4 -0.00002 -0.00716 -0.00407
Al5 -0.00003 0.00051 0.00177
Al6 -0.00073 -0.00110 -0.00176
Al7 0.00005 0.00940 -0.00110
Al8 0.00022 0.08575 -0.03310
S1 0.00028 0.00022 -0.00527
S2 0.00004 0.00035 0.00391
K1 -0.00004 0.00019 -0.00012
K2 0.00012 0.00007 -0.00016
K3 0.00012 -0.00012 -0.00293
K4 0.00002 0.00032 0.00227
Ti1 -0.00154 0.00050 -0.00104
Ti2 0.00324 -0.00352 0.00010
Ti3 -0.00199 -0.00050 -0.00256
Ti4 0.00315 -0.00226 -0.00401
Ti5 -0.00025 0.04259 0.00383
Ti6 -0.00016 -0.00058 0.00516

N14 moved by 0.00003 -0.01500 0.00000
N1 0.00099 -0.00123 0.00022
N2 0.00247 0.00037 0.00253
N3 -0.00218 0.00177 0.00320
N4 -0.00015 -0.00117 0.00158
N5 0.00010 -0.00853 -0.00919
N6 -0.00034 -0.07669 0.00316
N7 -0.00002 0.00330 0.01389
N8 0.00012 -0.00239 -0.00088
N9 0.00118 0.00102 -0.00142
N10 0.00036 -0.00026 0.00372
N11 -0.00527 0.00379 -0.00012
N12 0.00017 0.00147 0.00443
N13 0.00016 0.00278 0.01257
N14 -0.00022 0.28931 -0.00425
N15 0.00013 0.00640 -0.00809
N16 -0.00027 0.00142 -0.00496
Al1 0.00015 -0.00166 -0.00275
Al2 -0.00021 0.00781 -0.00277
Al3 0.00040 -0.09411 -0.03619
Al4 0.00002 0.00663 0.00534
Al5 -0.00003 0.00050 0.00178
Al6 -0.00073 0.00165 -0.00526
Al7 0.00004 -0.00897 -0.00190
Al8 0.00001 -0.08577 0.03247
S1 0.00028 0.00020 -0.00534
S2 0.00004 0.00035 0.00391
K1 -0.00004 0.00019 -0.00012
K2 0.00012 0.00010 0.00012
K3 0.00012 -0.00013 -0.00293
K4 0.00002 0.00031 0.00226
Ti1 -0.00159 0.00054 -0.00102
Ti2 0.00322 -0.00342 -0.00037
Ti3 -0.00204 -0.00048 -0.00251
Ti4 0.00313 -0.00231 -0.00440
Ti5 0.00002 -0.04223 -0.00188
Ti6 -0.00016 -0.00058 0.00517

N14 moved by -0.00077 -0.00032 0.01498
N1 0.00182 -0.00175 0.00013
N2 0.00301 0.00015 0.00431
N3 -0.00221 0.00174 0.01935
N4 -0.00014 -0.00215 0.02291
N5 0.00025 0.01674 0.01378
N6 -0.00120 -0.00070 -0.04479
N7 0.00019 -0.02806 -0.00093
N8 0.00012 -0.00177 0.00005
N9 0.00188 0.00035 -0.00176
N10 0.00097 -0.00126 0.00581
N11 -0.00532 0.00404 0.01524
N12 0.00012 0.00242 0.02248
N13 -0.00048 -0.01661 0.03439
N14 0.01308 0.00785 -0.32273
N15 0.00053 0.01990 0.00814
N16 -0.00027 0.00069 -0.00374
Al1 0.00007 -0.00025 -0.02508
Al2 -0.00029 0.01060 -0.01095
Al3 -0.00104 0.01631 0.06102
Al4 0.00008 -0.00603 0.03452
Al5 -0.00003 0.00035 0.00040
Al6 -0.00083 0.00034 -0.02731
Al7 0.00003 -0.01034 -0.02882
Al8 -0.00894 -0.01804 0.09861
S1 0.00028 0.00020 0.00011
S2 0.00004 0.00037 0.00510
K1 -0.00004 0.00016 -0.00031
K2 0.00012 -0.00042 -0.00907
K3 0.00012 -0.00013 -0.00306
K4 0.00002 0.00033 0.00092
Ti1 -0.00240 0.00105 -0.00087
Ti2 0.00311 -0.00308 -0.00867
Ti3 -0.00314 0.00023 -0.00181
Ti4 0.00276 -0.00178 -0.01266
Ti5 -0.00210 0.00882 0.15179
Ti6 -0.00017 -0.00026 0.00353

N14 moved by 0.00077 0.00032 -0.01498
N1 0.00029 -0.00080 0.00024
N2 0.00199 0.00060 0.00088
N3 -0.00218 0.00139 -0.01078
N4 -0.00016 0.00228 -0.01425
N5 -0.00006 -0.01652 -0.00753
N6 0.00105 0.00100 0.05001
N7 -0.00014 0.03026 0.00230
N8 0.00012 -0.00333 -0.00231
N9 0.00058 0.00161 -0.00122
N10 -0.00015 0.00056 0.00192
N11 -0.00526 0.00397 -0.01368
N12 0.00021 -0.00226 -0.01423
N13 0.00067 0.01598 -0.02763
N14 -0.01246 -0.00834 0.34401
N15 -0.00033 -0.01946 -0.00506
N16 -0.00027 0.00253 -0.00682
Al1 0.00022 -0.00019 0.01447
Al2 -0.00014 -0.01047 0.00430
Al3 0.00127 -0.01654 -0.06708
Al4 -0.00009 0.00515 -0.03675
Al5 -0.00004 0.00074 0.00389
Al6 -0.00065 0.00022 0.01631
Al7 0.00006 0.01057 0.02194
Al8 0.00844 0.01809 -0.10500
S1 0.00028 0.00023 -0.01336
S2 0.00004 0.00031 0.00207
K1 -0.00004 0.00024 0.00018
K2 0.00012 0.00064 0.01325
K3 0.00011 -0.00012 -0.00270
K4 0.00002 0.00030 0.00435
Ti1 -0.00090 0.00009 -0.00110
Ti2 0.00336 -0.00377 0.00692
Ti3 -0.00111 -0.00106 -0.00305
Ti4 0.00348 -0.00274 0.00281
Ti5 0.00183 -0.01013 -0.16500
Ti6 -0.00016 -0.00107 0.00770

N15 moved by 0.01500 -0.00001 0.00000
N1 0.00097 -0.00122 0.00023
N2 0.00245 0.00040 0.00247
N3 -0.00217 0.00155 0.00289
N4 -0.00013 0.00007 0.00258
N5 -0.00025 -0.00002 0.00122
N6 -0.00463 0.00032 0.00079
N7 -0.00366 0.00057 0.00095
N8 0.00012 -0.00238 -0.00087
N9 0.00116 0.00104 -0.00141
N10 0.00035 -0.00026 0.00370
N11 -0.00527 0.00399 -0.00060
N12 0.00011 0.00006 0.00239
N13 -0.00111 -0.00016 0.00130
N14 -0.00694 -0.00031 0.00147
N15 -0.25375 -0.00462 -0.00135
N16 -0.00025 0.00141 -0.00494
Al1 0.00014 -0.00023 -0.00335
Al2 -0.00030 0.00003 -0.00152
Al3 0.00152 -0.00029 -0.00117
Al4 0.02237 -0.00076 0.00050
Al5 0.00001 0.00050 0.00176
Al6 -0.00073 0.00028 -0.00354
Al7 0.00004 0.00014 -0.00154
Al8 0.00425 0.00026 -0.00092
S1 0.00042 0.00021 -0.00525
S2 0.00004 0.00035 0.00392
K1 -0.00004 0.00019 -0.00012
K2 0.00349 -0.00001 -0.00017
K3 0.00012 -0.00013 -0.00293
K4 0.00002 0.00032 0.00225
Ti1 -0.00156 0.00052 -0.00103
Ti2 0.00323 -0.00347 -0.00015
Ti3 -0.00201 -0.00049 -0.00254
Ti4 0.00314 -0.00229 -0.00422
Ti5 0.23904 0.00496 0.00404
Ti6 -0.00016 -0.00058 0.00515

N15 moved by -0.01500 0.00001 0.00000
N1 0.00097 -0.00122 0.00023
N2 0.00245 0.00040 0.00246
N3 -0.00218 0.00155 0.00286
N4 -0.00018 0.00007 0.00255
N5 0.00043 -0.00002 0.00119
N6 0.00448 0.00037 0.00078
N7 0.00372 0.00022 0.00080
N8 0.00013 -0.00239 -0.00087
N9 0.00116 0.00104 -0.00141
N10 0.00035 -0.00026 0.00370
N11 -0.00527 0.00399 -0.00063
N12 0.00022 0.00006 0.00236
N13 0.00134 -0.00016 0.00127
N14 0.00677 -0.00024 0.00133
N15 0.25391 -0.00382 -0.00024
N16 -0.00029 0.00142 -0.00495
Al1 0.00016 -0.00023 -0.00331
Al2 -0.00013 0.00003 -0.00149
Al3 -0.00130 -0.00028 -0.00117
Al4 -0.02238 -0.00027 0.00020
Al5 -0.00008 0.00050 0.00177
Al6 -0.00072 0.00028 -0.00351
Al7 0.00005 0.00014 -0.00151
Al8 -0.00405 0.00027 -0.00099
S1 0.00014 0.00021 -0.00528
S2 0.00004 0.00035 0.00391
K1 -0.00004 0.00019 -0.00012
K2 -0.00325 -0.00001 -0.00019
K3 0.00012 -0.00013 -0.00293
K4 0.00002 0.00032 0.00226
Ti1 -0.00156 0.00052 -0.00103
Ti2 0.00323 -0.00347 -0.00013
Ti3 -0.00202 -0.00049 -0.00254
Ti4 0.00314 -0.00229 -0.00420
Ti5 -0.23920 0.00388 0.00366
Ti6 -0.00017 -0.00058 0.00516

N15 moved by -0.00003 0.01500 0.00000
N1 0.00101 -0.00124 0.00025
N2 0.00248 0.00039 0.00258
N3 -0.00218 0.00158 0.00378
N4 -0.00015 -0.00036 0.00355
N5 0.00009 0.00143 0.00006
N6 -0.00008 0.01028 -0.01221
N7 0.00042 0.09142 -0.00525
N8 0.00012 -0.00218 -0.00061
N9 0.00119 0.00100 -0.00139
N10 0.00038 -0.00031 0.00383
N11 -0.00527 0.00397 0.00023
N12 0.00017 0.00046 0.00353
N13 0.00012 -0.00210 0.00412
N14 -0.00008 -0.00542 0.02078
N15 -0.00006 -0.32270 -0.02647
N16 -0.00027 0.00112 -0.00450
Al1 0.00015 -0.00033 -0.00432
Al2 -0.00022 0.00201 -0.00102
Al3 0.00010 -0.01001 -0.00146
Al4 -0.00026 0.09019 -0.03440
Al5 -0.00003 0.00043 0.00129
Al6 -0.00073 0.00038 -0.00498
Al7 0.00005 -0.00176 -0.00387
Al8 0.00010 0.01292 -0.00046
S1 0.00028 0.00014 -0.00300
S2 0.00004 0.00035 0.00429
K1 -0.00004 0.00018 -0.00019
K2 0.00012 0.00312 -0.00334
K3 0.00012 -0.00013 -0.00298
K4 0.00002 0.00030 0.00222
Ti1 -0.00160 0.00055 -0.00105
Ti2 0.00322 -0.00345 -0.00060
Ti3 -0.00207 -0.00046 -0.00253
Ti4 0.00311 -0.00225 -0.00467
Ti5 -0.00009 0.13088 0.06413
Ti6 -0.00016 -0.00044 0.00466

N15 moved by 0.00003 -0.01500 0.00000
N1 0.00093 -0.00120 0.00020
N2 0.00242 0.00041 0.00235
N3 -0.00218 0.00152 0.00205
N4 -0.00015 0.00051 0.00169
N5 0.00009 -0.00151 0.00253
N6 -0.00007 -0.01007 0.01434
N7 -0.00035 -0.09362 0.00802
N8 0.00012 -0.00261 -0.00116
N9 0.00113 0.00107 -0.00143
N10 0.00032 -0.00021 0.00358
N11 -0.00527 0.00401 -0.00138
N12 0.00017 -0.00034 0.00130
N13 0.00011 0.00180 -0.00149
N14 -0.00009 0.00514 -0.01851
N15 0.00025 0.33567 0.02275
N16 -0.00027 0.00173 -0.00544
Al1 0.00015 -0.00011 -0.00245
Al2 -0.00021 -0.00201 -0.00215
Al3 0.00011 0.00962 -0.00091
Al4 0.00028 -0.10193 0.04056
Al5 -0.00003 0.00058 0.00230
Al6 -0.00072 0.00017 -0.00217
Al7 0.00005 0.00211 0.00075
Al8 0.00010 -0.01258 -0.00193
S1 0.00028 0.00028 -0.00772
S2 0.00004 0.00034 0.00350
K1 -0.00004 0.00020 -0.00005
K2 0.00012 -0.00300 0.00341
K3 0.00011 -0.00012 -0.00287
K4 0.00002 0.00033 0.00233
Ti1 -0.00153 0.00050 -0.00101
Ti2 0.00324 -0.00348 0.00029
Ti3 -0.00197 -0.00052 -0.00254
Ti4 0.00316 -0.00232 -0.00378
Ti5 -0.00016 -0.12968 -0.06065
Ti6 -0.00016 -0.00074 0.00571

N15 moved by -0.00077 -0.00032 0.01498
N1 0.00129 -0.00142 0.00027
N2 0.00267 0.00030 0.00324
N3 -0.00218 0.00157 0.00938
N4 -0.00016 0.00015 0.01074
N5 0.00011 -0.00014 0.01022
N6 0.00019 -0.01206 0.01064
N7 0.00015 0.01518 -0.02548
N8 0.00012 -0.00166 0.00019
N9 0.00143 0.00077 -0.00146
N10 0.00059 -0.00064 0.00460
N11 -0.00527 0.00406 0.00581
N12 0.00016 -0.00002 0.01031
N13 0.00018 -0.00075 0.00883
N14 0.00029 0.01041 0.00789
N15 0.01295 -0.01604 -0.14304
N16 -0.00027 0.00057 -0.00358
Al1 0.00012 -0.00011 -0.01251
Al2 -0.00021 -0.00054 -0.01014
Al3 0.00003 -0.00078 -0.00431
Al4 -0.00105 -0.04677 0.05358
Al5 -0.00003 0.00041 0.00017
Al6 -0.00077 0.00018 -0.01252
Al7 0.00004 0.00083 -0.00958
Al8 -0.00012 0.00163 -0.01654
S1 0.00027 0.00034 0.00111
S2 0.00004 0.00038 0.00526
K1 -0.00004 0.00015 -0.00035
K2 -0.00002 0.00028 0.00101
K3 0.00012 -0.00013 -0.00310
K4 0.00002 0.00044 0.00098
Ti1 -0.00188 0.00072 -0.00104
Ti2 0.00316 -0.00326 -0.00358
Ti3 -0.00244 -0.00022 -0.00232
Ti4 0.00297 -0.00213 -0.00758
Ti5 -0.01230 0.04852 0.10955
Ti6 -0.00017 -0.00022 0.00334

N15 moved by 0.00077 0.00032 -0.01498
N1 0.00067 -0.00103 0.00017
N2 0.00225 0.00049 0.00171
N3 -0.00218 0.00154 -0.00328
N4 -0.00015 0.00000 -0.00516
N5 0.00007 0.00007 -0.00730
N6 -0.00033 0.01207 -0.00814
N7 -0.00005 -0.01623 0.02805
N8 0.00012 -0.00319 -0.00205
N9 0.00090 0.00130 -0.00139
N10 0.00012 0.00010 0.00284
N11 -0.00528 0.00393 -0.00669
N12 0.00017 0.00014 -0.00514
N13 0.00005 0.00044 -0.00585
N14 -0.00048 -0.01043 -0.00506
N15 -0.01214 0.01896 0.14952
N16 -0.00027 0.00235 -0.00647
Al1 0.00018 -0.00033 0.00536
Al2 -0.00022 0.00055 0.00663
Al3 0.00018 0.00030 0.00167
Al4 0.00109 0.04480 -0.05287
Al5 -0.00003 0.00062 0.00354
Al6 -0.00069 0.00038 0.00499
Al7 0.00005 -0.00049 0.00610
Al8 0.00031 -0.00117 0.01364
S1 0.00029 0.00007 -0.01217
S2 0.00004 0.00032 0.00242
K1 -0.00004 0.00023 0.00013
K2 0.00029 -0.00037 -0.00111
K3 0.00011 -0.00012 -0.00274
K4 0.00002 0.00018 0.00371
Ti1 -0.00127 0.00033 -0.00101
Ti2 0.00330 -0.00366 0.00312
Ti3 -0.00162 -0.00074 -0.00272
Ti4 0.00331 -0.00244 -0.00101
Ti5 0.01140 -0.04801 -0.11063
Ti6 -0.00016 -0.00097 0.00720

N16 moved by 0.01500 -0.00001 0.00000
N1 0.00097 -0.00122 0.00023
N2 0.00245 0.00040 0.00246
N3 -0.00218 0.00155 0.00286
N4 -0.00015 0.00008 0.00255
N5 0.00009 -0.00004 0.00121
N6 -0.00008 0.00012 0.00094
N7 0.00003 -0.00086 0.00140
N8 0.00502 -0.00190 -0.00096
N9 0.00116 0.00104 -0.00140
N10 0.00035 -0.00026 0.00370
N11 -0.00527 0.00399 -0.00063
N12 0.00017 0.00006 0.00235
N13 0.00011 -0.00015 0.00123
N14 -0.00009 -0.00011 0.00104
N15 0.00013 0.00102 0.00227
N16 -0.24946 0.00759 -0.00911
Al1 0.00015 -0.00022 -0.00331
Al2 -0.00022 0.00000 -0.00150
Al3 0.00011 -0.00019 -0.00111
Al4 0.00000 -0.00024 0.00048
Al5 0.20117 -0.00450 0.00516
Al6 -0.00073 0.00028 -0.00350
Al7 0.00005 0.00017 -0.00148
Al8 0.00010 0.00018 -0.00114
S1 0.00641 0.00014 -0.00514
S2 -0.00012 0.00043 0.00408
K1 0.00063 0.00019 -0.00010
K2 0.00065 0.00008 -0.00002
K3 0.00014 -0.00012 -0.00293
K4 0.00129 0.00030 0.00222
Ti1 -0.00156 0.00052 -0.00103
Ti2 0.00323 -0.00347 -0.00013
Ti3 -0.00201 -0.00049 -0.00254
Ti4 0.00314 -0.00229 -0.00420
Ti5 -0.00011 0.00012 0.00036
Ti6 0.03444 -0.00224 0.00571

N16 moved by -0.01500 0.00001 0.00000
N1 0.00097 -0.00122 0.00023
N2 0.00245 0.00040 0.00246
N3 -0.00218 0.00155 0.00285
N4 -0.00015 0.00008 0.00254
N5 0.00009 -0.00004 0.00121
N6 -0.00007 0.00012 0.00093
N7 0.00004 -0.00085 0.00139
N8 -0.00477 -0.00251 -0.00084
N9 0.00115 0.00104 -0.00141
N10 0.00035 -0.00026 0.00370
N11 -0.00527 0.00399 -0.00064
N12 0.00017 0.00006 0.00234
N13 0.00011 -0.00015 0.00123
N14 -0.00009 -0.00011 0.00104
N15 0.00009 0.00102 0.00226
N16 0.24892 0.00720 -0.00886
Al1 0.00015 -0.00022 -0.00330
Al2 -0.00022 0.00000 -0.00150
Al3 0.00011 -0.00019 -0.00110
Al4 0.00000 -0.00024 0.00049
Al5 -0.20125 -0.00470 0.00556
Al6 -0.00073 0.00028 -0.00349
Al7 0.00005 0.00017 -0.00148
Al8 0.00010 0.00018 -0.00113
S1 -0.00585 0.00018 -0.00526
S2 0.00020 0.00034 0.00396
K1 -0.00071 0.00017 -0.00015
K2 -0.00040 0.00008 -0.00003
K3 0.00010 -0.00012 -0.00293
K4 -0.00126 0.00029 0.00224
Ti1 -0.00156 0.00052 -0.00103
Ti2 0.00323 -0.00347 -0.00013
Ti3 -0.00201 -0.00049 -0.00254
Ti4 0.00314 -0.00229 -0.00420
Ti5 -0.00011 0.00012 0.00036
Ti6 -0.03477 -0.00095 0.00523

N16 moved by -0.00003 0.01500 0.00000
N1 0.00102 -0.00134 -0.00041
N2 0.00246 0.00036 0.00191
N3 -0.00221 0.00157 0.00218
N4 -0.00015 0.00008 0.00172
N5 0.00009 -0.00005 0.00036
N6 -0.00008 0.00012 0.00017
N7 0.00003 -0.00042 0.00054
N8 0.00036 0.08637 0.01859
N9 0.00120 0.00109 -0.00226
N10 0.00036 -0.00033 0.00317
N11 -0.00531 0.00401 -0.00129
N12 0.00017 0.00005 0.00151
N13 0.00011 -0.00014 0.00037
N14 -0.00009 -0.00011 0.00012
N15 0.00010 0.00071 0.00136
N16 0.00015 -0.33034 0.10867
Al1 0.00015 -0.00022 -0.00238
Al2 -0.00022 -0.00001 -0.00064
Al3 0.00011 -0.00011 -0.00027
Al4 0.00000 -0.00027 0.00118
Al5 -0.00014 0.05570 -0.01668
Al6 -0.00073 0.00028 -0.00257
Al7 0.00005 0.00018 -0.00061
Al8 0.00010 0.00011 -0.00030
S1 0.00026 0.00247 -0.02512
S2 0.00007 -0.00463 -0.01933
K1 -0.00004 0.00196 -0.00611
K2 0.00012 0.00011 -0.00019
K3 0.00011 -0.00026 -0.00200
K4 0.00001 0.00153 0.00210
Ti1 -0.00160 0.00051 -0.00044
Ti2 0.00326 -0.00345 0.00041
Ti3 -0.00207 -0.00035 -0.00187
Ti4 0.00316 -0.00227 -0.00365
Ti5 -0.00011 0.00001 0.00125
Ti6 -0.00071 0.18708 -0.05950

N16 moved by 0.00003 -0.01500 0.00000
N1 0.00092 -0.00109 0.00091
N2 0.00243 0.00045 0.00304
N3 -0.00215 0.00154 0.00354
N4 -0.00015 0.00008 0.00338
N5 0.00009 -0.00003 0.00208
N6 -0.00008 0.00013 0.00171
N7 0.00003 -0.00126 0.00223
N8 -0.00011 -0.09115 -0.01989
N9 0.00111 0.00099 -0.00050
N10 0.00033 -0.00018 0.00425
N11 -0.00523 0.00397 0.00003
N12 0.00017 0.00006 0.00318
N13 0.00011 -0.00016 0.00211
N14 -0.00009 -0.00011 0.00198
N15 0.00011 0.00131 0.00316
N16 -0.00070 0.31986 -0.11419
Al1 0.00015 -0.00023 -0.00424
Al2 -0.00022 0.00002 -0.00237
Al3 0.00011 -0.00027 -0.00196
Al4 0.00000 -0.00020 -0.00021
Al5 0.00011 -0.05625 0.02274
Al6 -0.00073 0.00028 -0.00443
Al7 0.00005 0.00016 -0.00236
Al8 0.00010 0.00025 -0.00199
S1 0.00030 -0.00180 0.01405
S2 0.00002 0.00502 0.02642
K1 -0.00005 -0.00173 0.00574
K2 0.00012 0.00006 0.00013
K3 0.00012 0.00001 -0.00396
K4 0.00003 -0.00069 0.00259
Ti1 -0.00152 0.00053 -0.00166
Ti2 0.00320 -0.00349 -0.00069
Ti3 -0.00195 -0.00064 -0.00324
Ti4 0.00312 -0.00231 -0.00477
Ti5 -0.00012 0.00022 -0.00053
Ti6 0.00035 -0.17337 0.06375

N16 moved by -0.00077 -0.00032 0.01498
N1 0.00079 -0.00093 0.00223
N2 0.00238 0.00056 0.00400
N3 -0.00210 0.00150 0.00409
N4 -0.00015 0.00008 0.00404
N5 0.00009 -0.00003 0.00274
N6 -0.00008 0.00014 0.00230
N7 0.00003 -0.00153 0.00287
N8 -0.00014 -0.00592 -0.03235
N9 0.00101 0.00110 0.00097
N10 0.00026 -0.00001 0.00519
N11 -0.00515 0.00394 0.00055
N12 0.00017 0.00006 0.00384
N13 0.00011 -0.00017 0.00278
N14 -0.00009 -0.00011 0.00269
N15 0.00011 0.00149 0.00376
N16 0.01296 0.11938 -0.15232
Al1 0.00016 -0.00024 -0.00496
Al2 -0.00022 0.00003 -0.00305
Al3 0.00011 -0.00032 -0.00261
Al4 0.00000 -0.00021 -0.00071
Al5 -0.01093 -0.02446 0.07665
Al6 -0.00072 0.00027 -0.00516
Al7 0.00005 0.00016 -0.00305
Al8 0.00010 0.00030 -0.00263
S1 -0.00003 -0.01117 0.02311
S2 0.00005 -0.00736 0.02337
K1 -0.00007 -0.00344 -0.00291
K2 0.00010 -0.00012 -0.00043
K3 0.00012 -0.00023 -0.00619
K4 -0.00006 -0.00239 0.00506
Ti1 -0.00141 0.00043 -0.00282
Ti2 0.00316 -0.00355 -0.00132
Ti3 -0.00177 -0.00086 -0.00454
Ti4 0.00310 -0.00236 -0.00543
Ti5 -0.00012 0.00035 -0.00121
Ti6 -0.00179 -0.06439 0.06146

N16 moved by 0.00077 0.00032 -0.01498
N1 0.00114 -0.00148 -0.00161
N2 0.00251 0.00025 0.00104
N3 -0.00225 0.00160 0.00173
N4 -0.00015 0.00008 0.00118
N5 0.00009 -0.00005 -0.00019
N6 -0.00007 0.00011 -0.00033
N7 0.00003 -0.00015 -0.00004
N8 0.00037 0.00089 0.03032
N9 0.00130 0.00098 -0.00359
N10 0.00042 -0.00049 0.00232
N11 -0.00538 0.00404 -0.00172
N12 0.00017 0.00005 0.00097
N13 0.00011 -0.00013 -0.00018
N14 -0.00009 -0.00012 -0.00046
N15 0.00010 0.00054 0.00081
N16 -0.01264 -0.11701 0.14194
Al1 0.00015 -0.00021 -0.00179
Al2 -0.00022 -0.00002 -0.00008
Al3 0.00011 -0.00007 0.00028
Al4 0.00000 -0.00028 0.00160
Al5 0.01007 0.02470 -0.07265
Al6 -0.00073 0.00028 -0.00197
Al7 0.00005 0.00019 -0.00005
Al8 0.00010 0.00007 0.00024
S1 0.00058 0.01147 -0.03392
S2 0.00004 0.00824 -0.01597
K1 -0.00001 0.00376 0.00237
K2 0.00015 0.00028 0.00033
K3 0.00011 -0.00002 0.00004
K4 0.00010 0.00318 0.00000
Ti1 -0.00170 0.00061 0.00063
Ti2 0.00330 -0.00339 0.00097
Ti3 -0.00223 -0.00015 -0.00069
Ti4 0.00318 -0.00222 -0.00306
Ti5 -0.00011 -0.00011 0.00185
Ti6 0.00142 0.06456 -0.05027

Al1 moved by 0.01500 -0.00001 0.00000
N1 0.00108 -0.00118 0.00029
N2 0.00372 0.00055 0.00254
N3 0.01179 0.00168 0.00299
N4 0.17207 0.00512 -0.00126
N5 0.00021 -0.00005 0.00110
N6 -0.00007 0.00012 0.00086
N7 0.00003 -0.00086 0.00135
N8 0.00012 -0.00239 -0.00087
N9 0.00119 0.00099 -0.00142
N10 0.00099 -0.00017 0.00382
N11 -0.00591 0.00416 -0.00057
N12 0.02224 0.00038 0.00235
N13 0.00127 -0.00017 0.00119
N14 -0.00001 -0.00011 0.00095
N15 0.00009 0.00101 0.00223
N16 -0.00027 0.00142 -0.00495
Al1 -0.23119 -0.00551 0.00062
Al2 0.00570 0.00005 -0.00136
Al3 0.00024 -0.00018 -0.00102
Al4 0.00000 -0.00023 0.00054
Al5 -0.00003 0.00050 0.00176
Al6 0.01253 0.00034 -0.00341
Al7 -0.00078 0.00021 -0.00141
Al8 0.00024 0.00016 -0.00106
S1 0.00028 0.00021 -0.00531
S2 0.00004 0.00035 0.00395
K1 -0.00004 0.00019 -0.00014
K2 0.00012 0.00008 0.00002
K3 0.00012 -0.00013 -0.00300
K4 0.00002 0.00031 0.00227
Ti1 -0.00157 0.00059 -0.00115
Ti2 0.00329 -0.00373 -0.00049
Ti3 -0.00198 -0.00048 -0.00255
Ti4 0.00472 -0.00282 -0.00441
Ti5 -0.00010 0.00012 0.00042
Ti6 -0.00016 -0.00058 0.00517

Al1 moved by -0.01500 0.00001 0.00000
N1 0.00087 -0.00125 0.00017
N2 0.00119 0.00029 0.00240
N3 -0.01614 0.00146 0.00142
N4 -0.17233 0.00422 -0.00042
N5 -0.00003 -0.00006 0.00125
N6 -0.00008 0.00013 0.00098
N7 0.00003 -0.00085 0.00141
N8 0.00012 -0.00239 -0.00088
N9 0.00114 0.00109 -0.00139
N10 -0.00030 -0.00036 0.00357
N11 -0.00465 0.00382 -0.00088
N12 -0.02191 0.00101 0.00268
N13 -0.00104 -0.00016 0.00131
N14 -0.00016 -0.00011 0.00110
N15 0.00012 0.00102 0.00229
N16 -0.00027 0.00142 -0.00496
Al1 0.23144 -0.00487 0.00039
Al2 -0.00614 0.00006 -0.00150
Al3 -0.00003 -0.00020 -0.00115
Al4 -0.00001 -0.00024 0.00045
Al5 -0.00003 0.00050 0.00179
Al6 -0.01399 -0.00040 -0.00368
Al7 0.00087 0.00020 -0.00153
Al8 -0.00004 0.00019 -0.00119
S1 0.00028 0.00021 -0.00528
S2 0.00004 0.00035 0.00387
K1 -0.00004 0.00019 -0.00011
K2 0.00012 0.00008 -0.00006
K3 0.00011 -0.00012 -0.00286
K4 0.00002 0.00031 0.00226
Ti1 -0.00157 0.00045 -0.00090
Ti2 0.00320 -0.00327 0.00026
Ti3 -0.00206 -0.00050 -0.00254
Ti4 0.00155 -0.00178 -0.00376
Ti5 -0.00012 0.00012 0.00033
Ti6 -0.00016 -0.00059 0.00516

Al1 moved by -0.00003 0.01500 0.00000
N1 0.00088 -0.00054 0.00012
N2 0.00240 -0.00064 0.00476
N3 -0.00189 0.02542 -0.00382
N4 -0.00001 0.08816 -0.02515
N5 0.00007 0.00884 0.01072
N6 -0.00007 -0.00120 0.00089
N7 0.00003 -0.00093 0.00132
N8 0.00012 -0.00239 -0.00089
N9 0.00116 0.00087 -0.00140
N10 0.00060 0.00323 0.00154
N11 -0.00502 -0.00748 0.00748
N12 -0.00008 0.10400 0.03242
N13 0.00013 -0.00760 -0.00844
N14 -0.00009 0.00133 0.00102
N15 0.00011 0.00090 0.00236
N16 -0.00027 0.00142 -0.00497
Al1 0.00004 -0.32618 0.00358
Al2 -0.00021 0.00483 -0.03178
Al3 0.00011 0.00116 -0.00379
Al4 0.00000 -0.00045 0.00045
Al5 -0.00003 0.00050 0.00179
Al6 -0.00030 0.11144 -0.01476
Al7 0.00003 0.00034 0.02921
Al8 0.00010 -0.00092 0.00160
S1 0.00028 0.00021 -0.00530
S2 0.00004 0.00035 0.00387
K1 -0.00004 0.00019 -0.00010
K2 0.00012 0.00008 -0.00003
K3 0.00012 -0.00012 -0.00284
K4 0.00002 0.00031 0.00226
Ti1 -0.00151 0.00101 -0.00109
Ti2 0.00278 0.00164 0.00407
Ti3 -0.00192 -0.00128 -0.00237
Ti4 0.00260 -0.00633 -0.00829
Ti5 -0.00011 0.00040 0.00041
Ti6 -0.00016 -0.00059 0.00517

Al1 moved by 0.00003 -0.01500 0.00000
N1 0.00107 -0.00190 0.00035
N2 0.00249 0.00151 0.00015
N3 -0.00246 -0.02238 0.00848
N4 -0.00033 -0.08773 0.02867
N5 0.00011 -0.00901 -0.00839
N6 -0.00008 0.00146 0.00096
N7 0.00003 -0.00077 0.00145
N8 0.00012 -0.00239 -0.00086
N9 0.00116 0.00122 -0.00143
N10 0.00009 -0.00380 0.00588
N11 -0.00555 0.01552 -0.00917
N12 0.00044 -0.11618 -0.03237
N13 0.00009 0.00741 0.01095
N14 -0.00008 -0.00156 0.00102
N15 0.00011 0.00113 0.00215
N16 -0.00027 0.00141 -0.00494
Al1 0.00026 0.33817 -0.00236
Al2 -0.00022 -0.00501 0.02900
Al3 0.00011 -0.00155 0.00162
Al4 0.00000 -0.00002 0.00054
Al5 -0.00003 0.00050 0.00176
Al6 -0.00115 -0.11108 0.00764
Al7 0.00006 -0.00004 -0.03241
Al8 0.00010 0.00129 -0.00388
S1 0.00028 0.00021 -0.00529
S2 0.00004 0.00035 0.00396
K1 -0.00004 0.00019 -0.00015
K2 0.00012 0.00008 -0.00001
K3 0.00011 -0.00013 -0.00302
K4 0.00002 0.00031 0.00226
Ti1 -0.00162 0.00004 -0.00098
Ti2 0.00373 -0.00895 -0.00410
Ti3 -0.00211 0.00031 -0.00271
Ti4 0.00368 0.00210 -0.00025
Ti5 -0.00011 -0.00017 0.00033
Ti6 -0.00016 -0.00058 0.00516

Al1 moved by -0.00077 -0.00032 0.01498
N1 0.00036 -0.00043 0.00007
N2 0.00200 -0.00316 0.00133
N3 -0.00382 0.00011 0.17552
N4 -0.00915 -0.03026 0.10762
N5 0.00009 -0.00069 -0.02067
N6 -0.00007 0.00105 -0.01449
N7 0.00004 -0.00030 -0.00785
N8 0.00012 -0.00331 -0.00228
N9 0.00061 0.00128 -0.00083
N10 -0.00010 0.00422 0.00111
N11 -0.00321 0.00656 0.03549
N12 -0.00101 0.03076 0.07058
N13 0.00005 0.00028 -0.00492
N14 -0.00008 -0.00084 -0.01676
N15 0.00009 -0.00030 -0.00719
N16 -0.00027 0.00250 -0.00678
Al1 0.01183 0.00984 -0.37365
Al2 -0.00061 -0.02088 0.03314
Al3 0.00009 0.00228 0.01866
Al4 -0.00001 0.00037 0.01227
Al5 -0.00004 0.00074 0.00383
Al6 -0.00131 -0.01332 -0.07858
Al7 0.00004 0.02215 0.01630
Al8 0.00009 -0.00227 0.01218
S1 0.00028 0.00025 -0.01315
S2 0.00004 0.00031 0.00215
K1 -0.00004 0.00024 0.00015
K2 0.00012 0.00021 0.01251
K3 0.00011 -0.00011 -0.00284
K4 0.00002 0.00031 0.00441
Ti1 -0.00107 -0.00008 -0.00174
Ti2 0.00116 0.02124 0.00420
Ti3 -0.00113 -0.00093 -0.00274
Ti4 0.00504 -0.02671 0.02272
Ti5 -0.00009 -0.00006 0.01257
Ti6 -0.00016 -0.00106 0.00767

Al1 moved by 0.00077 0.00032 -0.01498
N1 0.00175 -0.00210 0.00032
N2 0.00300 0.00395 0.00386
N3 -0.00046 0.00335 -0.15155
N4 0.00956 0.03103 -0.09874
N5 0.00009 0.00069 0.02654
N6 -0.00008 -0.00075 0.01887
N7 0.00002 0.00106 0.00944
N8 0.00012 -0.00173 0.00011
N9 0.00184 0.00069 -0.00213
N10 0.00090 -0.00490 0.00653
N11 -0.00737 0.00150 -0.03407
N12 0.00133 -0.03116 -0.06255
N13 0.00017 -0.00071 0.01045
N14 -0.00009 0.00036 0.02279
N15 0.00012 0.00149 0.01061
N16 -0.00027 0.00065 -0.00367
Al1 -0.01238 -0.01066 0.34641
Al2 0.00020 0.02156 -0.03944
Al3 0.00013 -0.00333 -0.02407
Al4 0.00001 -0.00131 -0.01307
Al5 -0.00003 0.00033 0.00032
Al6 -0.00016 0.01390 0.06801
Al7 0.00004 -0.02251 -0.02243
Al8 0.00011 0.00333 -0.01743
S1 0.00028 0.00018 0.00043
S2 0.00004 0.00038 0.00513
K1 -0.00004 0.00016 -0.00031
K2 0.00012 -0.00003 -0.00932
K3 0.00012 -0.00014 -0.00295
K4 0.00002 0.00032 0.00073
Ti1 -0.00221 0.00123 -0.00023
Ti2 0.00532 -0.02811 -0.00571
Ti3 -0.00311 0.00007 -0.00216
Ti4 0.00121 0.02208 -0.03211
Ti5 -0.00013 -0.00067 -0.01201
Ti6 -0.00017 -0.00024 0.00340

Al2 moved by 0.01500 -0.00001 0.00000
N1 0.00098 -0.00121 0.00023
N2 0.00248 0.00041 0.00245
N3 -0.00107 0.00159 0.00291
N4 0.02356 -0.00002 0.00201
N5 0.17139 -0.00434 -0.00187
N6 0.00011 0.00013 0.00089
N7 0.00008 -0.00086 0.00138
N8 0.00012 -0.00239 -0.00088
N9 0.00116 0.00104 -0.00141
N10 0.00034 -0.00024 0.00369
N11 -0.00563 0.00399 -0.00065
N12 -0.00062 0.00001 0.00231
N13 0.02248 -0.00109 0.00148
N14 0.00119 -0.00009 0.00104
N15 0.00002 0.00102 0.00225
N16 -0.00027 0.00142 -0.00496
Al1 0.00607 -0.00031 -0.00314
Al2 -0.24232 0.00488 0.00176
Al3 0.00577 -0.00025 -0.00103
Al4 0.00011 -0.00023 0.00051
Al5 -0.00003 0.00050 0.00178
Al6 -0.00153 0.00026 -0.00356
Al7 0.01315 0.00082 -0.00156
Al8 -0.00086 0.00015 -0.00110
S1 0.00028 0.00021 -0.00530
S2 0.00004 0.00035 0.00391
K1 -0.00004 0.00019 -0.00012
K2 0.00012 0.00008 -0.00002
K3 0.00012 -0.00013 -0.00293
K4 0.00002 0.00031 0.00226
Ti1 -0.00157 0.00052 -0.00103
Ti2 0.00332 -0.00348 -0.00009
Ti3 -0.00202 -0.00049 -0.00253
Ti4 0.00321 -0.00230 -0.00422
Ti5 0.00005 0.00012 0.00038
Ti6 -0.00016 -0.00058 0.00517

Al2 moved by -0.01500 0.00001 0.00000
N1 0.00096 -0.00122 0.00023
N2 0.00242 0.00039 0.00247
N3 -0.00329 0.00151 0.00278
N4 -0.02386 0.00011 0.00178
N5 -0.17123 -0.00490 -0.00243
N6 -0.00026 0.00013 0.00089
N7 -0.00002 -0.00086 0.00138
N8 0.00012 -0.00239 -0.00087
N9 0.00116 0.00104 -0.00141
N10 0.00036 -0.00027 0.00370
N11 -0.00491 0.00400 -0.00064
N12 0.00096 0.00007 0.00229
N13 -0.02225 -0.00044 0.00131
N14 -0.00136 -0.00009 0.00107
N15 0.00019 0.00102 0.00226
N16 -0.00027 0.00142 -0.00495
Al1 -0.00577 -0.00033 -0.00298
Al2 0.24191 0.00527 0.00260
Al3 -0.00555 -0.00024 -0.00104
Al4 -0.00012 -0.00024 0.00050
Al5 -0.00003 0.00050 0.00177
Al6 0.00008 0.00028 -0.00346
Al7 -0.01306 0.00019 -0.00155
Al8 0.00106 0.00015 -0.00115
S1 0.00028 0.00021 -0.00529
S2 0.00004 0.00035 0.00391
K1 -0.00004 0.00019 -0.00012
K2 0.00012 0.00008 -0.00003
K3 0.00011 -0.00012 -0.00293
K4 0.00002 0.00031 0.00226
Ti1 -0.00155 0.00052 -0.00103
Ti2 0.00315 -0.00346 -0.00015
Ti3 -0.00200 -0.00049 -0.00254
Ti4 0.00308 -0.00227 -0.00416
Ti5 -0.00027 0.00012 0.00036
Ti6 -0.00016 -0.00058 0.00517

Al2 moved by -0.00003 0.01500 0.00000
N1 0.00099 -0.00123 0.00022
N2 0.00247 0.00034 0.00236
N3 -0.00225 0.00034 0.00123
N4 -0.00027 0.03624 0.00699
N5 0.00006 0.08727 0.02759
N6 -0.00009 0.00950 -0.00950
N7 0.00004 -0.00261 0.00070
N8 0.00012 -0.00238 -0.00086
N9 0.00117 0.00104 -0.00141
N10 0.00036 -0.00018 0.00389
N11 -0.00514 0.00576 0.00151
N12 0.00016 -0.01427 -0.00325
N13 -0.00012 0.11059 -0.03171
N14 -0.00007 -0.00802 0.01144
N15 0.00011 0.00303 0.00174
N16 -0.00027 0.00140 -0.00493
Al1 0.00014 0.00496 -0.02448
Al2 -0.00019 -0.34526 -0.00397
Al3 0.00010 0.00420 0.02994
Al4 0.00000 0.00090 0.00395
Al5 -0.00003 0.00050 0.00175
Al6 -0.00073 0.00040 0.01826
Al7 0.00040 0.11231 0.00879
Al8 0.00009 0.00075 -0.03234
S1 0.00028 0.00021 -0.00519
S2 0.00004 0.00035 0.00393
K1 -0.00004 0.00019 -0.00013
K2 0.00012 0.00003 -0.00022
K3 0.00012 -0.00012 -0.00293
K4 0.00002 0.00032 0.00224
Ti1 -0.00158 0.00046 -0.00104
Ti2 0.00311 -0.00238 -0.00048
Ti3 -0.00203 -0.00042 -0.00250
Ti4 0.00319 -0.00322 -0.00411
Ti5 -0.00012 -0.00046 -0.00263
Ti6 -0.00016 -0.00058 0.00514

Al2 moved by 0.00003 -0.01500 0.00000
N1 0.00095 -0.00121 0.00024
N2 0.00243 0.00047 0.00255
N3 -0.00211 0.00270 0.00450
N4 -0.00004 -0.03598 -0.00289
N5 0.00016 -0.08767 -0.02676
N6 -0.00006 -0.00916 0.01128
N7 0.00003 0.00090 0.00206
N8 0.00012 -0.00240 -0.00089
N9 0.00114 0.00104 -0.00141
N10 0.00033 -0.00034 0.00351
N11 -0.00540 0.00227 -0.00286
N12 0.00017 0.01433 0.00766
N13 0.00032 -0.09881 0.02972
N14 -0.00010 0.00769 -0.00931
N15 0.00011 -0.00099 0.00275
N16 -0.00027 0.00143 -0.00498
Al1 0.00016 -0.00488 0.01778
Al2 -0.00025 0.33287 0.00839
Al3 0.00011 -0.00441 -0.03193
Al4 0.00000 -0.00135 -0.00294
Al5 -0.00003 0.00051 0.00180
Al6 -0.00073 -0.00018 -0.02483
Al7 -0.00031 -0.11178 -0.01207
Al8 0.00011 -0.00033 0.02979
S1 0.00028 0.00021 -0.00541
S2 0.00004 0.00035 0.00389
K1 -0.00004 0.00019 -0.00012
K2 0.00012 0.00013 0.00019
K3 0.00012 -0.00013 -0.00292
K4 0.00002 0.00031 0.00228
Ti1 -0.00154 0.00058 -0.00101
Ti2 0.00336 -0.00459 0.00025
Ti3 -0.00199 -0.00056 -0.00258
Ti4 0.00309 -0.00133 -0.00427
Ti5 -0.00011 0.00068 0.00336
Ti6 -0.00016 -0.00059 0.00520

Al2 moved by -0.00077 -0.00032 0.01498
N1 0.00034 -0.00074 0.00017
N2 0.00205 0.00010 0.00133
N3 -0.00233 0.00440 -0.01383
N4 -0.00130 0.00260 0.16980
N5 -0.00813 0.02953 0.11165
N6 -0.00008 -0.00046 -0.01874
N7 0.00004 -0.00282 -0.00854
N8 0.00012 -0.00323 -0.00217
N9 0.00063 0.00149 -0.00118
N10 -0.00014 0.00103 0.00178
N11 -0.00519 0.00094 -0.00950
N12 0.00022 -0.00327 0.02779
N13 -0.00100 -0.03683 0.07181
N14 -0.00016 0.00115 -0.00525
N15 0.00009 0.00119 -0.00652
N16 -0.00027 0.00241 -0.00664
Al1 -0.00013 -0.03078 0.03152
Al2 0.01154 0.00094 -0.38190
Al3 -0.00014 0.02186 0.03022
Al4 -0.00002 -0.00029 0.01563
Al5 -0.00004 0.00072 0.00367
Al6 -0.00061 0.03104 0.01413
Al7 -0.00062 0.00833 -0.06685
Al8 0.00016 -0.02344 0.01731
S1 0.00028 0.00024 -0.01248
S2 0.00004 0.00031 0.00224
K1 -0.00004 0.00023 0.00015
K2 0.00012 0.00015 0.01140
K3 0.00011 -0.00012 -0.00272
K4 0.00002 0.00031 0.00424
Ti1 -0.00097 0.00018 -0.00110
Ti2 0.00328 -0.00211 0.00588
Ti3 -0.00119 -0.00109 -0.00300
Ti4 0.00357 -0.00440 0.00320
Ti5 -0.00010 0.00140 0.00906
Ti6 -0.00016 -0.00102 0.00746

Al2 moved by 0.00077 0.00032 -0.01498
N1 0.00172 -0.00178 0.00023
N2 0.00293 0.00067 0.00380
N3 -0.00205 -0.00127 0.02166
N4 0.00109 -0.00249 -0.14676
N5 0.00897 -0.03005 -0.10576
N6 -0.00007 0.00079 0.02298
N7 0.00002 0.00326 0.01038
N8 0.00012 -0.00177 0.00007
N9 0.00180 0.00050 -0.00176
N10 0.00092 -0.00169 0.00587
N11 -0.00537 0.00707 0.01033
N12 0.00012 0.00337 -0.02030
N13 0.00121 0.03739 -0.06640
N14 -0.00002 -0.00164 0.01033
N15 0.00011 0.00010 0.01013
N16 -0.00027 0.00069 -0.00372
Al1 0.00039 0.03014 -0.04065
Al2 -0.01270 -0.00133 0.35908
Al3 0.00038 -0.02331 -0.03505
Al4 0.00001 -0.00055 -0.01629
Al5 -0.00003 0.00034 0.00038
Al6 -0.00086 -0.03027 -0.02385
Al7 0.00071 -0.00808 0.06101
Al8 0.00002 0.02498 -0.02199
S1 0.00028 0.00018 0.00010
S2 0.00004 0.00037 0.00513
K1 -0.00004 0.00016 -0.00032
K2 0.00012 0.00003 -0.00875
K3 0.00012 -0.00013 -0.00307
K4 0.00002 0.00032 0.00081
Ti1 -0.00228 0.00093 -0.00089
Ti2 0.00319 -0.00478 -0.00724
Ti3 -0.00301 0.00022 -0.00192
Ti4 0.00268 -0.00013 -0.01267
Ti5 -0.00011 -0.00202 -0.00838
Ti6 -0.00017 -0.00026 0.00350

Al3 moved by 0.01500 -0.00001 0.00000
N1 0.00097 -0.00122 0.00023
N2 0.00245 0.00040 0.00246
N3 -0.00215 0.00156 0.00285
N4 0.00143 0.00008 0.00254
N5 0.02390 -0.00005 0.00051
N6 0.18600 0.00526 -0.00270
N7 0.00115 -0.00088 0.00134
N8 0.00012 -0.00239 -0.00087
N9 0.00116 0.00104 -0.00141
N10 0.00034 -0.00026 0.00369
N11 -0.00532 0.00399 -0.00065
N12 -0.00036 0.00004 0.00234
N13 -0.00062 -0.00015 0.00119
N14 0.02122 0.00017 0.00113
N15 0.00152 0.00100 0.00229
N16 -0.00027 0.00142 -0.00495
Al1 0.00029 -0.00022 -0.00330
Al2 0.00544 0.00011 -0.00124
Al3 -0.25698 -0.00572 0.00298
Al4 0.00583 -0.00019 0.00054
Al5 -0.00003 0.00050 0.00178
Al6 -0.00058 0.00028 -0.00348
Al7 -0.00066 0.00017 -0.00146
Al8 0.01333 0.00017 -0.00122
S1 0.00028 0.00021 -0.00530
S2 0.00004 0.00035 0.00391
K1 -0.00004 0.00019 -0.00012
K2 0.00013 0.00008 -0.00002
K3 0.00012 -0.00013 -0.00293
K4 0.00002 0.00031 0.00226
Ti1 -0.00156 0.00052 -0.00103
Ti2 0.00324 -0.00347 -0.00011
Ti3 -0.00201 -0.00049 -0.00254
Ti4 0.00315 -0.00229 -0.00419
Ti5 -0.00137 0.00016 0.00033
Ti6 -0.00016 -0.00058 0.00517

Al3 moved by -0.01500 0.00001 0.00000
N1 0.00097 -0.00122 0.00023
N2 0.00245 0.00040 0.00246
N3 -0.00221 0.00155 0.00284
N4 -0.00174 0.00008 0.00253
N5 -0.02371 0.00003 0.00065
N6 -0.18612 0.00474 -0.00228
N7 -0.00108 -0.00084 0.00136
N8 0.00012 -0.00239 -0.00088
N9 0.00116 0.00104 -0.00141
N10 0.00035 -0.00026 0.00370
N11 -0.00522 0.00399 -0.00065
N12 0.00070 0.00006 0.00232
N13 0.00085 -0.00012 0.00118
N14 -0.02140 0.00081 0.00125
N15 -0.00130 0.00100 0.00229
N16 -0.00027 0.00142 -0.00496
Al1 0.00002 -0.00022 -0.00328
Al2 -0.00587 0.00009 -0.00129
Al3 0.25716 -0.00536 0.00238
Al4 -0.00584 -0.00018 0.00050
Al5 -0.00003 0.00050 0.00178
Al6 -0.00088 0.00028 -0.00346
Al7 0.00075 0.00019 -0.00152
Al8 -0.01313 -0.00047 -0.00123
S1 0.00028 0.00021 -0.00530
S2 0.00004 0.00035 0.00391
K1 -0.00004 0.00019 -0.00012
K2 0.00011 0.00008 -0.00002
K3 0.00012 -0.00012 -0.00293
K4 0.00002 0.00031 0.00226
Ti1 -0.00156 0.00052 -0.00103
Ti2 0.00322 -0.00347 -0.00013
Ti3 -0.00201 -0.00049 -0.00254
Ti4 0.00314 -0.00229 -0.00419
Ti5 0.00115 0.00012 0.00041
Ti6 -0.00016 -0.00058 0.00517

Al3 moved by -0.00003 0.01500 0.00000
N1 0.00088 -0.00117 0.00025
N2 0.00239 0.00047 0.00226
N3 -0.00216 0.00142 0.00157
N4 -0.00016 -0.00142 0.00226
N5 0.00001 0.03486 -0.00711
N6 -0.00019 0.09047 -0.02314
N7 -0.00002 0.02065 0.01143
N8 0.00012 -0.00246 -0.00097
N9 0.00108 0.00112 -0.00138
N10 0.00029 -0.00021 0.00351
N11 -0.00527 0.00409 -0.00258
N12 0.00016 0.00240 -0.00146
N13 0.00011 -0.01357 0.00424
N14 -0.00028 0.09371 0.01774
N15 0.00009 -0.00874 0.00146
N16 -0.00027 0.00150 -0.00509
Al1 0.00016 0.00115 -0.00056
Al2 -0.00024 0.00405 0.02108
Al3 0.00018 -0.32806 0.01176
Al4 0.00000 0.00242 -0.03661
Al5 -0.00003 0.00052 0.00193
Al6 -0.00072 -0.00084 -0.00171
Al7 0.00006 0.00065 -0.02025
Al8 0.00046 0.10642 -0.01102
S1 0.00028 0.00019 -0.00594
S2 0.00004 0.00035 0.00378
K1 -0.00004 0.00019 -0.00010
K2 0.00012 0.00044 0.00109
K3 0.00011 -0.00012 -0.00291
K4 0.00002 0.00031 0.00235
Ti1 -0.00148 0.00047 -0.00105
Ti2 0.00326 -0.00370 0.00078
Ti3 -0.00190 -0.00056 -0.00261
Ti4 0.00316 -0.00214 -0.00341
Ti5 -0.00006 -0.00423 0.03508
Ti6 -0.00016 -0.00062 0.00534

Al3 moved by 0.00003 -0.01500 0.00000
N1 0.00106 -0.00126 0.00021
N2 0.00251 0.00033 0.00267
N3 -0.00219 0.00168 0.00421
N4 -0.00015 0.00166 0.00297
N5 0.00017 -0.03501 0.00869
N6 0.00000 -0.08995 0.02349
N7 0.00008 -0.02234 -0.00885
N8 0.00012 -0.00233 -0.00079
N9 0.00124 0.00096 -0.00144
N10 0.00041 -0.00031 0.00390
N11 -0.00527 0.00390 0.00139
N12 0.00017 -0.00236 0.00621
N13 0.00012 0.01331 -0.00191
N14 0.00014 -0.10570 -0.01966
N15 0.00012 0.01088 0.00297
N16 -0.00027 0.00135 -0.00484
Al1 0.00014 -0.00156 -0.00621
Al2 -0.00020 -0.00456 -0.02431
Al3 0.00004 0.33959 -0.00688
Al4 0.00000 -0.00308 0.03776
Al5 -0.00003 0.00049 0.00164
Al6 -0.00073 0.00136 -0.00533
Al7 0.00004 0.00002 0.01753
Al8 -0.00026 -0.10609 0.00831
S1 0.00028 0.00022 -0.00474
S2 0.00004 0.00035 0.00402
K1 -0.00004 0.00019 -0.00014
K2 0.00012 -0.00027 -0.00100
K3 0.00012 -0.00013 -0.00294
K4 0.00002 0.00032 0.00219
Ti1 -0.00165 0.00057 -0.00101
Ti2 0.00320 -0.00323 -0.00108
Ti3 -0.00213 -0.00041 -0.00246
Ti4 0.00312 -0.00243 -0.00502
Ti5 -0.00016 0.00437 -0.03455
Ti6 -0.00016 -0.00055 0.00502

Al3 moved by -0.00077 -0.00032 0.01498
N1 0.00037 -0.00084 0.00023
N2 0.00205 0.00056 0.00114
N3 -0.00216 0.00192 -0.00897
N4 -0.00020 -0.00426 -0.01600
N5 -0.00114 -0.00412 0.16350
N6 -0.00952 -0.03748 0.11011
N7 0.00003 -0.00826 -0.01525
N8 0.00012 -0.00320 -0.00212
N9 0.00065 0.00153 -0.00123
N10 -0.00009 0.00047 0.00208
N11 -0.00528 0.00347 -0.01223
N12 0.00021 0.00425 -0.00958
N13 0.00013 0.00367 0.02605
N14 -0.00126 0.03460 0.06699
N15 0.00003 0.00064 -0.00118
N16 -0.00027 0.00237 -0.00657
Al1 0.00020 -0.00295 0.01658
Al2 -0.00051 0.03093 0.03030
Al3 0.01332 0.01625 -0.36407
Al4 -0.00033 -0.01898 0.02910
Al5 -0.00003 0.00072 0.00359
Al6 -0.00067 0.00299 0.00985
Al7 0.00009 -0.03106 0.01632
Al8 -0.00058 -0.01018 -0.06520
S1 0.00028 0.00026 -0.01219
S2 0.00004 0.00031 0.00231
K1 -0.00004 0.00023 0.00014
K2 0.00012 -0.00017 0.01059
K3 0.00011 -0.00012 -0.00274
K4 0.00002 0.00032 0.00416
Ti1 -0.00098 0.00016 -0.00109
Ti2 0.00336 -0.00384 0.00608
Ti3 -0.00123 -0.00101 -0.00300
Ti4 0.00343 -0.00258 0.00193
Ti5 -0.00009 0.02436 0.01299
Ti6 -0.00016 -0.00101 0.00737

Al3 moved by 0.00077 0.00032 -0.01498
N1 0.00168 -0.00167 0.00017
N2 0.00292 0.00021 0.00396
N3 -0.00222 0.00120 0.01655
N4 -0.00010 0.00442 0.02343
N5 0.00139 0.00408 -0.14366
N6 0.01010 0.03840 -0.10540
N7 0.00004 0.00864 0.01752
N8 0.00012 -0.00178 0.00005
N9 0.00176 0.00047 -0.00169
N10 0.00086 -0.00111 0.00553
N11 -0.00529 0.00454 0.01282
N12 0.00013 -0.00414 0.01660
N13 0.00010 -0.00400 -0.02090
N14 0.00108 -0.03561 -0.06199
N15 0.00017 0.00074 0.00472
N16 -0.00027 0.00070 -0.00374
Al1 0.00009 0.00251 -0.02585
Al2 0.00005 -0.03065 -0.03530
Al3 -0.01390 -0.01702 0.34233
Al4 0.00036 0.01866 -0.02959
Al5 -0.00003 0.00033 0.00041
Al6 -0.00080 -0.00243 -0.01944
Al7 0.00001 0.03112 -0.02149
Al8 0.00078 0.01094 0.06060
S1 0.00028 0.00016 0.00002
S2 0.00004 0.00037 0.00511
K1 -0.00004 0.00016 -0.00031
K2 0.00013 0.00037 -0.00823
K3 0.00012 -0.00013 -0.00306
K4 0.00002 0.00031 0.00082
Ti1 -0.00225 0.00094 -0.00091
Ti2 0.00311 -0.00304 -0.00731
Ti3 -0.00295 0.00013 -0.00194
Ti4 0.00282 -0.00196 -0.01128
Ti5 -0.00013 -0.02562 -0.01206
Ti6 -0.00017 -0.00026 0.00352

Al4 moved by 0.01500 -0.00001 0.00000
N1 0.00097 -0.00122 0.00023
N2 0.00245 0.00040 0.00246
N3 -0.00218 0.00155 0.00285
N4 -0.00010 0.00008 0.00254
N5 0.00166 -0.00005 0.00121
N6 0.02266 0.00005 0.00044
N7 0.22009 -0.00625 -0.00220
N8 0.00012 -0.00239 -0.00087
N9 0.00116 0.00104 -0.00141
N10 0.00035 -0.00026 0.00370
N11 -0.00527 0.00399 -0.00063
N12 0.00009 0.00006 0.00234
N13 -0.00056 -0.00015 0.00123
N14 -0.00176 -0.00017 0.00099
N15 0.02248 0.00004 0.00259
N16 -0.00027 0.00142 -0.00495
Al1 0.00015 -0.00022 -0.00330
Al2 -0.00010 0.00000 -0.00151
Al3 0.00594 -0.00027 -0.00091
Al4 -0.28991 0.00550 0.00429
Al5 -0.00004 0.00050 0.00177
Al6 -0.00072 0.00028 -0.00349
Al7 0.00020 0.00018 -0.00147
Al8 -0.00034 0.00016 -0.00119
S1 0.00027 0.00021 -0.00529
S2 0.00004 0.00035 0.00391
K1 -0.00004 0.00019 -0.00012
K2 0.00295 0.00007 -0.00008
K3 0.00012 -0.00013 -0.00293
K4 0.00002 0.00031 0.00226
Ti1 -0.00156 0.00052 -0.00103
Ti2 0.00323 -0.00347 -0.00013
Ti3 -0.00201 -0.00049 -0.00254
Ti4 0.00314 -0.00229 -0.00420
Ti5 0.01694 0.00101 0.00030
Ti6 -0.00016 -0.00058 0.00516

Al4 moved by -0.01500 0.00001 0.00000
N1 0.00097 -0.00122 0.00023
N2 0.00245 0.00040 0.00246
N3 -0.00218 0.00155 0.00285
N4 -0.00021 0.00008 0.00253
N5 -0.00148 -0.00004 0.00120
N6 -0.02281 0.00012 0.00029
N7 -0.22003 -0.00648 -0.00239
N8 0.00012 -0.00239 -0.00087
N9 0.00116 0.00104 -0.00141
N10 0.00035 -0.00026 0.00370
N11 -0.00527 0.00399 -0.00064
N12 0.00024 0.00006 0.00233
N13 0.00078 -0.00014 0.00122
N14 0.00159 -0.00014 0.00097
N15 -0.02227 0.00063 0.00237
N16 -0.00027 0.00142 -0.00495
Al1 0.00015 -0.00022 -0.00329
Al2 -0.00033 0.00000 -0.00150
Al3 -0.00573 -0.00028 -0.00086
Al4 0.28991 0.00578 0.00466
Al5 -0.00003 0.00050 0.00177
Al6 -0.00073 0.00028 -0.00348
Al7 -0.00011 0.00018 -0.00146
Al8 0.00054 0.00018 -0.00112
S1 0.00030 0.00021 -0.00529
S2 0.00004 0.00035 0.00391
K1 -0.00004 0.00019 -0.00012
K2 -0.00270 0.00005 -0.00001
K3 0.00012 -0.00012 -0.00293
K4 0.00002 0.00031 0.00226
Ti1 -0.00156 0.00052 -0.00103
Ti2 0.00323 -0.00347 -0.00012
Ti3 -0.00201 -0.00049 -0.00254
Ti4 0.00314 -0.00229 -0.00419
Ti5 -0.01717 0.00025 0.00031
Ti6 -0.00016 -0.00058 0.00516

Al4 moved by -0.00003 0.01500 0.00000
N1 0.00094 -0.00120 0.00024
N2 0.00243 0.00040 0.00242
N3 -0.00218 0.00158 0.00238
N4 -0.00015 -0.00005 0.00174
N5 0.00009 -0.00104 -0.00065
N6 -0.00015 0.03180 0.00781
N7 -0.00025 0.05960 0.04485
N8 0.00012 -0.00235 -0.00083
N9 0.00114 0.00106 -0.00139
N10 0.00033 -0.00022 0.00364
N11 -0.00527 0.00396 -0.00106
N12 0.00017 0.00016 0.00204
N13 0.00011 0.00212 0.00212
N14 -0.00009 -0.00698 -0.00468
N15 -0.00013 0.10282 -0.04408
N16 -0.00027 0.00138 -0.00493
Al1 0.00015 -0.00044 -0.00253
Al2 -0.00022 0.00111 -0.00143
Al3 0.00010 0.00274 -0.01997
Al4 0.00017 -0.33003 0.00075
Al5 -0.00003 0.00056 0.00171
Al6 -0.00072 0.00050 -0.00300
Al7 0.00005 -0.00064 -0.00048
Al8 0.00010 0.00085 0.01770
S1 0.00028 0.00035 -0.00495
S2 0.00004 0.00035 0.00395
K1 -0.00004 0.00019 -0.00013
K2 0.00012 -0.00333 -0.00412
K3 0.00012 -0.00012 -0.00293
K4 0.00002 0.00039 0.00234
Ti1 -0.00154 0.00050 -0.00104
Ti2 0.00323 -0.00347 0.00011
Ti3 -0.00198 -0.00051 -0.00256
Ti4 0.00315 -0.00231 -0.00396
Ti5 0.00034 0.14083 0.00583
Ti6 -0.00016 -0.00059 0.00513

Al4 moved by 0.00003 -0.01500 0.00000
N1 0.00100 -0.00124 0.00022
N2 0.00247 0.00039 0.00251
N3 -0.00218 0.00153 0.00341
N4 -0.00015 0.00021 0.00345
N5 0.00009 0.00090 0.00321
N6 0.00000 -0.03153 -0.00689
N7 0.00037 -0.06189 -0.04347
N8 0.00012 -0.00243 -0.00093
N9 0.00118 0.00102 -0.00143
N10 0.00037 -0.00029 0.00377
N11 -0.00527 0.00403 -0.00013
N12 0.00017 -0.00005 0.00274
N13 0.00012 -0.00238 0.00042
N14 -0.00008 0.00681 0.00677
N15 0.00032 -0.08930 0.04365
N16 -0.00027 0.00146 -0.00500
Al1 0.00015 -0.00001 -0.00418
Al2 -0.00022 -0.00114 -0.00172
Al3 0.00012 -0.00275 0.01761
Al4 -0.00019 0.31823 0.00766
Al5 -0.00003 0.00045 0.00185
Al6 -0.00073 0.00005 -0.00408
Al7 0.00005 0.00102 -0.00255
Al8 0.00010 -0.00068 -0.01975
S1 0.00028 0.00007 -0.00570
S2 0.00004 0.00035 0.00386
K1 -0.00004 0.00019 -0.00011
K2 0.00013 0.00344 0.00428
K3 0.00012 -0.00013 -0.00292
K4 0.00002 0.00024 0.00220
Ti1 -0.00159 0.00054 -0.00102
Ti2 0.00323 -0.00346 -0.00040
Ti3 -0.00205 -0.00046 -0.00250
Ti4 0.00313 -0.00226 -0.00448
Ti5 -0.00058 -0.14036 -0.00557
Ti6 -0.00016 -0.00058 0.00522

Al4 moved by -0.00077 -0.00032 0.01498
N1 0.00054 -0.00095 0.00024
N2 0.00216 0.00054 0.00149
N3 -0.00217 0.00152 -0.00548
N4 -0.00015 -0.00074 -0.00796
N5 -0.00001 0.00538 -0.01476
N6 -0.00123 0.00586 0.14825
N7 -0.01076 0.02664 0.09505
N8 0.00012 -0.00298 -0.00174
N9 0.00080 0.00140 -0.00129
N10 0.00003 0.00024 0.00258
N11 -0.00527 0.00391 -0.00899
N12 0.00018 0.00084 -0.00810
N13 0.00016 -0.00532 -0.00692
N14 0.00002 -0.00473 0.03733
N15 -0.00094 -0.03791 0.05541
N16 -0.00027 0.00215 -0.00616
Al1 0.00019 -0.00027 0.00888
Al2 -0.00022 0.00343 0.01408
Al3 -0.00022 -0.03756 0.02769
Al4 0.01441 0.00247 -0.33226
Al5 -0.00003 0.00068 0.00313
Al6 -0.00068 0.00031 0.00784
Al7 0.00004 -0.00335 0.00617
Al8 0.00012 0.03686 0.01101
S1 0.00029 0.00032 -0.01078
S2 0.00004 0.00033 0.00277
K1 -0.00004 0.00022 0.00007
K2 -0.00005 -0.00586 0.02440
K3 0.00011 -0.00012 -0.00279
K4 0.00002 0.00034 0.00326
Ti1 -0.00115 0.00026 -0.00107
Ti2 0.00332 -0.00377 0.00431
Ti3 -0.00145 -0.00085 -0.00286
Ti4 0.00335 -0.00246 0.00015
Ti5 -0.00110 0.01408 -0.04963
Ti6 -0.00016 -0.00092 0.00672

Al4 moved by 0.00077 0.00032 -0.01498
N1 0.00143 -0.00150 0.00020
N2 0.00276 0.00025 0.00350
N3 -0.00220 0.00159 0.01179
N4 -0.00016 0.00089 0.01380
N5 0.00019 -0.00546 0.01796
N6 0.00115 -0.00531 -0.13157
N7 0.01158 -0.02762 -0.09166
N8 0.00012 -0.00187 -0.00011
N9 0.00155 0.00066 -0.00156
N10 0.00069 -0.00079 0.00489
N11 -0.00528 0.00408 0.00832
N12 0.00015 -0.00072 0.01354
N13 0.00007 0.00502 0.01020
N14 -0.00019 0.00438 -0.03410
N15 0.00112 0.04091 -0.05131
N16 -0.00027 0.00076 -0.00388
Al1 0.00011 -0.00018 -0.01633
Al2 -0.00021 -0.00340 -0.01790
Al3 0.00040 0.03682 -0.03016
Al4 -0.01520 -0.00458 0.31696
Al5 -0.00003 0.00034 0.00057
Al6 -0.00078 0.00025 -0.01567
Al7 0.00005 0.00368 -0.00992
Al8 0.00009 -0.03615 -0.01378
S1 0.00028 0.00009 -0.00029
S2 0.00004 0.00037 0.00493
K1 -0.00004 0.00016 -0.00029
K2 0.00031 0.00622 -0.02411
K3 0.00012 -0.00013 -0.00305
K4 0.00002 0.00029 0.00142
Ti1 -0.00201 0.00080 -0.00097
Ti2 0.00314 -0.00315 -0.00488
Ti3 -0.00262 -0.00010 -0.00216
Ti4 0.00293 -0.00210 -0.00885
Ti5 0.00088 -0.01426 0.05070
Ti6 -0.00017 -0.00027 0.00379

Al5 moved by 0.01500 -0.00001 0.00000
N1 0.00097 -0.00122 0.00023
N2 0.00245 0.00040 0.00246
N3 -0.00218 0.00155 0.00286
N4 -0.00015 0.00008 0.00255
N5 0.00009 -0.00004 0.00121
N6 -0.00008 0.00012 0.00094
N7 0.00001 -0.00086 0.00140
N8 0.01744 -0.00208 -0.00076
N9 0.00116 0.00104 -0.00141
N10 0.00035 -0.00026 0.00370
N11 -0.00527 0.00399 -0.00063
N12 0.00017 0.00006 0.00235
N13 0.00011 -0.00015 0.00123
N14 -0.00009 -0.00011 0.00104
N15 0.00015 0.00102 0.00227
N16 0.20095 0.00666 -0.00876
Al1 0.00015 -0.00022 -0.00331
Al2 -0.00022 0.00000 -0.00150
Al3 0.00011 -0.00019 -0.00111
Al4 -0.00001 -0.00024 0.00048
Al5 -0.23478 -0.00494 0.00569
Al6 -0.00073 0.00028 -0.00350
Al7 0.00005 0.00017 -0.00148
Al8 0.00010 0.00018 -0.00114
S1 0.00616 0.00021 -0.00565
S2 -0.00031 0.00035 0.00395
K1 -0.00210 0.00020 -0.00005
K2 0.00160 0.00008 -0.00001
K3 0.00010 -0.00012 -0.00293
K4 0.00394 0.00034 0.00230
Ti1 -0.00156 0.00052 -0.00103
Ti2 0.00323 -0.00347 -0.00013
Ti3 -0.00201 -0.00049 -0.00254
Ti4 0.00314 -0.00229 -0.00420
Ti5 -0.00011 0.00012 0.00036
Ti6 0.00718 -0.00072 0.00513

Al5 moved by -0.01500 0.00001 0.00000
N1 0.00097 -0.00122 0.00023
N2 0.00245 0.00040 0.00246
N3 -0.00218 0.00155 0.00286
N4 -0.00015 0.00008 0.00254
N5 0.00009 -0.00004 0.00121
N6 -0.00007 0.00012 0.00093
N7 0.00006 -0.00085 0.00139
N8 -0.01720 -0.00139 -0.00057
N9 0.00116 0.00104 -0.00141
N10 0.00035 -0.00026 0.00370
N11 -0.00527 0.00399 -0.00063
N12 0.00017 0.00006 0.00234
N13 0.00011 -0.00015 0.00123
N14 -0.00009 -0.00011 0.00104
N15 0.00006 0.00102 0.00226
N16 -0.20147 0.00628 -0.00854
Al1 0.00015 -0.00022 -0.00330
Al2 -0.00022 0.00000 -0.00150
Al3 0.00011 -0.00019 -0.00110
Al4 0.00000 -0.00024 0.00049
Al5 0.23470 -0.00491 0.00526
Al6 -0.00073 0.00028 -0.00349
Al7 0.00005 0.00017 -0.00148
Al8 0.00010 0.00018 -0.00114
S1 -0.00559 0.00020 -0.00559
S2 0.00039 0.00036 0.00392
K1 0.00202 0.00021 -0.00004
K2 -0.00135 0.00008 -0.00001
K3 0.00013 -0.00012 -0.00293
K4 -0.00390 0.00022 0.00229
Ti1 -0.00156 0.00052 -0.00103
Ti2 0.00323 -0.00347 -0.00013
Ti3 -0.00201 -0.00049 -0.00254
Ti4 0.00314 -0.00229 -0.00420
Ti5 -0.00011 0.00012 0.00036
Ti6 -0.00751 -0.00096 0.00512

Al5 moved by -0.00003 0.01500 0.00000
N1 0.00096 -0.00122 0.00028
N2 0.00244 0.00041 0.00246
N3 -0.00218 0.00155 0.00271
N4 -0.00015 0.00008 0.00236
N5 0.00009 -0.00004 0.00102
N6 -0.00008 0.00011 0.00075
N7 0.00003 -0.00076 0.00115
N8 -0.00016 0.08867 0.01755
N9 0.00115 0.00107 -0.00140
N10 0.00034 -0.00025 0.00370
N11 -0.00527 0.00399 -0.00078
N12 0.00017 0.00006 0.00216
N13 0.00011 -0.00015 0.00104
N14 -0.00009 -0.00010 0.00084
N15 0.00011 0.00094 0.00215
N16 -0.00051 0.05775 -0.02920
Al1 0.00015 -0.00022 -0.00309
Al2 -0.00022 0.00000 -0.00131
Al3 0.00011 -0.00018 -0.00090
Al4 0.00000 -0.00018 0.00066
Al5 0.00020 -0.26737 0.01594
Al6 -0.00073 0.00028 -0.00328
Al7 0.00005 0.00018 -0.00128
Al8 0.00010 0.00017 -0.00096
S1 0.00029 0.01884 -0.00948
S2 0.00004 -0.00120 -0.00050
K1 -0.00004 -0.00483 -0.00109
K2 0.00012 0.00052 -0.00017
K3 0.00011 -0.00016 -0.00306
K4 0.00008 0.01940 0.00407
Ti1 -0.00155 0.00049 -0.00106
Ti2 0.00323 -0.00348 -0.00005
Ti3 -0.00200 -0.00049 -0.00258
Ti4 0.00315 -0.00229 -0.00413
Ti5 -0.00011 -0.00003 0.00053
Ti6 0.00005 0.08844 0.00497

Al5 moved by 0.00003 -0.01500 0.00000
N1 0.00098 -0.00121 0.00019
N2 0.00245 0.00039 0.00247
N3 -0.00218 0.00155 0.00300
N4 -0.00015 0.00008 0.00272
N5 0.00009 -0.00004 0.00139
N6 -0.00008 0.00014 0.00110
N7 0.00003 -0.00095 0.00163
N8 0.00044 -0.10497 -0.02356
N9 0.00116 0.00101 -0.00141
N10 0.00035 -0.00027 0.00370
N11 -0.00527 0.00399 -0.00049
N12 0.00017 0.00006 0.00252
N13 0.00011 -0.00015 0.00142
N14 -0.00009 -0.00012 0.00123
N15 0.00011 0.00109 0.00237
N16 -0.00008 -0.05421 0.01761
Al1 0.00015 -0.00022 -0.00350
Al2 -0.00022 0.00000 -0.00169
Al3 0.00011 -0.00020 -0.00130
Al4 0.00000 -0.00029 0.00031
Al5 -0.00026 0.27980 -0.00568
Al6 -0.00073 0.00028 -0.00369
Al7 0.00005 0.00017 -0.00167
Al8 0.00010 0.00019 -0.00131
S1 0.00028 -0.01837 -0.00180
S2 0.00004 0.00190 0.00839
K1 -0.00004 0.00523 0.00097
K2 0.00012 -0.00035 0.00016
K3 0.00012 -0.00009 -0.00281
K4 -0.00005 -0.01872 0.00080
Ti1 -0.00157 0.00054 -0.00100
Ti2 0.00323 -0.00346 -0.00020
Ti3 -0.00203 -0.00049 -0.00250
Ti4 0.00314 -0.00228 -0.00427
Ti5 -0.00011 0.00027 0.00020
Ti6 -0.00038 -0.09033 0.00469

Al5 moved by -0.00077 -0.00032 0.01498
N1 0.00123 -0.00163 -0.00240
N2 0.00256 0.00018 0.00046
N3 -0.00229 0.00162 0.00162
N4 -0.00015 0.00008 0.00106
N5 0.00009 -0.00005 -0.00030
N6 -0.00007 0.00011 -0.00043
N7 0.00003 -0.00010 -0.00015
N8 -0.00081 0.02150 0.03912
N9 0.00138 0.00099 -0.00457
N10 0.00047 -0.00061 0.00177
N11 -0.00542 0.00406 -0.00181
N12 0.00017 0.00005 0.00086
N13 0.00011 -0.00013 -0.00030
N14 -0.00009 -0.00012 -0.00059
N15 0.00010 0.00053 0.00063
N16 -0.01047 -0.01865 0.06926
Al1 0.00014 -0.00021 -0.00167
Al2 -0.00022 -0.00002 0.00003
Al3 0.00011 -0.00006 0.00039
Al4 0.00000 -0.00031 0.00169
Al5 0.01193 0.01726 -0.22481
Al6 -0.00074 0.00029 -0.00185
Al7 0.00005 0.00019 0.00007
Al8 0.00010 0.00006 0.00035
S1 -0.00005 -0.00275 0.07143
S2 0.00009 -0.00134 -0.02882
K1 0.00005 0.00142 0.02741
K2 0.00005 0.00004 -0.00089
K3 0.00011 -0.00013 0.00091
K4 -0.00018 -0.00055 -0.00028
Ti1 -0.00179 0.00065 0.00133
Ti2 0.00332 -0.00334 0.00125
Ti3 -0.00235 0.00003 0.00013
Ti4 0.00319 -0.00218 -0.00277
Ti5 -0.00011 -0.00007 0.00201
Ti6 -0.00050 -0.01683 0.04985

Al5 moved by 0.00077 0.00032 -0.01498
N1 0.00067 -0.00074 0.00327
N2 0.00232 0.00065 0.00477
N3 -0.00205 0.00147 0.00428
N4 -0.00015 0.00008 0.00426
N5 0.00009 -0.00003 0.00296
N6 -0.00008 0.00013 0.00250
N7 0.00003 -0.00161 0.00307
N8 0.00103 -0.02756 -0.04191
N9 0.00090 0.00110 0.00226
N10 0.00020 0.00016 0.00592
N11 -0.00509 0.00391 0.00073
N12 0.00017 0.00007 0.00407
N13 0.00011 -0.00018 0.00301
N14 -0.00009 -0.00011 0.00294
N15 0.00011 0.00153 0.00403
N16 0.01070 0.02329 -0.08034
Al1 0.00016 -0.00024 -0.00520
Al2 -0.00022 0.00003 -0.00328
Al3 0.00011 -0.00035 -0.00283
Al4 0.00000 -0.00017 -0.00088
Al5 -0.01277 -0.01629 0.22415
Al6 -0.00071 0.00027 -0.00540
Al7 0.00005 0.00015 -0.00328
Al8 0.00010 0.00033 -0.00286
S1 0.00065 0.00307 -0.07658
S2 0.00000 0.00198 0.03495
K1 -0.00014 -0.00103 -0.02812
K2 0.00019 0.00012 0.00058
K3 0.00012 -0.00012 -0.00758
K4 0.00021 0.00118 0.00530
Ti1 -0.00130 0.00038 -0.00375
Ti2 0.00313 -0.00361 -0.00172
Ti3 -0.00162 -0.00109 -0.00561
Ti4 0.00308 -0.00241 -0.00585
Ti5 -0.00012 0.00031 -0.00147
Ti6 0.00020 0.01532 -0.03639

Al6 moved by 0.01500 -0.00001 0.00000
N1 0.00097 -0.00121 0.00031
N2 0.00295 0.00062 0.00245
N3 -0.00266 0.00158 0.00286
N4 0.02195 0.00040 0.00255
N5 0.00122 -0.00006 0.00116
N6 -0.00002 0.00012 0.00086
N7 0.00003 -0.00085 0.00135
N8 0.00012 -0.00239 -0.00087
N9 0.00131 0.00106 -0.00142
N10 0.00168 -0.00023 0.00390
N11 0.00889 0.00421 -0.00019
N12 0.17388 0.00512 -0.00146
N13 0.00024 -0.00015 0.00111
N14 -0.00007 -0.00010 0.00093
N15 0.00010 0.00101 0.00222
N16 -0.00027 0.00142 -0.00495
Al1 0.01341 -0.00015 -0.00324
Al2 -0.00102 0.00003 -0.00142
Al3 0.00026 -0.00018 -0.00102
Al4 0.00000 -0.00023 0.00055
Al5 -0.00003 0.00050 0.00176
Al6 -0.23404 -0.00506 0.00021
Al7 0.00608 0.00023 -0.00133
Al8 0.00024 0.00017 -0.00104
S1 0.00028 0.00021 -0.00532
S2 0.00004 0.00035 0.00396
K1 -0.00004 0.00019 -0.00014
K2 0.00012 0.00008 0.00003
K3 0.00012 -0.00012 -0.00302
K4 0.00002 0.00031 0.00227
Ti1 -0.00157 0.00052 -0.00110
Ti2 0.00502 -0.00391 -0.00027
Ti3 -0.00198 -0.00043 -0.00261
Ti4 0.00304 -0.00260 -0.00464
Ti5 -0.00011 0.00012 0.00043
Ti6 -0.00016 -0.00058 0.00517

Al6 moved by -0.01500 0.00001 0.00000
N1 0.00097 -0.00122 0.00016
N2 0.00193 0.00017 0.00247
N3 -0.00171 0.00153 0.00267
N4 -0.02226 0.00104 0.00288
N5 -0.00104 -0.00005 0.00130
N6 -0.00013 0.00012 0.00099
N7 0.00003 -0.00085 0.00142
N8 0.00012 -0.00239 -0.00088
N9 0.00101 0.00102 -0.00141
N10 -0.00098 -0.00025 0.00351
N11 -0.01941 0.00380 -0.00239
N12 -0.17350 0.00426 -0.00061
N13 -0.00001 -0.00017 0.00128
N14 -0.00010 -0.00011 0.00111
N15 0.00011 0.00102 0.00229
N16 -0.00027 0.00142 -0.00496
Al1 -0.01311 -0.00091 -0.00346
Al2 0.00059 0.00003 -0.00156
Al3 -0.00004 -0.00020 -0.00117
Al4 -0.00001 -0.00024 0.00044
Al5 -0.00003 0.00050 0.00179
Al6 0.23255 -0.00441 0.00039
Al7 -0.00598 0.00023 -0.00149
Al8 -0.00003 0.00018 -0.00119
S1 0.00028 0.00021 -0.00528
S2 0.00004 0.00035 0.00387
K1 -0.00004 0.00019 -0.00010
K2 0.00012 0.00008 -0.00007
K3 0.00011 -0.00013 -0.00284
K4 0.00002 0.00031 0.00226
Ti1 -0.00156 0.00052 -0.00097
Ti2 0.00143 -0.00305 0.00027
Ti3 -0.00205 -0.00054 -0.00246
Ti4 0.00325 -0.00203 -0.00373
Ti5 -0.00012 0.00012 0.00032
Ti6 -0.00016 -0.00059 0.00516

Al6 moved by -0.00003 0.01500 0.00000
N1 0.00108 -0.00139 0.00028
N2 0.00277 0.00367 0.00035
N3 -0.00211 -0.00990 0.01078
N4 -0.00040 0.10471 0.03289
N5 0.00011 -0.00769 -0.00837
N6 -0.00008 0.00151 0.00098
N7 0.00003 -0.00078 0.00146
N8 0.00012 -0.00239 -0.00088
N9 0.00116 0.00170 -0.00148
N10 0.00036 -0.00142 0.00598
N11 -0.00509 0.02768 -0.00787
N12 0.00030 0.08875 -0.02541
N13 0.00009 0.00856 0.01086
N14 -0.00008 -0.00148 0.00105
N15 0.00011 0.00112 0.00215
N16 -0.00027 0.00142 -0.00496
Al1 0.00056 0.11094 -0.01459
Al2 -0.00023 0.00027 0.02909
Al3 0.00011 -0.00128 0.00159
Al4 0.00000 -0.00001 0.00053
Al5 -0.00003 0.00050 0.00179
Al6 -0.00084 -0.32649 0.00470
Al7 0.00006 0.00514 -0.03204
Al8 0.00010 0.00156 -0.00389
S1 0.00028 0.00021 -0.00530
S2 0.00004 0.00035 0.00388
K1 -0.00004 0.00019 -0.00011
K2 0.00012 0.00008 -0.00002
K3 0.00011 -0.00012 -0.00287
K4 0.00002 0.00031 0.00226
Ti1 -0.00156 -0.00025 -0.00080
Ti2 0.00267 -0.00726 -0.00471
Ti3 -0.00204 0.00007 -0.00262
Ti4 0.00284 0.00246 -0.00019
Ti5 -0.00011 -0.00016 0.00032
Ti6 -0.00016 -0.00059 0.00517

Al6 moved by 0.00003 -0.01500 0.00000
N1 0.00087 -0.00103 0.00017
N2 0.00212 -0.00293 0.00459
N3 -0.00228 0.01305 -0.00549
N4 0.00012 -0.11691 -0.03246
N5 0.00007 0.00772 0.01083
N6 -0.00007 -0.00128 0.00086
N7 0.00003 -0.00093 0.00130
N8 0.00012 -0.00239 -0.00087
N9 0.00116 0.00037 -0.00132
N10 0.00033 0.00098 0.00140
N11 -0.00545 -0.01976 0.00555
N12 0.00000 -0.08834 0.02853
N13 0.00014 -0.00894 -0.00849
N14 -0.00009 0.00128 0.00100
N15 0.00011 0.00091 0.00236
N16 -0.00027 0.00141 -0.00495
Al1 -0.00026 -0.11158 0.00785
Al2 -0.00020 -0.00031 -0.03233
Al3 0.00011 0.00092 -0.00380
Al4 0.00000 -0.00046 0.00046
Al5 -0.00003 0.00050 0.00177
Al6 -0.00062 0.33952 -0.00382
Al7 0.00004 -0.00498 0.02929
Al8 0.00010 -0.00121 0.00165
S1 0.00028 0.00021 -0.00529
S2 0.00004 0.00035 0.00394
K1 -0.00004 0.00019 -0.00013
K2 0.00012 0.00008 -0.00002
K3 0.00012 -0.00013 -0.00299
K4 0.00002 0.00031 0.00226
Ti1 -0.00158 0.00129 -0.00127
Ti2 0.00379 0.00067 0.00430
Ti3 -0.00200 -0.00104 -0.00246
Ti4 0.00349 -0.00739 -0.00799
Ti5 -0.00011 0.00040 0.00042
Ti6 -0.00016 -0.00058 0.00516

Al6 moved by -0.00077 -0.00032 0.01498
N1 0.00019 -0.00118 0.00068
N2 0.00194 0.00417 0.00016
N3 -0.00047 0.00509 0.03873
N4 -0.00132 0.03117 0.07087
N5 0.00004 -0.00005 -0.00433
N6 -0.00006 -0.00129 -0.01234
N7 0.00004 0.00004 -0.00765
N8 0.00012 -0.00331 -0.00228
N9 0.00051 0.00191 -0.00142
N10 -0.00019 -0.00356 0.00244
N11 -0.00714 0.00272 0.17263
N12 -0.00891 -0.03062 0.10727
N13 0.00010 -0.00012 -0.02107
N14 -0.00009 0.00151 -0.01870
N15 0.00009 -0.00076 -0.00702
N16 -0.00027 0.00250 -0.00678
Al1 -0.00041 -0.01380 -0.07839
Al2 -0.00022 0.02126 0.01578
Al3 0.00009 0.00134 0.01206
Al4 -0.00001 0.00008 0.01142
Al5 -0.00004 0.00074 0.00384
Al6 0.01084 0.01170 -0.37427
Al7 -0.00035 -0.02033 0.03339
Al8 0.00008 -0.00134 0.01843
S1 0.00028 0.00024 -0.01313
S2 0.00004 0.00031 0.00211
K1 -0.00004 0.00024 0.00016
K2 0.00012 0.00022 0.01247
K3 0.00011 -0.00013 -0.00271
K4 0.00002 0.00031 0.00441
Ti1 -0.00074 0.00032 -0.00080
Ti2 0.00535 -0.02896 0.02729
Ti3 -0.00112 -0.00123 -0.00373
Ti4 0.00165 0.02165 -0.00032
Ti5 -0.00008 0.00018 0.01317
Ti6 -0.00016 -0.00106 0.00767

Al6 moved by 0.00077 0.00032 -0.01498
N1 0.00190 -0.00135 -0.00029
N2 0.00304 -0.00342 0.00497
N3 -0.00391 -0.00193 -0.03030
N4 0.00100 -0.03157 -0.06242
N5 0.00014 0.00006 0.00962
N6 -0.00009 0.00166 0.01666
N7 0.00002 0.00072 0.00923
N8 0.00012 -0.00173 0.00011
N9 0.00194 0.00006 -0.00154
N10 0.00100 0.00291 0.00528
N11 -0.00331 0.00555 -0.15564
N12 0.00995 0.03137 -0.09876
N13 0.00013 -0.00031 0.02720
N14 -0.00008 -0.00207 0.02483
N15 0.00012 0.00196 0.01043
N16 -0.00027 0.00065 -0.00366
Al1 0.00069 0.01338 0.06819
Al2 -0.00022 -0.02174 -0.02182
Al3 0.00012 -0.00236 -0.01725
Al4 0.00001 -0.00101 -0.01220
Al5 -0.00003 0.00033 0.00031
Al6 -0.01317 -0.01142 0.34657
Al7 0.00047 0.02114 -0.03980
Al8 0.00012 0.00237 -0.02392
S1 0.00028 0.00018 0.00041
S2 0.00004 0.00038 0.00517
K1 -0.00004 0.00016 -0.00031
K2 0.00012 -0.00004 -0.00928
K3 0.00012 -0.00012 -0.00307
K4 0.00002 0.00032 0.00074
Ti1 -0.00253 0.00079 -0.00119
Ti2 0.00113 0.02199 -0.02857
Ti3 -0.00312 0.00040 -0.00116
Ti4 0.00460 -0.02618 -0.00931
Ti5 -0.00013 -0.00092 -0.01263
Ti6 -0.00017 -0.00024 0.00341

Al7 moved by 0.01500 -0.00001 0.00000
N1 0.00097 -0.00121 0.00023
N2 0.00243 0.00041 0.00245
N3 -0.00252 0.00154 0.00284
N4 -0.00096 0.00003 0.00251
N5 0.02213 -0.00102 0.00147
N6 0.00114 0.00014 0.00094
N7 0.00011 -0.00085 0.00138
N8 0.00012 -0.00239 -0.00088
N9 0.00116 0.00105 -0.00141
N10 0.00038 -0.00025 0.00369
N11 -0.00416 0.00403 -0.00057
N12 0.02376 -0.00004 0.00181
N13 0.16920 -0.00442 -0.00184
N14 0.00003 -0.00010 0.00099
N15 0.00010 0.00101 0.00226
N16 -0.00027 0.00142 -0.00496
Al1 -0.00067 -0.00024 -0.00336
Al2 0.01289 0.00066 -0.00158
Al3 -0.00060 -0.00021 -0.00106
Al4 0.00015 -0.00023 0.00050
Al5 -0.00003 0.00050 0.00178
Al6 0.00530 0.00019 -0.00333
Al7 -0.23966 0.00505 0.00175
Al8 0.00575 0.00012 -0.00105
S1 0.00028 0.00021 -0.00530
S2 0.00004 0.00035 0.00391
K1 -0.00004 0.00019 -0.00012
K2 0.00012 0.00008 -0.00001
K3 0.00012 -0.00012 -0.00293
K4 0.00002 0.00031 0.00226
Ti1 -0.00157 0.00051 -0.00103
Ti2 0.00329 -0.00348 -0.00016
Ti3 -0.00202 -0.00049 -0.00254
Ti4 0.00321 -0.00230 -0.00417
Ti5 -0.00004 0.00012 0.00038
Ti6 -0.00016 -0.00058 0.00517

Al7 moved by -0.01500 0.00001 0.00000
N1 0.00097 -0.00122 0.00023
N2 0.00246 0.00039 0.00247
N3 -0.00183 0.00157 0.00285
N4 0.00066 0.00008 0.00249
N5 -0.02195 -0.00034 0.00129
N6 -0.00129 0.00014 0.00097
N7 -0.00004 -0.00085 0.00139
N8 0.00012 -0.00239 -0.00087
N9 0.00115 0.00104 -0.00141
N10 0.00032 -0.00026 0.00370
N11 -0.00638 0.00395 -0.00072
N12 -0.02343 0.00009 0.00156
N13 -0.16900 -0.00499 -0.00240
N14 -0.00021 -0.00010 0.00100
N15 0.00011 0.00101 0.00226
N16 -0.00027 0.00142 -0.00495
Al1 0.00097 -0.00022 -0.00326
Al2 -0.01332 0.00002 -0.00157
Al3 0.00081 -0.00022 -0.00112
Al4 -0.00015 -0.00023 0.00048
Al5 -0.00003 0.00050 0.00178
Al6 -0.00676 0.00016 -0.00317
Al7 0.23977 0.00541 0.00260
Al8 -0.00555 0.00013 -0.00106
S1 0.00028 0.00021 -0.00530
S2 0.00004 0.00035 0.00391
K1 -0.00004 0.00019 -0.00012
K2 0.00012 0.00008 -0.00003
K3 0.00011 -0.00013 -0.00293
K4 0.00002 0.00031 0.00226
Ti1 -0.00155 0.00052 -0.00103
Ti2 0.00317 -0.00346 -0.00008
Ti3 -0.00200 -0.00049 -0.00253
Ti4 0.00307 -0.00227 -0.00421
Ti5 -0.00018 0.00012 0.00037
Ti6 -0.00016 -0.00058 0.00517

Al7 moved by -0.00003 0.01500 0.00000
N1 0.00095 -0.00120 0.00024
N2 0.00244 0.00050 0.00258
N3 -0.00208 0.00336 0.00444
N4 -0.00016 -0.01438 -0.00384
N5 -0.00016 0.11563 -0.03397
N6 -0.00006 -0.00798 0.01152
N7 0.00003 0.00093 0.00215
N8 0.00012 -0.00240 -0.00089
N9 0.00115 0.00105 -0.00141
N10 0.00034 -0.00030 0.00353
N11 -0.00536 0.00282 -0.00280
N12 0.00005 0.03623 0.00577
N13 0.00008 0.08733 0.02707
N14 -0.00010 0.00913 -0.00928
N15 0.00011 -0.00094 0.00287
N16 -0.00027 0.00143 -0.00497
Al1 0.00016 -0.00020 0.01927
Al2 0.00014 0.11214 0.00897
Al3 0.00010 0.00016 -0.03236
Al4 0.00000 -0.00107 -0.00306
Al5 -0.00003 0.00051 0.00180
Al6 -0.00073 0.00560 -0.02419
Al7 0.00008 -0.34885 -0.00170
Al8 0.00010 0.00487 0.02954
S1 0.00028 0.00021 -0.00538
S2 0.00004 0.00035 0.00390
K1 -0.00004 0.00019 -0.00012
K2 0.00012 0.00014 0.00014
K3 0.00012 -0.00013 -0.00293
K4 0.00002 0.00031 0.00228
Ti1 -0.00155 0.00057 -0.00101
Ti2 0.00332 -0.00445 0.00026
Ti3 -0.00200 -0.00058 -0.00257
Ti4 0.00306 -0.00126 -0.00426
Ti5 -0.00011 0.00085 0.00322
Ti6 -0.00016 -0.00059 0.00519

Al7 moved by 0.00003 -0.01500 0.00000
N1 0.00098 -0.00123 0.00022
N2 0.00246 0.00030 0.00234
N3 -0.00228 -0.00021 0.00119
N4 -0.00015 0.01447 0.00865
N5 0.00031 -0.10338 0.03176
N6 -0.00009 0.00811 -0.00961
N7 0.00004 -0.00262 0.00062
N8 0.00012 -0.00238 -0.00086
N9 0.00116 0.00103 -0.00141
N10 0.00035 -0.00020 0.00385
N11 -0.00518 0.00511 0.00156
N12 0.00028 -0.03600 -0.00208
N13 0.00018 -0.08794 -0.02621
N14 -0.00007 -0.00925 0.01127
N15 0.00011 0.00294 0.00164
N16 -0.00027 0.00141 -0.00494
Al1 0.00015 -0.00058 -0.02546
Al2 -0.00057 -0.11195 -0.01230
Al3 0.00011 -0.00047 0.02990
Al4 0.00000 0.00059 0.00401
Al5 -0.00003 0.00050 0.00176
Al6 -0.00072 -0.00451 0.01711
Al7 0.00001 0.33654 0.00635
Al8 0.00010 -0.00434 -0.03160
S1 0.00028 0.00021 -0.00523
S2 0.00004 0.00035 0.00392
K1 -0.00004 0.00019 -0.00012
K2 0.00012 0.00003 -0.00017
K3 0.00011 -0.00012 -0.00293
K4 0.00002 0.00032 0.00225
Ti1 -0.00158 0.00047 -0.00105
Ti2 0.00314 -0.00247 -0.00050
Ti3 -0.00202 -0.00040 -0.00250
Ti4 0.00323 -0.00334 -0.00411
Ti5 -0.00012 -0.00061 -0.00246
Ti6 -0.00016 -0.00058 0.00515

Al7 moved by -0.00077 -0.00032 0.01498
N1 0.00032 -0.00091 0.00029
N2 0.00199 0.00114 0.00073
N3 -0.00209 -0.00145 -0.00635
N4 -0.00011 -0.00317 0.02792
N5 -0.00100 -0.03924 0.07259
N6 -0.00014 0.00028 -0.00149
N7 0.00003 0.00194 -0.00584
N8 0.00012 -0.00325 -0.00219
N9 0.00060 0.00165 -0.00131
N10 -0.00011 -0.00006 0.00237
N11 -0.00543 0.00694 -0.01736
N12 -0.00096 0.00221 0.17046
N13 -0.00801 0.02934 0.11065
N14 -0.00010 -0.00002 -0.02216
N15 0.00009 -0.00158 -0.00610
N16 -0.00027 0.00243 -0.00666
Al1 0.00027 0.03064 0.01476
Al2 -0.00089 0.00803 -0.06692
Al3 0.00016 -0.01905 0.01678
Al4 -0.00002 0.00061 0.00793
Al5 -0.00004 0.00072 0.00370
Al6 -0.00101 -0.03055 0.03151
Al7 0.01168 0.00327 -0.38414
Al8 -0.00014 0.01842 0.03050
S1 0.00028 0.00024 -0.01261
S2 0.00004 0.00031 0.00221
K1 -0.00004 0.00023 0.00016
K2 0.00012 0.00025 0.01166
K3 0.00011 -0.00012 -0.00270
K4 0.00002 0.00031 0.00425
Ti1 -0.00092 0.00008 -0.00107
Ti2 0.00349 -0.00573 0.00751
Ti3 -0.00116 -0.00095 -0.00304
Ti4 0.00336 -0.00088 0.00180
Ti5 -0.00008 -0.00105 0.01468
Ti6 -0.00016 -0.00103 0.00749

Al7 moved by 0.00077 0.00032 -0.01498
N1 0.00176 -0.00161 0.00010
N2 0.00299 -0.00038 0.00441
N3 -0.00229 0.00459 0.01435
N4 -0.00019 0.00327 -0.01981
N5 0.00116 0.04026 -0.06715
N6 -0.00002 0.00004 0.00526
N7 0.00004 -0.00148 0.00749
N8 0.00012 -0.00177 0.00006
N9 0.00183 0.00033 -0.00163
N10 0.00089 -0.00060 0.00528
N11 -0.00514 0.00108 0.01837
N12 0.00138 -0.00213 -0.14753
N13 0.00889 -0.03026 -0.10432
N14 -0.00007 -0.00045 0.02811
N15 0.00012 0.00289 0.00960
N16 -0.00027 0.00068 -0.00373
Al1 0.00003 -0.03088 -0.02433
Al2 0.00045 -0.00795 0.06093
Al3 0.00005 0.01866 -0.02159
Al4 0.00001 -0.00151 -0.00844
Al5 -0.00003 0.00034 0.00038
Al6 -0.00050 0.03092 -0.04125
Al7 -0.01231 -0.00347 0.36095
Al8 0.00037 -0.01797 -0.03560
S1 0.00028 0.00019 0.00011
S2 0.00004 0.00037 0.00512
K1 -0.00004 0.00016 -0.00032
K2 0.00012 -0.00007 -0.00878
K3 0.00012 -0.00013 -0.00309
K4 0.00002 0.00032 0.00082
Ti1 -0.00234 0.00104 -0.00091
Ti2 0.00298 -0.00114 -0.00895
Ti3 -0.00305 0.00010 -0.00187
Ti4 0.00289 -0.00366 -0.01137
Ti5 -0.00013 0.00045 -0.01417
Ti6 -0.00017 -0.00026 0.00350

Al8 moved by 0.01500 -0.00001 0.00000
N1 0.00097 -0.00122 0.00023
N2 0.00245 0.00040 0.00246
N3 -0.00222 0.00155 0.00284
N4 -0.00064 0.00006 0.00254
N5 -0.00065 -0.00003 0.00117
N6 0.02093 0.00044 0.00101
N7 0.00114 -0.00089 0.00140
N8 0.00012 -0.00239 -0.00087
N9 0.00116 0.00104 -0.00141
N10 0.00035 -0.00026 0.00369
N11 -0.00524 0.00399 -0.00064
N12 0.00168 0.00006 0.00234
N13 0.02261 -0.00017 0.00048
N14 0.16339 0.00471 -0.00247
N15 0.00426 0.00099 0.00219
N16 -0.00027 0.00142 -0.00495
Al1 0.00029 -0.00022 -0.00328
Al2 -0.00118 -0.00001 -0.00148
Al3 0.01334 -0.00022 -0.00117
Al4 -0.00044 -0.00021 0.00048
Al5 -0.00003 0.00050 0.00178
Al6 -0.00059 0.00028 -0.00349
Al7 0.00570 0.00028 -0.00122
Al8 -0.23414 -0.00504 0.00282
S1 0.00028 0.00021 -0.00530
S2 0.00004 0.00035 0.00391
K1 -0.00004 0.00019 -0.00012
K2 0.00015 0.00008 -0.00002
K3 0.00012 -0.00012 -0.00293
K4 0.00002 0.00031 0.00226
Ti1 -0.00156 0.00052 -0.00103
Ti2 0.00323 -0.00347 -0.00012
Ti3 -0.00201 -0.00049 -0.00254
Ti4 0.00315 -0.00229 -0.00419
Ti5 0.00382 0.00019 0.00049
Ti6 -0.00016 -0.00058 0.00517

Al8 moved by -0.01500 0.00001 0.00000
N1 0.00097 -0.00122 0.00023
N2 0.00245 0.00040 0.00246
N3 -0.00213 0.00155 0.00285
N4 0.00034 0.00007 0.00252
N5 0.00083 -0.00001 0.00117
N6 -0.02108 0.00123 0.00121
N7 -0.00108 -0.00089 0.00139
N8 0.00012 -0.00239 -0.00087
N9 0.00116 0.00104 -0.00141
N10 0.00035 -0.00026 0.00370
N11 -0.00530 0.00399 -0.00065
N12 -0.00135 0.00007 0.00233
N13 -0.02238 -0.00007 0.00066
N14 -0.16353 0.00405 -0.00200
N15 -0.00404 0.00099 0.00219
N16 -0.00027 0.00142 -0.00495
Al1 0.00001 -0.00023 -0.00328
Al2 0.00075 0.00003 -0.00155
Al3 -0.01313 -0.00087 -0.00118
Al4 0.00044 -0.00021 0.00053
Al5 -0.00003 0.00050 0.00178
Al6 -0.00086 0.00028 -0.00348
Al7 -0.00561 0.00026 -0.00128
Al8 0.23431 -0.00470 0.00212
S1 0.00028 0.00021 -0.00530
S2 0.00004 0.00035 0.00391
K1 -0.00004 0.00019 -0.00012
K2 0.00009 0.00008 -0.00002
K3 0.00012 -0.00013 -0.00293
K4 0.00002 0.00031 0.00226
Ti1 -0.00156 0.00052 -0.00103
Ti2 0.00323 -0.00347 -0.00012
Ti3 -0.00201 -0.00049 -0.00254
Ti4 0.00314 -0.00229 -0.00420
Ti5 -0.00405 0.00022 0.00044
Ti6 -0.00016 -0.00058 0.00517

Al8 moved by -0.00003 0.01500 0.00000
N1 0.00106 -0.00126 0.00021
N2 0.00251 0.00033 0.00267
N3 -0.00219 0.00166 0.00418
N4 -0.00016 0.00244 0.00284
N5 0.00009 -0.01359 0.00898
N6 -0.00033 0.11653 0.02995
N7 0.00007 -0.01804 -0.01049
N8 0.00012 -0.00234 -0.00080
N9 0.00123 0.00097 -0.00144
N10 0.00041 -0.00031 0.00389
N11 -0.00526 0.00387 0.00136
N12 0.00016 -0.00144 0.00617
N13 0.00003 0.03474 0.00065
N14 -0.00009 0.08584 -0.01598
N15 0.00010 0.01366 0.00389
N16 -0.00027 0.00135 -0.00485
Al1 0.00014 -0.00135 -0.00612
Al2 -0.00021 0.00071 -0.02557
Al3 0.00047 0.10596 -0.00962
Al4 -0.00002 0.00050 0.03684
Al5 -0.00003 0.00050 0.00166
Al6 -0.00074 0.00168 -0.00536
Al7 0.00003 0.00452 0.01677
Al8 0.00013 -0.34003 0.00056
S1 0.00028 0.00023 -0.00480
S2 0.00004 0.00035 0.00401
K1 -0.00004 0.00019 -0.00014
K2 0.00012 -0.00031 -0.00098
K3 0.00012 -0.00013 -0.00294
K4 0.00002 0.00033 0.00221
Ti1 -0.00165 0.00057 -0.00101
Ti2 0.00320 -0.00323 -0.00106
Ti3 -0.00213 -0.00042 -0.00246
Ti4 0.00312 -0.00243 -0.00501
Ti5 -0.00016 0.00849 -0.03324
Ti6 -0.00016 -0.00056 0.00504

Al8 moved by 0.00003 -0.01500 0.00000
N1 0.00088 -0.00117 0.00025
N2 0.00239 0.00047 0.00226
N3 -0.00217 0.00144 0.00158
N4 -0.00014 -0.00235 0.00228
N5 0.00009 0.01358 -0.00673
N6 0.00022 -0.12952 -0.03280
N7 0.00000 0.01665 0.01332
N8 0.00012 -0.00245 -0.00097
N9 0.00108 0.00112 -0.00138
N10 0.00029 -0.00020 0.00351
N11 -0.00527 0.00410 -0.00258
N12 0.00018 0.00164 -0.00137
N13 0.00019 -0.03520 0.00090
N14 -0.00011 -0.08567 0.01653
N15 0.00011 -0.01185 0.00054
N16 -0.00027 0.00150 -0.00508
Al1 0.00016 0.00086 -0.00051
Al2 -0.00022 -0.00037 0.02285
Al3 -0.00025 -0.10655 0.00690
Al4 0.00001 -0.00103 -0.03632
Al5 -0.00003 0.00051 0.00192
Al6 -0.00072 -0.00109 -0.00176
Al7 0.00006 -0.00470 -0.01992
Al8 0.00006 0.35391 0.00494
S1 0.00028 0.00019 -0.00590
S2 0.00004 0.00035 0.00379
K1 -0.00004 0.00019 -0.00010
K2 0.00012 0.00049 0.00111
K3 0.00011 -0.00012 -0.00291
K4 0.00002 0.00030 0.00234
Ti1 -0.00148 0.00047 -0.00105
Ti2 0.00326 -0.00371 0.00078
Ti3 -0.00190 -0.00056 -0.00261
Ti4 0.00316 -0.00215 -0.00341
Ti5 -0.00007 -0.00850 0.03427
Ti6 -0.00016 -0.00062 0.00533

Al8 moved by -0.00077 -0.00032 0.01498
N1 0.00037 -0.00086 0.00024
N2 0.00204 0.00062 0.00103
N3 -0.00217 0.00101 -0.00893
N4 -0.00012 0.00410 -0.00944
N5 0.00011 0.00339 0.02594
N6 -0.00124 0.03949 0.07189
N7 -0.00003 0.00273 0.00005
N8 0.00012 -0.00321 -0.00212
N9 0.00064 0.00155 -0.00125
N10 -0.00009 0.00041 0.00218
N11 -0.00526 0.00438 -0.01236
N12 0.00013 -0.00414 -0.01622
N13 -0.00106 -0.00283 0.17004
N14 -0.00845 -0.03450 0.10424
N15 -0.00007 0.00113 -0.01310
N16 -0.00027 0.00238 -0.00657
Al1 0.00020 0.00253 0.01028
Al2 -0.00016 -0.03113 0.01691
Al3 -0.00058 -0.01230 -0.06523
Al4 -0.00001 0.01805 0.01189
Al5 -0.00004 0.00070 0.00360
Al6 -0.00067 -0.00251 0.01629
Al7 -0.00024 0.03068 0.03076
Al8 0.01220 0.00560 -0.37700
S1 0.00028 0.00022 -0.01226
S2 0.00004 0.00031 0.00231
K1 -0.00004 0.00023 0.00014
K2 0.00012 0.00039 0.01081
K3 0.00011 -0.00012 -0.00273
K4 0.00002 0.00030 0.00411
Ti1 -0.00097 0.00013 -0.00109
Ti2 0.00335 -0.00384 0.00612
Ti3 -0.00122 -0.00098 -0.00299
Ti4 0.00343 -0.00257 0.00194
Ti5 -0.00032 -0.02038 0.03318
Ti6 -0.00016 -0.00100 0.00736

Al8 moved by 0.00077 0.00032 -0.01498
N1 0.00169 -0.00165 0.00016
N2 0.00293 0.00014 0.00407
N3 -0.00221 0.00212 0.01653
N4 -0.00019 -0.00397 0.01689
N5 0.00007 -0.00337 -0.02092
N6 0.00108 -0.03980 -0.06767
N7 0.00009 -0.00255 0.00162
N8 0.00012 -0.00178 0.00005
N9 0.00177 0.00045 -0.00168
N10 0.00086 -0.00105 0.00543
N11 -0.00531 0.00363 0.01297
N12 0.00020 0.00429 0.02328
N13 0.00136 0.00268 -0.14952
N14 0.00896 0.03471 -0.09875
N15 0.00028 0.00016 0.01706
N16 -0.00027 0.00070 -0.00375
Al1 0.00009 -0.00298 -0.01952
Al2 -0.00027 0.03095 -0.02208
Al3 0.00078 0.01156 0.06063
Al4 0.00000 -0.01932 -0.01218
Al5 -0.00003 0.00035 0.00041
Al6 -0.00080 0.00308 -0.02597
Al7 0.00030 -0.03017 -0.03583
Al8 -0.01276 -0.00520 0.35507
S1 0.00028 0.00020 0.00005
S2 0.00004 0.00037 0.00510
K1 -0.00004 0.00016 -0.00031
K2 0.00012 -0.00021 -0.00838
K3 0.00012 -0.00013 -0.00307
K4 0.00002 0.00033 0.00089
Ti1 -0.00227 0.00097 -0.00091
Ti2 0.00312 -0.00304 -0.00736
Ti3 -0.00296 0.00010 -0.00194
Ti4 0.00283 -0.00196 -0.01130
Ti5 0.00014 0.02048 -0.03259
Ti6 -0.00017 -0.00026 0.00353

S1 moved by 0.01500 -0.00001 0.00000
N1 0.00097 -0.00122 0.00022
N2 0.00245 0.00040 0.00246
N3 -0.00218 0.00155 0.00291
N4 -0.00015 0.00008 0.00261
N5 0.00009 -0.00004 0.00128
N6 -0.00008 0.00012 0.00100
N7 -0.00004 -0.00087 0.00146
N8 -0.00263 -0.00241 -0.00093
N9 0.00116 0.00104 -0.00142
N10 0.00035 -0.00026 0.00370
N11 -0.00527 0.00399 -0.00058
N12 0.00017 0.00006 0.00241
N13 0.00011 -0.00015 0.00130
N14 -0.00009 -0.00011 0.00111
N15 0.00025 0.00102 0.00233
N16 0.00586 0.00146 -0.00504
Al1 0.00015 -0.00022 -0.00338
Al2 -0.00022 0.00000 -0.00157
Al3 0.00011 -0.00019 -0.00117
Al4 -0.00002 -0.00024 0.00044
Al5 0.00584 0.00049 0.00204
Al6 -0.00073 0.00028 -0.00357
Al7 0.00005 0.00017 -0.00155
Al8 0.00010 0.00018 -0.00120
S1 -0.03713 -0.00014 -0.00576
S2 0.00006 0.00035 0.00385
K1 0.00001 0.00019 -0.00011
K2 0.01007 0.00008 0.00024
K3 0.00012 -0.00013 -0.00292
K4 0.01726 0.00066 0.00226
Ti1 -0.00157 0.00052 -0.00102
Ti2 0.00323 -0.00347 -0.00016
Ti3 -0.00202 -0.00049 -0.00253
Ti4 0.00314 -0.00228 -0.00422
Ti5 -0.00013 0.00014 0.00028
Ti6 0.00069 -0.00058 0.00525

S1 moved by -0.01500 0.00001 0.00000
N1 0.00097 -0.00122 0.00022
N2 0.00245 0.00040 0.00246
N3 -0.00218 0.00155 0.00291
N4 -0.00015 0.00008 0.00261
N5 0.00009 -0.00004 0.00128
N6 -0.00007 0.00012 0.00100
N7 0.00010 -0.00087 0.00147
N8 0.00288 -0.00238 -0.00085
N9 0.00116 0.00104 -0.00142
N10 0.00035 -0.00026 0.00370
N11 -0.00527 0.00399 -0.00058
N12 0.00017 0.00006 0.00241
N13 0.00011 -0.00015 0.00130
N14 -0.00009 -0.00011 0.00111
N15 -0.00004 0.00102 0.00233
N16 -0.00640 0.00149 -0.00508
Al1 0.00015 -0.00022 -0.00338
Al2 -0.00022 0.00000 -0.00157
Al3 0.00011 -0.00019 -0.00117
Al4 0.00001 -0.00024 0.00044
Al5 -0.00591 0.00048 0.00211
Al6 -0.00073 0.00028 -0.00357
Al7 0.00005 0.00017 -0.00155
Al8 0.00010 0.00018 -0.00121
S1 0.03769 0.00050 -0.00587
S2 0.00002 0.00035 0.00386
K1 -0.00010 0.00019 -0.00011
K2 -0.00982 0.00009 0.00024
K3 0.00011 -0.00013 -0.00292
K4 -0.01722 -0.00004 0.00225
Ti1 -0.00157 0.00052 -0.00102
Ti2 0.00323 -0.00347 -0.00016
Ti3 -0.00202 -0.00049 -0.00253
Ti4 0.00314 -0.00228 -0.00423
Ti5 -0.00010 0.00014 0.00027
Ti6 -0.00102 -0.00059 0.00524

S1 moved by -0.00003 0.01500 0.00000
N1 0.00097 -0.00122 0.00021
N2 0.00245 0.00040 0.00245
N3 -0.00218 0.00155 0.00284
N4 -0.00015 0.00008 0.00252
N5 0.00009 -0.00004 0.00118
N6 -0.00008 0.00009 0.00089
N7 0.00003 -0.00085 0.00127
N8 0.00012 0.00425 0.01107
N9 0.00116 0.00104 -0.00143
N10 0.00035 -0.00026 0.00368
N11 -0.00527 0.00399 -0.00065
N12 0.00017 0.00006 0.00232
N13 0.00011 -0.00016 0.00121
N14 -0.00009 -0.00010 0.00103
N15 0.00011 0.00095 0.00240
N16 -0.00030 0.00345 -0.01617
Al1 0.00015 -0.00022 -0.00327
Al2 -0.00022 0.00000 -0.00147
Al3 0.00011 -0.00020 -0.00106
Al4 0.00000 -0.00010 0.00061
Al5 -0.00003 0.01910 -0.00056
Al6 -0.00073 0.00028 -0.00347
Al7 0.00005 0.00017 -0.00145
Al8 0.00010 0.00020 -0.00113
S1 -0.00001 -0.06093 -0.00415
S2 0.00004 0.00066 0.00436
K1 -0.00004 0.00058 0.00000
K2 0.00010 0.00079 -0.00001
K3 0.00012 -0.00012 -0.00289
K4 0.00037 0.04115 0.00186
Ti1 -0.00156 0.00052 -0.00101
Ti2 0.00323 -0.00347 -0.00011
Ti3 -0.00201 -0.00049 -0.00252
Ti4 0.00314 -0.00229 -0.00418
Ti5 -0.00011 -0.00015 0.00031
Ti6 -0.00018 -0.00874 0.00536

S1 moved by 0.00003 -0.01500 0.00000
N1 0.00097 -0.00122 0.00025
N2 0.00245 0.00040 0.00248
N3 -0.00218 0.00155 0.00288
N4 -0.00015 0.00008 0.00257
N5 0.00009 -0.00004 0.00124
N6 -0.00008 0.00015 0.00098
N7 0.00003 -0.00086 0.00153
N8 0.00012 -0.00899 -0.01295
N9 0.00116 0.00104 -0.00139
N10 0.00035 -0.00026 0.00371
N11 -0.00527 0.00399 -0.00061
N12 0.00017 0.00006 0.00237
N13 0.00011 -0.00015 0.00126
N14 -0.00009 -0.00012 0.00106
N15 0.00011 0.00109 0.00213
N16 -0.00024 -0.00082 0.00640
Al1 0.00015 -0.00022 -0.00333
Al2 -0.00022 0.00000 -0.00153
Al3 0.00011 -0.00017 -0.00116
Al4 0.00000 -0.00038 0.00037
Al5 -0.00004 -0.01810 0.00444
Al6 -0.00073 0.00028 -0.00352
Al7 0.00005 0.00017 -0.00151
Al8 0.00010 0.00016 -0.00115
S1 0.00057 0.06144 -0.00617
S2 0.00004 0.00004 0.00348
K1 -0.00004 -0.00021 -0.00025
K2 0.00015 -0.00063 -0.00019
K3 0.00012 -0.00013 -0.00297
K4 -0.00034 -0.04053 0.00216
Ti1 -0.00156 0.00052 -0.00105
Ti2 0.00323 -0.00347 -0.00014
Ti3 -0.00201 -0.00049 -0.00256
Ti4 0.00314 -0.00229 -0.00422
Ti5 -0.00011 0.00040 0.00040
Ti6 -0.00015 0.00768 0.00501

S1 moved by -0.00077 -0.00032 0.01498
N1 0.00107 -0.00114 0.00162
N2 0.00255 0.00044 0.00408
N3 -0.00212 0.00154 0.00831
N4 -0.00016 0.00007 0.00929
N5 0.00009 0.00003 0.00813
N6 -0.00008 0.00017 0.00703
N7 0.00004 -0.00364 0.00743
N8 0.00025 0.01033 0.01122
N9 0.00124 0.00086 0.00022
N10 0.00046 -0.00035 0.00536
N11 -0.00518 0.00399 0.00474
N12 0.00016 0.00009 0.00908
N13 0.00011 -0.00027 0.00828
N14 -0.00009 -0.00013 0.00865
N15 0.00011 0.00323 0.00885
N16 -0.00054 -0.01788 0.02287
Al1 0.00013 -0.00023 -0.01090
Al2 -0.00022 0.00013 -0.00851
Al3 0.00011 -0.00090 -0.00790
Al4 0.00000 0.00005 -0.00512
Al5 -0.00040 -0.00369 0.07273
Al6 -0.00075 0.00027 -0.01107
Al7 0.00004 0.00008 -0.00859
Al8 0.00010 0.00085 -0.00796
S1 0.00235 0.00252 -0.16426
S2 0.00004 0.00049 0.02106
K1 -0.00004 -0.00046 -0.00322
K2 -0.00043 0.00018 0.03542
K3 0.00012 -0.00013 -0.00510
K4 -0.00087 -0.00046 0.01652
Ti1 -0.00168 0.00061 -0.00227
Ti2 0.00313 -0.00338 -0.00340
Ti3 -0.00215 -0.00057 -0.00377
Ti4 0.00299 -0.00223 -0.00744
Ti5 -0.00013 0.00054 -0.00645
Ti6 -0.00026 0.00896 -0.01495

S1 moved by 0.00077 0.00032 -0.01498
N1 0.00092 -0.00131 -0.00110
N2 0.00238 0.00035 0.00101
N3 -0.00224 0.00157 -0.00150
N4 -0.00015 0.00008 -0.00284
N5 0.00009 -0.00008 -0.00433
N6 -0.00007 0.00010 -0.00406
N7 0.00002 0.00275 -0.00480
N8 -0.00001 -0.01558 -0.01364
N9 0.00111 0.00118 -0.00298
N10 0.00027 -0.00022 0.00222
N11 -0.00535 0.00400 -0.00492
N12 0.00017 0.00003 -0.00303
N13 0.00011 -0.00008 -0.00437
N14 -0.00008 -0.00019 -0.00493
N15 0.00010 -0.00149 -0.00448
N16 0.00001 0.02133 -0.03386
Al1 0.00016 -0.00022 0.00276
Al2 -0.00021 -0.00008 0.00411
Al3 0.00010 0.00029 0.00437
Al4 0.00000 -0.00069 0.00534
Al5 0.00029 0.00481 -0.07507
Al6 -0.00071 0.00028 0.00255
Al7 0.00005 0.00023 0.00419
Al8 0.00010 -0.00025 0.00436
S1 -0.00168 -0.00221 0.15774
S2 0.00005 0.00019 -0.01393
K1 -0.00004 0.00085 0.00307
K2 0.00061 -0.00001 -0.03252
K3 0.00011 -0.00012 -0.00092
K4 0.00092 0.00112 -0.01136
Ti1 -0.00150 0.00046 0.00016
Ti2 0.00332 -0.00353 0.00254
Ti3 -0.00194 -0.00038 -0.00133
Ti4 0.00327 -0.00232 -0.00155
Ti5 -0.00009 -0.00057 0.00677
Ti6 -0.00006 -0.01032 0.02634

S2 moved by 0.01500 -0.00001 0.00000
N1 0.00093 -0.00122 0.00021
N2 0.00244 0.00040 0.00245
N3 -0.00218 0.00155 0.00285
N4 -0.00015 0.00008 0.00254
N5 0.00009 -0.00004 0.00120
N6 -0.00008 0.00012 0.00093
N7 0.00003 -0.00085 0.00139
N8 -0.00388 -0.00234 -0.00062
N9 0.00136 0.00105 -0.00143
N10 0.00035 -0.00026 0.00369
N11 -0.00527 0.00399 -0.00064
N12 0.00017 0.00006 0.00234
N13 0.00011 -0.00015 0.00122
N14 -0.00009 -0.00011 0.00103
N15 0.00011 0.00102 0.00226
N16 -0.00043 0.00155 -0.00501
Al1 0.00015 -0.00022 -0.00329
Al2 -0.00022 0.00000 -0.00149
Al3 0.00011 -0.00019 -0.00110
Al4 0.00000 -0.00024 0.00049
Al5 -0.00038 0.00049 0.00189
Al6 -0.00073 0.00028 -0.00348
Al7 0.00005 0.00017 -0.00147
Al8 0.00010 0.00018 -0.00113
S1 0.00030 0.00022 -0.00534
S2 -0.03406 -0.00007 0.00436
K1 0.01726 0.00054 -0.00008
K2 0.00011 0.00008 -0.00002
K3 0.00747 -0.00014 -0.00310
K4 -0.00002 0.00032 0.00229
Ti1 -0.00158 0.00052 -0.00102
Ti2 0.00323 -0.00347 -0.00012
Ti3 -0.00199 -0.00049 -0.00252
Ti4 0.00314 -0.00229 -0.00419
Ti5 -0.00011 0.00012 0.00037
Ti6 0.01366 -0.00068 0.00457

S2 moved by -0.01500 0.00001 0.00000
N1 0.00101 -0.00122 0.00021
N2 0.00246 0.00040 0.00245
N3 -0.00218 0.00155 0.00285
N4 -0.00015 0.00008 0.00254
N5 0.00009 -0.00004 0.00120
N6 -0.00008 0.00012 0.00092
N7 0.00003 -0.00085 0.00139
N8 0.00412 -0.00237 -0.00070
N9 0.00096 0.00103 -0.00143
N10 0.00034 -0.00026 0.00368
N11 -0.00527 0.00399 -0.00064
N12 0.00017 0.00006 0.00234
N13 0.00011 -0.00015 0.00122
N14 -0.00009 -0.00011 0.00103
N15 0.00011 0.00102 0.00226
N16 -0.00011 0.00151 -0.00502
Al1 0.00015 -0.00022 -0.00329
Al2 -0.00022 0.00000 -0.00149
Al3 0.00011 -0.00019 -0.00110
Al4 0.00000 -0.00024 0.00049
Al5 0.00032 0.00049 0.00185
Al6 -0.00073 0.00028 -0.00348
Al7 0.00005 0.00017 -0.00147
Al8 0.00010 0.00018 -0.00113
S1 0.00026 0.00022 -0.00533
S2 0.03416 0.00061 0.00431
K1 -0.01734 -0.00017 -0.00010
K2 0.00013 0.00008 -0.00002
K3 -0.00724 -0.00011 -0.00311
K4 0.00006 0.00032 0.00228
Ti1 -0.00155 0.00052 -0.00101
Ti2 0.00323 -0.00347 -0.00012
Ti3 -0.00204 -0.00048 -0.00252
Ti4 0.00314 -0.00229 -0.00419
Ti5 -0.00011 0.00012 0.00037
Ti6 -0.01399 -0.00060 0.00477

S2 moved by -0.00003 0.01500 0.00000
N1 0.00099 -0.00127 0.00019
N2 0.00246 0.00039 0.00233
N3 -0.00219 0.00155 0.00287
N4 -0.00015 0.00008 0.00257
N5 0.00009 -0.00004 0.00123
N6 -0.00008 0.00012 0.00095
N7 0.00003 -0.00086 0.00142
N8 0.00009 -0.00697 0.00691
N9 0.00118 0.00092 -0.00179
N10 0.00036 -0.00029 0.00358
N11 -0.00528 0.00400 -0.00061
N12 0.00017 0.00006 0.00236
N13 0.00011 -0.00015 0.00125
N14 -0.00009 -0.00011 0.00106
N15 0.00011 0.00102 0.00229
N16 -0.00022 -0.00333 -0.01280
Al1 0.00015 -0.00022 -0.00333
Al2 -0.00022 0.00000 -0.00152
Al3 0.00011 -0.00019 -0.00113
Al4 0.00000 -0.00024 0.00047
Al5 -0.00004 -0.00101 0.00010
Al6 -0.00073 0.00028 -0.00352
Al7 0.00005 0.00017 -0.00150
Al8 0.00010 0.00018 -0.00116
S1 0.00028 0.00051 -0.00517
S2 -0.00027 -0.06115 0.00370
K1 0.00031 0.04081 0.00038
K2 0.00012 0.00009 -0.00006
K3 0.00010 0.00098 -0.00251
K4 0.00002 0.00033 0.00204
Ti1 -0.00158 0.00036 -0.00079
Ti2 0.00324 -0.00345 -0.00008
Ti3 -0.00204 -0.00032 -0.00243
Ti4 0.00314 -0.00228 -0.00415
Ti5 -0.00011 0.00012 0.00033
Ti6 -0.00019 0.02989 0.00653

S2 moved by 0.00003 -0.01500 0.00000
N1 0.00095 -0.00116 0.00025
N2 0.00244 0.00040 0.00257
N3 -0.00217 0.00155 0.00283
N4 -0.00015 0.00008 0.00251
N5 0.00009 -0.00004 0.00117
N6 -0.00008 0.00012 0.00090
N7 0.00003 -0.00084 0.00136
N8 0.00015 0.00197 -0.00867
N9 0.00114 0.00116 -0.00104
N10 0.00033 -0.00022 0.00380
N11 -0.00526 0.00399 -0.00067
N12 0.00017 0.00006 0.00231
N13 0.00011 -0.00015 0.00119
N14 -0.00009 -0.00011 0.00100
N15 0.00011 0.00101 0.00223
N16 -0.00031 0.00632 0.00301
Al1 0.00015 -0.00022 -0.00326
Al2 -0.00022 0.00000 -0.00146
Al3 0.00011 -0.00019 -0.00107
Al4 0.00000 -0.00024 0.00051
Al5 -0.00003 0.00209 0.00351
Al6 -0.00073 0.00028 -0.00345
Al7 0.00005 0.00017 -0.00144
Al8 0.00010 0.00018 -0.00110
S1 0.00028 -0.00011 -0.00548
S2 0.00037 0.06189 0.00422
K1 -0.00040 -0.04040 -0.00020
K2 0.00012 0.00008 0.00001
K3 0.00013 -0.00122 -0.00320
K4 0.00002 0.00029 0.00252
Ti1 -0.00154 0.00068 -0.00125
Ti2 0.00322 -0.00349 -0.00016
Ti3 -0.00198 -0.00066 -0.00263
Ti4 0.00314 -0.00230 -0.00423
Ti5 -0.00011 0.00012 0.00040
Ti6 -0.00013 -0.03110 0.00300

S2 moved by -0.00077 -0.00032 0.01498
N1 0.00019 0.00023 0.00688
N2 0.00209 0.00096 0.00763
N3 -0.00189 0.00136 0.00415
N4 -0.00016 0.00008 0.00404
N5 0.00009 -0.00003 0.00272
N6 -0.00008 0.00013 0.00228
N7 0.00003 -0.00148 0.00284
N8 0.00040 0.01466 0.01467
N9 0.00049 0.00083 0.00764
N10 -0.00006 0.00086 0.00847
N11 -0.00486 0.00376 0.00057
N12 0.00017 0.00006 0.00386
N13 0.00011 -0.00017 0.00276
N14 -0.00009 -0.00011 0.00266
N15 0.00011 0.00141 0.00373
N16 -0.00022 -0.02145 0.01433
Al1 0.00019 -0.00027 -0.00489
Al2 -0.00022 0.00003 -0.00303
Al3 0.00011 -0.00032 -0.00259
Al4 0.00000 -0.00020 -0.00064
Al5 0.00000 -0.00394 -0.03013
Al6 -0.00068 0.00025 -0.00512
Al7 0.00005 0.00016 -0.00303
Al8 0.00010 0.00029 -0.00261
S1 0.00027 0.00064 0.01212
S2 0.00182 0.00145 -0.19145
K1 -0.00094 -0.00097 0.01747
K2 0.00012 0.00008 -0.00066
K3 -0.00023 0.00000 0.01401
K4 0.00002 0.00054 -0.00588
Ti1 -0.00088 0.00047 -0.00743
Ti2 0.00301 -0.00383 -0.00279
Ti3 -0.00099 -0.00224 -0.00986
Ti4 0.00306 -0.00265 -0.00700
Ti5 -0.00012 0.00033 -0.00122
Ti6 -0.00104 0.00902 0.14553

S2 moved by 0.00077 0.00032 -0.01498
N1 0.00176 -0.00267 -0.00645
N2 0.00281 -0.00017 -0.00273
N3 -0.00248 0.00174 0.00169
N4 -0.00015 0.00007 0.00121
N5 0.00009 -0.00005 -0.00014
N6 -0.00007 0.00011 -0.00028
N7 0.00003 -0.00022 0.00003
N8 -0.00015 -0.01921 -0.01660
N9 0.00184 0.00126 -0.01049
N10 0.00076 -0.00139 -0.00110
N11 -0.00569 0.00422 -0.00171
N12 0.00017 0.00005 0.00098
N13 0.00011 -0.00014 -0.00013
N14 -0.00009 -0.00012 -0.00040
N15 0.00010 0.00062 0.00087
N16 -0.00032 0.02402 -0.02439
Al1 0.00011 -0.00018 -0.00189
Al2 -0.00021 -0.00002 -0.00013
Al3 0.00011 -0.00008 0.00022
Al4 0.00000 -0.00028 0.00152
Al5 -0.00007 0.00486 0.03388
Al6 -0.00077 0.00031 -0.00204
Al7 0.00005 0.00019 -0.00009
Al8 0.00010 0.00008 0.00018
S1 0.00029 -0.00022 -0.02284
S2 -0.00182 -0.00077 0.19064
K1 0.00085 0.00132 -0.01766
K2 0.00012 0.00008 0.00055
K3 0.00050 -0.00026 -0.02110
K4 0.00002 0.00009 0.01039
Ti1 -0.00226 0.00057 0.00541
Ti2 0.00345 -0.00310 0.00249
Ti3 -0.00305 0.00127 0.00483
Ti4 0.00322 -0.00191 -0.00143
Ti5 -0.00011 -0.00009 0.00182
Ti6 0.00075 -0.01003 -0.12511

K1 moved by 0.01500 -0.00001 0.00000
N1 0.00098 -0.00122 0.00022
N2 0.00245 0.00040 0.00246
N3 -0.00218 0.00155 0.00285
N4 -0.00015 0.00008 0.00254
N5 0.00009 -0.00004 0.00120
N6 -0.00008 0.00012 0.00093
N7 0.00003 -0.00085 0.00139
N8 0.00141 -0.00237 -0.00086
N9 0.00116 0.00104 -0.00142
N10 0.00035 -0.00026 0.00369
N11 -0.00527 0.00399 -0.00064
N12 0.00017 0.00006 0.00234
N13 0.00011 -0.00015 0.00123
N14 -0.00009 -0.00011 0.00103
N15 0.00011 0.00102 0.00226
N16 0.00040 0.00145 -0.00489
Al1 0.00015 -0.00022 -0.00330
Al2 -0.00022 0.00000 -0.00150
Al3 0.00011 -0.00019 -0.00110
Al4 0.00000 -0.00024 0.00049
Al5 -0.00209 0.00051 0.00170
Al6 -0.00073 0.00028 -0.00349
Al7 0.00005 0.00017 -0.00147
Al8 0.00010 0.00018 -0.00113
S1 0.00034 0.00021 -0.00528
S2 0.01735 0.00068 0.00387
K1 -0.02266 -0.00026 -0.00014
K2 0.00012 0.00008 -0.00003
K3 0.00003 -0.00012 -0.00291
K4 0.00003 0.00031 0.00226
Ti1 -0.00156 0.00052 -0.00102
Ti2 0.00323 -0.00347 -0.00012
Ti3 -0.00201 -0.00049 -0.00253
Ti4 0.00314 -0.00229 -0.00419
Ti5 -0.00011 0.00012 0.00036
Ti6 0.00525 -0.00053 0.00520

K1 moved by -0.01500 0.00001 0.00000
N1 0.00096 -0.00122 0.00022
N2 0.00245 0.00040 0.00246
N3 -0.00218 0.00155 0.00285
N4 -0.00015 0.00008 0.00254
N5 0.00009 -0.00004 0.00120
N6 -0.00008 0.00012 0.00093
N7 0.00003 -0.00085 0.00139
N8 -0.00117 -0.00237 -0.00087
N9 0.00115 0.00104 -0.00142
N10 0.00035 -0.00026 0.00369
N11 -0.00527 0.00399 -0.00064
N12 0.00017 0.00006 0.00234
N13 0.00011 -0.00015 0.00123
N14 -0.00009 -0.00011 0.00103
N15 0.00011 0.00102 0.00226
N16 -0.00094 0.00145 -0.00490
Al1 0.00015 -0.00022 -0.00330
Al2 -0.00022 0.00000 -0.00149
Al3 0.00011 -0.00019 -0.00110
Al4 0.00000 -0.00024 0.00049
Al5 0.00203 0.00051 0.00172
Al6 -0.00073 0.00028 -0.00349
Al7 0.00005 0.00017 -0.00147
Al8 0.00010 0.00018 -0.00113
S1 0.00023 0.00021 -0.00528
S2 -0.01726 -0.00004 0.00385
K1 0.02257 0.00059 -0.00009
K2 0.00012 0.00008 -0.00003
K3 0.00020 -0.00012 -0.00291
K4 0.00001 0.00031 0.00226
Ti1 -0.00156 0.00052 -0.00102
Ti2 0.00323 -0.00347 -0.00012
Ti3 -0.00202 -0.00049 -0.00253
Ti4 0.00314 -0.00229 -0.00419
Ti5 -0.00011 0.00012 0.00037
Ti6 -0.00558 -0.00064 0.00518

K1 moved by -0.00003 0.01500 0.00000
N1 0.00097 -0.00120 0.00035
N2 0.00245 0.00041 0.00247
N3 -0.00218 0.00155 0.00282
N4 -0.00015 0.00008 0.00251
N5 0.00009 -0.00004 0.00117
N6 -0.00008 0.00012 0.00090
N7 0.00003 -0.00084 0.00135
N8 0.00012 -0.00410 0.00130
N9 0.00115 0.00096 -0.00152
N10 0.00035 -0.00026 0.00370
N11 -0.00527 0.00399 -0.00066
N12 0.00017 0.00006 0.00230
N13 0.00011 -0.00015 0.00119
N14 -0.00009 -0.00011 0.00100
N15 0.00011 0.00101 0.00223
N16 -0.00026 0.00331 -0.00845
Al1 0.00015 -0.00022 -0.00326
Al2 -0.00022 0.00000 -0.00146
Al3 0.00011 -0.00019 -0.00106
Al4 0.00000 -0.00024 0.00052
Al5 -0.00003 -0.00451 0.00276
Al6 -0.00073 0.00028 -0.00345
Al7 0.00005 0.00017 -0.00144
Al8 0.00010 0.00018 -0.00110
S1 0.00028 0.00060 -0.00591
S2 0.00039 0.04095 0.00350
K1 -0.00046 -0.06509 -0.00011
K2 0.00012 0.00009 -0.00004
K3 0.00012 0.00267 -0.00303
K4 0.00002 0.00051 0.00233
Ti1 -0.00156 0.00042 -0.00100
Ti2 0.00323 -0.00346 -0.00011
Ti3 -0.00201 -0.00041 -0.00257
Ti4 0.00314 -0.00229 -0.00419
Ti5 -0.00011 0.00011 0.00040
Ti6 -0.00010 0.02563 0.00659

K1 moved by 0.00003 -0.01500 0.00000
N1 0.00098 -0.00124 0.00007
N2 0.00245 0.00039 0.00243
N3 -0.00218 0.00156 0.00288
N4 -0.00015 0.00008 0.00258
N5 0.00009 -0.00004 0.00124
N6 -0.00008 0.00012 0.00096
N7 0.00003 -0.00087 0.00143
N8 0.00013 -0.00084 -0.00299
N9 0.00116 0.00112 -0.00133
N10 0.00035 -0.00026 0.00368
N11 -0.00527 0.00399 -0.00061
N12 0.00017 0.00006 0.00238
N13 0.00011 -0.00015 0.00126
N14 -0.00009 -0.00011 0.00108
N15 0.00011 0.00103 0.00230
N16 -0.00028 -0.00038 -0.00131
Al1 0.00015 -0.00022 -0.00334
Al2 -0.00022 0.00000 -0.00153
Al3 0.00011 -0.00019 -0.00114
Al4 0.00000 -0.00024 0.00046
Al5 -0.00003 0.00556 0.00051
Al6 -0.00073 0.00028 -0.00353
Al7 0.00005 0.00017 -0.00151
Al8 0.00010 0.00018 -0.00117
S1 0.00028 -0.00019 -0.00462
S2 -0.00031 -0.04027 0.00400
K1 0.00038 0.06557 -0.00013
K2 0.00012 0.00008 -0.00002
K3 0.00011 -0.00292 -0.00280
K4 0.00002 0.00011 0.00217
Ti1 -0.00157 0.00062 -0.00103
Ti2 0.00323 -0.00347 -0.00013
Ti3 -0.00202 -0.00056 -0.00247
Ti4 0.00314 -0.00228 -0.00419
Ti5 -0.00011 0.00013 0.00033
Ti6 -0.00023 -0.02684 0.00411

K1 moved by -0.00077 -0.00032 0.01498
N1 0.00131 -0.00144 -0.00295
N2 0.00260 0.00010 0.00047
N3 -0.00229 0.00164 0.00261
N4 -0.00015 0.00008 0.00230
N5 0.00009 -0.00004 0.00097
N6 -0.00008 0.00012 0.00072
N7 0.00003 -0.00075 0.00116
N8 0.00005 0.00217 -0.00150
N9 0.00143 0.00063 -0.00439
N10 0.00053 -0.00066 0.00172
N11 -0.00543 0.00407 -0.00081
N12 0.00017 0.00006 0.00210
N13 0.00011 -0.00015 0.00099
N14 -0.00009 -0.00011 0.00079
N15 0.00011 0.00095 0.00203
N16 -0.00028 -0.00452 -0.00748
Al1 0.00014 -0.00020 -0.00307
Al2 -0.00022 0.00000 -0.00126
Al3 0.00011 -0.00017 -0.00087
Al4 0.00000 -0.00024 0.00067
Al5 0.00007 -0.00040 0.02982
Al6 -0.00075 0.00029 -0.00325
Al7 0.00005 0.00018 -0.00124
Al8 0.00010 0.00016 -0.00091
S1 0.00028 0.00033 -0.00842
S2 -0.00084 -0.00025 0.02155
K1 0.00112 0.00165 -0.03778
K2 0.00012 0.00008 0.00006
K3 0.00011 -0.00018 0.00130
K4 0.00002 0.00040 0.00322
Ti1 -0.00185 0.00097 0.00147
Ti2 0.00331 -0.00328 0.00076
Ti3 -0.00245 -0.00012 0.00030
Ti4 0.00316 -0.00217 -0.00322
Ti5 -0.00011 0.00008 0.00061
Ti6 -0.00045 0.00071 0.00154

K1 moved by 0.00077 0.00032 -0.01498
N1 0.00063 -0.00099 0.00345
N2 0.00230 0.00070 0.00447
N3 -0.00206 0.00146 0.00309
N4 -0.00015 0.00008 0.00278
N5 0.00009 -0.00004 0.00144
N6 -0.00008 0.00012 0.00114
N7 0.00003 -0.00096 0.00162
N8 0.00019 -0.00705 -0.00003
N9 0.00088 0.00146 0.00161
N10 0.00016 0.00016 0.00570
N11 -0.00511 0.00391 -0.00046
N12 0.00017 0.00006 0.00258
N13 0.00011 -0.00015 0.00146
N14 -0.00009 -0.00011 0.00128
N15 0.00011 0.00108 0.00250
N16 -0.00026 0.00739 -0.00211
Al1 0.00017 -0.00025 -0.00353
Al2 -0.00022 0.00001 -0.00173
Al3 0.00011 -0.00021 -0.00133
Al4 0.00000 -0.00023 0.00031
Al5 -0.00013 0.00145 -0.02562
Al6 -0.00071 0.00027 -0.00373
Al7 0.00005 0.00017 -0.00171
Al8 0.00010 0.00020 -0.00136
S1 0.00028 0.00008 -0.00218
S2 0.00095 0.00097 -0.01359
K1 -0.00120 -0.00123 0.03619
K2 0.00012 0.00008 -0.00011
K3 0.00012 -0.00006 -0.00720
K4 0.00002 0.00023 0.00130
Ti1 -0.00127 0.00006 -0.00356
Ti2 0.00315 -0.00366 -0.00102
Ti3 -0.00157 -0.00087 -0.00541
Ti4 0.00312 -0.00241 -0.00518
Ti5 -0.00011 0.00016 0.00012
Ti6 0.00012 -0.00191 0.00882

K2 moved by 0.01500 -0.00001 0.00000
N1 0.00097 -0.00122 0.00023
N2 0.00245 0.00040 0.00246
N3 -0.00218 0.00155 0.00286
N4 -0.00015 0.00008 0.00255
N5 0.00008 -0.00004 0.00122
N6 -0.00020 0.00012 0.00094
N7 -0.00029 -0.00084 0.00138
N8 -0.00008 -0.00240 -0.00089
N9 0.00116 0.00104 -0.00141
N10 0.00035 -0.00026 0.00370
N11 -0.00527 0.00399 -0.00063
N12 0.00017 0.00006 0.00235
N13 0.00010 -0.00015 0.00124
N14 -0.00011 -0.00011 0.00105
N15 0.00347 0.00108 0.00242
N16 0.00026 0.00143 -0.00498
Al1 0.00015 -0.00022 -0.00331
Al2 -0.00022 0.00000 -0.00151
Al3 0.00012 -0.00019 -0.00111
Al4 0.00282 -0.00023 0.00052
Al5 0.00144 0.00050 0.00180
Al6 -0.00073 0.00028 -0.00350
Al7 0.00005 0.00017 -0.00149
Al8 0.00013 0.00018 -0.00115
S1 0.01023 0.00020 -0.00560
S2 0.00003 0.00035 0.00389
K1 -0.00004 0.00019 -0.00012
K2 -0.01663 0.00003 0.00014
K3 0.00011 -0.00013 -0.00292
K4 0.00006 0.00032 0.00227
Ti1 -0.00156 0.00052 -0.00103
Ti2 0.00323 -0.00347 -0.00013
Ti3 -0.00201 -0.00049 -0.00253
Ti4 0.00314 -0.00229 -0.00420
Ti5 -0.00096 0.00010 0.00032
Ti6 -0.00007 -0.00059 0.00519

K2 moved by -0.01500 0.00001 0.00000
N1 0.00097 -0.00122 0.00023
N2 0.00245 0.00040 0.00246
N3 -0.00218 0.00155 0.00286
N4 -0.00015 0.00008 0.00255
N5 0.00010 -0.00004 0.00122
N6 0.00005 0.00012 0.00094
N7 0.00035 -0.00081 0.00134
N8 0.00033 -0.00240 -0.00089
N9 0.00116 0.00104 -0.00141
N10 0.00035 -0.00026 0.00370
N11 -0.00527 0.00399 -0.00063
N12 0.00017 0.00006 0.00235
N13 0.00012 -0.00015 0.00124
N14 -0.00006 -0.00011 0.00105
N15 -0.00326 0.00107 0.00238
N16 -0.00079 0.00144 -0.00498
Al1 0.00015 -0.00022 -0.00331
Al2 -0.00021 0.00000 -0.00151
Al3 0.00010 -0.00019 -0.00111
Al4 -0.00283 -0.00024 0.00057
Al5 -0.00151 0.00051 0.00180
Al6 -0.00073 0.00028 -0.00350
Al7 0.00005 0.00017 -0.00149
Al8 0.00007 0.00018 -0.00115
S1 -0.00966 0.00022 -0.00560
S2 0.00006 0.00035 0.00389
K1 -0.00004 0.00019 -0.00012
K2 0.01687 0.00000 0.00016
K3 0.00012 -0.00013 -0.00292
K4 -0.00002 0.00031 0.00227
Ti1 -0.00156 0.00052 -0.00103
Ti2 0.00323 -0.00347 -0.00013
Ti3 -0.00201 -0.00049 -0.00253
Ti4 0.00314 -0.00229 -0.00420
Ti5 0.00074 0.00010 0.00033
Ti6 -0.00025 -0.00059 0.00519

K2 moved by -0.00003 0.01500 0.00000
N1 0.00096 -0.00121 0.00023
N2 0.00245 0.00040 0.00245
N3 -0.00218 0.00155 0.00275
N4 -0.00015 0.00009 0.00242
N5 0.00009 -0.00010 0.00114
N6 -0.00008 0.00061 0.00130
N7 0.00002 0.00037 -0.00227
N8 0.00012 -0.00234 -0.00067
N9 0.00115 0.00105 -0.00141
N10 0.00034 -0.00025 0.00368
N11 -0.00527 0.00399 -0.00073
N12 0.00017 0.00005 0.00222
N13 0.00011 -0.00005 0.00106
N14 -0.00009 -0.00012 0.00049
N15 0.00010 0.00410 0.00270
N16 -0.00027 0.00144 -0.00515
Al1 0.00015 -0.00022 -0.00316
Al2 -0.00022 -0.00005 -0.00143
Al3 0.00011 0.00017 -0.00135
Al4 0.00000 -0.00359 -0.00565
Al5 -0.00004 0.00094 0.00174
Al6 -0.00073 0.00028 -0.00334
Al7 0.00005 0.00023 -0.00130
Al8 0.00010 -0.00022 -0.00083
S1 0.00026 0.00092 -0.00509
S2 0.00004 0.00035 0.00392
K1 -0.00004 0.00020 -0.00012
K2 0.00016 -0.01470 0.00109
K3 0.00012 -0.00012 -0.00293
K4 0.00002 0.00361 0.00219
Ti1 -0.00156 0.00052 -0.00103
Ti2 0.00323 -0.00347 -0.00007
Ti3 -0.00201 -0.00049 -0.00254
Ti4 0.00314 -0.00229 -0.00414
Ti5 -0.00011 0.00904 0.00870
Ti6 -0.00016 -0.00069 0.00515

K2 moved by 0.00003 -0.01500 0.00000
N1 0.00097 -0.00122 0.00023
N2 0.00245 0.00040 0.00247
N3 -0.00218 0.00155 0.00294
N4 -0.00015 0.00006 0.00264
N5 0.00009 0.00002 0.00125
N6 -0.00007 -0.00037 0.00054
N7 0.00004 -0.00222 0.00526
N8 0.00012 -0.00244 -0.00107
N9 0.00116 0.00104 -0.00141
N10 0.00035 -0.00026 0.00371
N11 -0.00527 0.00399 -0.00055
N12 0.00017 0.00007 0.00244
N13 0.00011 -0.00026 0.00137
N14 -0.00009 -0.00009 0.00156
N15 0.00011 -0.00201 0.00193
N16 -0.00027 0.00140 -0.00475
Al1 0.00015 -0.00022 -0.00341
Al2 -0.00022 0.00005 -0.00155
Al3 0.00011 -0.00055 -0.00083
Al4 0.00000 0.00318 0.00658
Al5 -0.00003 0.00007 0.00180
Al6 -0.00073 0.00028 -0.00361
Al7 0.00005 0.00012 -0.00163
Al8 0.00010 0.00058 -0.00142
S1 0.00030 -0.00050 -0.00531
S2 0.00004 0.00034 0.00392
K1 -0.00004 0.00018 -0.00012
K2 0.00008 0.01494 -0.00171
K3 0.00012 -0.00013 -0.00293
K4 0.00002 -0.00298 0.00225
Ti1 -0.00157 0.00052 -0.00103
Ti2 0.00323 -0.00347 -0.00017
Ti3 -0.00202 -0.00049 -0.00253
Ti4 0.00314 -0.00228 -0.00424
Ti5 -0.00011 -0.00885 -0.00778
Ti6 -0.00016 -0.00048 0.00516

K2 moved by -0.00077 -0.00032 0.01498
N1 0.00064 -0.00101 0.00022
N2 0.00223 0.00051 0.00169
N3 -0.00219 0.00152 -0.00379
N4 -0.00015 0.00008 -0.00570
N5 0.00009 -0.00011 -0.00729
N6 -0.00007 0.00022 -0.00694
N7 0.00006 0.00080 0.00435
N8 0.00013 -0.00254 -0.00199
N9 0.00088 0.00132 -0.00132
N10 0.00010 0.00014 0.00280
N11 -0.00528 0.00394 -0.00721
N12 0.00017 0.00002 -0.00588
N13 0.00011 -0.00002 -0.00735
N14 -0.00008 -0.00040 -0.00833
N15 -0.00007 -0.00276 0.00290
N16 -0.00029 0.00145 -0.00566
Al1 0.00018 -0.00024 0.00601
Al2 -0.00021 -0.00014 0.00709
Al3 0.00010 0.00052 0.00692
Al4 -0.00019 -0.00465 0.02416
Al5 -0.00010 0.00037 0.00142
Al6 -0.00069 0.00028 0.00577
Al7 0.00005 0.00027 0.00721
Al8 0.00010 -0.00051 0.00702
S1 -0.00021 0.00027 0.02683
S2 0.00004 0.00031 0.00300
K1 -0.00004 0.00018 0.00002
K2 0.00097 0.00191 -0.07324
K3 0.00011 -0.00012 -0.00280
K4 0.00002 0.00019 0.00552
Ti1 -0.00124 0.00031 -0.00105
Ti2 0.00332 -0.00369 0.00338
Ti3 -0.00158 -0.00077 -0.00279
Ti4 0.00332 -0.00245 -0.00077
Ti5 -0.00004 0.00510 0.01919
Ti6 -0.00017 -0.00031 0.00661

K2 moved by 0.00077 0.00032 -0.01498
N1 0.00143 -0.00151 0.00016
N2 0.00276 0.00025 0.00345
N3 -0.00218 0.00161 0.01181
N4 -0.00016 0.00006 0.01366
N5 0.00009 0.00011 0.01258
N6 -0.00008 0.00011 0.01100
N7 0.00001 -0.00052 -0.00217
N8 0.00011 -0.00253 -0.00020
N9 0.00155 0.00066 -0.00163
N10 0.00069 -0.00081 0.00485
N11 -0.00527 0.00407 0.00822
N12 0.00016 0.00012 0.01342
N13 0.00011 -0.00041 0.01289
N14 -0.00009 -0.00010 0.01403
N15 0.00026 0.00416 0.00104
N16 -0.00024 0.00175 -0.00485
Al1 0.00011 -0.00021 -0.01583
Al2 -0.00022 0.00025 -0.01302
Al3 0.00011 -0.00151 -0.01190
Al4 0.00018 0.00363 -0.02433
Al5 0.00004 0.00071 0.00287
Al6 -0.00078 0.00028 -0.01599
Al7 0.00004 -0.00002 -0.01323
Al8 0.00010 0.00151 -0.01207
S1 0.00083 0.00014 -0.04100
S2 0.00004 0.00038 0.00424
K1 -0.00004 0.00021 -0.00016
K2 -0.00077 -0.00155 0.07613
K3 0.00012 -0.00013 -0.00297
K4 0.00002 0.00044 -0.00049
Ti1 -0.00201 0.00080 -0.00092
Ti2 0.00313 -0.00318 -0.00484
Ti3 -0.00262 -0.00009 -0.00211
Ti4 0.00291 -0.00206 -0.00880
Ti5 -0.00017 -0.00564 -0.01832
Ti6 -0.00016 -0.00101 0.00451

K3 moved by 0.01500 -0.00001 0.00000
N1 0.00132 -0.00122 0.00029
N2 0.00223 0.00036 0.00243
N3 -0.00215 0.00155 0.00285
N4 -0.00015 0.00008 0.00254
N5 0.00009 -0.00004 0.00120
N6 -0.00008 0.00012 0.00093
N7 0.00003 -0.00085 0.00139
N8 -0.00031 -0.00239 -0.00087
N9 0.00955 0.00127 -0.00185
N10 0.00041 -0.00024 0.00370
N11 -0.00523 0.00398 -0.00062
N12 0.00017 0.00006 0.00234
N13 0.00011 -0.00015 0.00123
N14 -0.00009 -0.00011 0.00104
N15 0.00011 0.00102 0.00226
N16 -0.00025 0.00141 -0.00495
Al1 0.00015 -0.00022 -0.00330
Al2 -0.00022 0.00000 -0.00150
Al3 0.00011 -0.00019 -0.00110
Al4 0.00000 -0.00024 0.00049
Al5 -0.00004 0.00050 0.00176
Al6 -0.00072 0.00028 -0.00349
Al7 0.00005 0.00017 -0.00147
Al8 0.00010 0.00018 -0.00113
S1 0.00028 0.00021 -0.00529
S2 0.00740 0.00034 0.00413
K1 -0.00013 0.00019 -0.00013
K2 0.00012 0.00008 -0.00003
K3 -0.01881 -0.00031 -0.00286
K4 0.00001 0.00031 0.00226
Ti1 -0.00255 0.00047 -0.00096
Ti2 0.00318 -0.00346 -0.00012
Ti3 0.00152 -0.00047 -0.00252
Ti4 0.00303 -0.00227 -0.00418
Ti5 -0.00011 0.00012 0.00036
Ti6 0.00086 -0.00058 0.00518

K3 moved by -0.01500 0.00001 0.00000
N1 0.00062 -0.00114 0.00027
N2 0.00267 0.00045 0.00248
N3 -0.00221 0.00155 0.00285
N4 -0.00015 0.00008 0.00254
N5 0.00009 -0.00004 0.00120
N6 -0.00008 0.00012 0.00093
N7 0.00003 -0.00085 0.00139
N8 0.00056 -0.00239 -0.00088
N9 -0.00724 0.00104 -0.00151
N10 0.00028 -0.00028 0.00369
N11 -0.00531 0.00400 -0.00065
N12 0.00017 0.00006 0.00234
N13 0.00011 -0.00015 0.00122
N14 -0.00009 -0.00011 0.00103
N15 0.00011 0.00102 0.00226
N16 -0.00029 0.00142 -0.00496
Al1 0.00015 -0.00023 -0.00329
Al2 -0.00022 0.00000 -0.00149
Al3 0.00011 -0.00019 -0.00110
Al4 0.00000 -0.00024 0.00049
Al5 -0.00002 0.00050 0.00178
Al6 -0.00073 0.00028 -0.00348
Al7 0.00005 0.00017 -0.00147
Al8 0.00010 0.00018 -0.00113
S1 0.00028 0.00021 -0.00530
S2 -0.00731 0.00035 0.00408
K1 0.00004 0.00019 -0.00012
K2 0.00012 0.00008 -0.00003
K3 0.01904 -0.00018 -0.00287
K4 0.00003 0.00031 0.00226
Ti1 -0.00057 0.00052 -0.00103
Ti2 0.00328 -0.00347 -0.00013
Ti3 -0.00555 -0.00052 -0.00270
Ti4 0.00325 -0.00230 -0.00421
Ti5 -0.00011 0.00012 0.00037
Ti6 -0.00119 -0.00058 0.00518

K3 moved by -0.00003 0.01500 0.00000
N1 0.00099 0.00143 0.00626
N2 0.00248 0.00029 0.00248
N3 -0.00220 0.00161 0.00285
N4 -0.00015 0.00008 0.00253
N5 0.00009 -0.00004 0.00120
N6 -0.00008 0.00012 0.00092
N7 0.00003 -0.00085 0.00139
N8 0.00013 -0.00249 -0.00066
N9 0.00121 0.00800 -0.00569
N10 0.00034 -0.00022 0.00371
N11 -0.00526 0.00402 -0.00067
N12 0.00017 0.00006 0.00234
N13 0.00011 -0.00015 0.00122
N14 -0.00009 -0.00011 0.00103
N15 0.00011 0.00102 0.00226
N16 -0.00027 0.00128 -0.00506
Al1 0.00015 -0.00022 -0.00328
Al2 -0.00022 0.00000 -0.00149
Al3 0.00011 -0.00019 -0.00109
Al4 0.00000 -0.00024 0.00049
Al5 -0.00003 0.00047 0.00177
Al6 -0.00073 0.00029 -0.00349
Al7 0.00005 0.00017 -0.00147
Al8 0.00010 0.00018 -0.00113
S1 0.00028 0.00021 -0.00530
S2 0.00002 0.00144 0.00401
K1 -0.00004 0.00298 -0.00008
K2 0.00012 0.00008 -0.00002
K3 0.00007 -0.01744 -0.00323
K4 0.00002 0.00031 0.00226
Ti1 -0.00159 0.00730 -0.01087
Ti2 0.00323 -0.00358 -0.00017
Ti3 -0.00200 -0.00375 0.00565
Ti4 0.00316 -0.00231 -0.00414
Ti5 -0.00011 0.00012 0.00037
Ti6 -0.00017 0.00011 0.00514

K3 moved by 0.00003 -0.01500 0.00000
N1 0.00095 -0.00413 -0.00615
N2 0.00242 0.00051 0.00246
N3 -0.00215 0.00149 0.00285
N4 -0.00015 0.00007 0.00255
N5 0.00009 -0.00004 0.00121
N6 -0.00008 0.00012 0.00093
N7 0.00003 -0.00085 0.00139
N8 0.00012 -0.00228 -0.00109
N9 0.00110 -0.00594 0.00276
N10 0.00035 -0.00030 0.00371
N11 -0.00528 0.00397 -0.00060
N12 0.00017 0.00006 0.00234
N13 0.00011 -0.00015 0.00123
N14 -0.00009 -0.00011 0.00104
N15 0.00011 0.00102 0.00226
N16 -0.00027 0.00155 -0.00485
Al1 0.00015 -0.00022 -0.00331
Al2 -0.00022 0.00000 -0.00150
Al3 0.00011 -0.00019 -0.00110
Al4 0.00000 -0.00024 0.00049
Al5 -0.00003 0.00053 0.00178
Al6 -0.00073 0.00027 -0.00348
Al7 0.00005 0.00017 -0.00148
Al8 0.00010 0.00018 -0.00114
S1 0.00028 0.00020 -0.00529
S2 0.00007 -0.00076 0.00370
K1 -0.00004 -0.00260 -0.00009
K2 0.00012 0.00008 -0.00003
K3 0.00016 0.01746 -0.00197
K4 0.00002 0.00032 0.00226
Ti1 -0.00153 -0.00632 0.00865
Ti2 0.00323 -0.00336 -0.00009
Ti3 -0.00202 0.00287 -0.01071
Ti4 0.00312 -0.00226 -0.00426
Ti5 -0.00011 0.00012 0.00036
Ti6 -0.00016 -0.00127 0.00519

K3 moved by -0.00077 -0.00032 0.01498
N1 0.00258 0.00002 0.00184
N2 0.00320 -0.00029 -0.00776
N3 -0.00264 0.00186 0.00248
N4 -0.00015 0.00007 0.00232
N5 0.00009 -0.00004 0.00102
N6 -0.00008 0.00012 0.00076
N7 0.00003 -0.00076 0.00120
N8 0.00014 -0.00255 -0.00348
N9 0.00182 -0.00118 0.00316
N10 0.00119 -0.00275 -0.00478
N11 -0.00605 0.00453 -0.00077
N12 0.00016 0.00006 0.00204
N13 0.00011 -0.00016 0.00104
N14 -0.00009 -0.00011 0.00084
N15 0.00011 0.00096 0.00207
N16 -0.00027 0.00248 -0.00817
Al1 0.00008 -0.00013 -0.00323
Al2 -0.00021 0.00000 -0.00131
Al3 0.00011 -0.00017 -0.00092
Al4 0.00000 -0.00024 0.00063
Al5 -0.00003 0.00039 0.00618
Al6 -0.00082 0.00034 -0.00330
Al7 0.00005 0.00017 -0.00127
Al8 0.00010 0.00016 -0.00095
S1 0.00028 0.00025 -0.00749
S2 -0.00035 0.00066 0.02196
K1 -0.00004 0.00001 0.00413
K2 0.00012 0.00009 0.00006
K3 0.00110 -0.00035 -0.07578
K4 0.00002 0.00036 0.00316
Ti1 -0.00277 -0.00664 0.02328
Ti2 0.00363 -0.00285 0.00338
Ti3 -0.00427 0.00869 0.03034
Ti4 0.00317 -0.00152 -0.00035
Ti5 -0.00011 0.00009 0.00057
Ti6 -0.00021 -0.00157 0.00710

K3 moved by 0.00077 0.00032 -0.01498
N1 -0.00067 -0.00274 -0.00185
N2 0.00170 0.00106 0.01267
N3 -0.00174 0.00125 0.00319
N4 -0.00016 0.00009 0.00273
N5 0.00009 -0.00004 0.00136
N6 -0.00008 0.00012 0.00107
N7 0.00003 -0.00093 0.00156
N8 0.00010 -0.00236 0.00157
N9 0.00054 0.00356 -0.00679
N10 -0.00050 0.00226 0.01215
N11 -0.00451 0.00345 -0.00054
N12 0.00017 0.00005 0.00261
N13 0.00011 -0.00014 0.00138
N14 -0.00009 -0.00011 0.00120
N15 0.00011 0.00106 0.00243
N16 -0.00027 0.00051 -0.00200
Al1 0.00022 -0.00031 -0.00334
Al2 -0.00022 0.00000 -0.00166
Al3 0.00011 -0.00020 -0.00125
Al4 0.00000 -0.00023 0.00037
Al5 -0.00003 0.00064 -0.00221
Al6 -0.00064 0.00022 -0.00365
Al7 0.00005 0.00017 -0.00165
Al8 0.00010 0.00019 -0.00129
S1 0.00028 0.00017 -0.00331
S2 0.00040 0.00002 -0.01315
K1 -0.00004 0.00037 -0.00437
K2 0.00012 0.00008 -0.00010
K3 -0.00089 0.00012 0.07090
K4 0.00002 0.00027 0.00145
Ti1 -0.00034 0.00790 -0.02574
Ti2 0.00284 -0.00407 -0.00356
Ti3 0.00029 -0.00993 -0.03606
Ti4 0.00313 -0.00303 -0.00795
Ti5 -0.00011 0.00015 0.00019
Ti6 -0.00012 0.00038 0.00363

K4 moved by 0.01500 -0.00001 0.00000
N1 0.00097 -0.00122 0.00023
N2 0.00245 0.00040 0.00246
N3 -0.00218 0.00155 0.00285
N4 -0.00015 0.00008 0.00254
N5 0.00009 -0.00004 0.00121
N6 -0.00007 0.00012 0.00093
N7 0.00004 -0.00085 0.00139
N8 0.00118 -0.00236 -0.00092
N9 0.00116 0.00104 -0.00141
N10 0.00035 -0.00026 0.00370
N11 -0.00527 0.00399 -0.00064
N12 0.00017 0.00006 0.00234
N13 0.00011 -0.00015 0.00123
N14 -0.00009 -0.00011 0.00104
N15 0.00010 0.00102 0.00226
N16 0.00101 0.00143 -0.00495
Al1 0.00015 -0.00022 -0.00330
Al2 -0.00022 0.00000 -0.00150
Al3 0.00011 -0.00019 -0.00110
Al4 0.00000 -0.00024 0.00049
Al5 0.00388 0.00054 0.00175
Al6 -0.00073 0.00028 -0.00349
Al7 0.00005 0.00017 -0.00148
Al8 0.00010 0.00018 -0.00113
S1 0.01752 0.00055 -0.00523
S2 0.00001 0.00035 0.00392
K1 -0.00003 0.00019 -0.00012
K2 0.00016 0.00008 -0.00003
K3 0.00011 -0.00012 -0.00293
K4 -0.02101 -0.00011 0.00224
Ti1 -0.00156 0.00052 -0.00103
Ti2 0.00323 -0.00347 -0.00013
Ti3 -0.00201 -0.00049 -0.00254
Ti4 0.00314 -0.00229 -0.00420
Ti5 -0.00011 0.00012 0.00036
Ti6 -0.00264 -0.00058 0.00519

K4 moved by -0.01500 0.00001 0.00000
N1 0.00097 -0.00122 0.00023
N2 0.00245 0.00040 0.00246
N3 -0.00218 0.00155 0.00285
N4 -0.00015 0.00008 0.00254
N5 0.00009 -0.00004 0.00121
N6 -0.00008 0.00012 0.00093
N7 0.00002 -0.00085 0.00139
N8 -0.00094 -0.00235 -0.00096
N9 0.00116 0.00104 -0.00141
N10 0.00035 -0.00026 0.00370
N11 -0.00527 0.00399 -0.00063
N12 0.00017 0.00006 0.00234
N13 0.00011 -0.00015 0.00123
N14 -0.00009 -0.00011 0.00104
N15 0.00011 0.00102 0.00226
N16 -0.00154 0.00144 -0.00492
Al1 0.00015 -0.00022 -0.00330
Al2 -0.00022 0.00000 -0.00150
Al3 0.00011 -0.00019 -0.00110
Al4 0.00000 -0.00024 0.00049
Al5 -0.00395 0.00042 0.00174
Al6 -0.00073 0.00028 -0.00349
Al7 0.00005 0.00017 -0.00148
Al8 0.00010 0.00018 -0.00113
S1 -0.01696 -0.00017 -0.00523
S2 0.00008 0.00035 0.00391
K1 -0.00005 0.00019 -0.00013
K2 0.00008 0.00008 -0.00003
K3 0.00012 -0.00013 -0.00293
K4 0.02105 0.00070 0.00225
Ti1 -0.00156 0.00052 -0.00103
Ti2 0.00323 -0.00347 -0.00013
Ti3 -0.00201 -0.00049 -0.00254
Ti4 0.00314 -0.00229 -0.00420
Ti5 -0.00011 0.00012 0.00036
Ti6 0.00231 -0.00056 0.00521

K4 moved by -0.00003 0.01500 0.00000
N1 0.00097 -0.00122 0.00021
N2 0.00245 0.00040 0.00245
N3 -0.00218 0.00155 0.00287
N4 -0.00015 0.00008 0.00256
N5 0.00009 -0.00004 0.00122
N6 -0.00008 0.00010 0.00093
N7 0.00003 -0.00083 0.00131
N8 0.00011 0.00142 0.00263
N9 0.00116 0.00104 -0.00143
N10 0.00035 -0.00026 0.00368
N11 -0.00527 0.00399 -0.00062
N12 0.00017 0.00006 0.00235
N13 0.00011 -0.00015 0.00124
N14 -0.00009 -0.00010 0.00106
N15 0.00011 0.00100 0.00240
N16 -0.00026 0.00246 -0.00776
Al1 0.00015 -0.00022 -0.00332
Al2 -0.00022 0.00000 -0.00151
Al3 0.00011 -0.00020 -0.00110
Al4 0.00000 -0.00016 0.00051
Al5 0.00003 0.01956 0.00119
Al6 -0.00073 0.00028 -0.00351
Al7 0.00005 0.00017 -0.00149
Al8 0.00010 0.00019 -0.00116
S1 0.00062 0.04106 -0.00499
S2 0.00004 0.00037 0.00409
K1 -0.00004 0.00039 -0.00003
K2 0.00012 0.00338 -0.00008
K3 0.00012 -0.00013 -0.00288
K4 -0.00038 -0.05941 0.00111
Ti1 -0.00156 0.00052 -0.00101
Ti2 0.00323 -0.00347 -0.00013
Ti3 -0.00202 -0.00049 -0.00251
Ti4 0.00314 -0.00229 -0.00420
Ti5 -0.00011 -0.00003 0.00031
Ti6 -0.00016 -0.00906 0.00562

K4 moved by 0.00003 -0.01500 0.00000
N1 0.00097 -0.00122 0.00024
N2 0.00245 0.00040 0.00247
N3 -0.00218 0.00155 0.00286
N4 -0.00015 0.00008 0.00254
N5 0.00009 -0.00004 0.00121
N6 -0.00008 0.00014 0.00094
N7 0.00003 -0.00088 0.00149
N8 0.00013 -0.00617 -0.00453
N9 0.00116 0.00104 -0.00140
N10 0.00035 -0.00025 0.00371
N11 -0.00527 0.00399 -0.00063
N12 0.00017 0.00006 0.00234
N13 0.00011 -0.00015 0.00123
N14 -0.00009 -0.00012 0.00103
N15 0.00011 0.00103 0.00214
N16 -0.00027 0.00024 -0.00222
Al1 0.00015 -0.00022 -0.00330
Al2 -0.00022 0.00000 -0.00150
Al3 0.00011 -0.00018 -0.00112
Al4 0.00000 -0.00031 0.00046
Al5 -0.00010 -0.01856 0.00210
Al6 -0.00073 0.00028 -0.00349
Al7 0.00005 0.00017 -0.00148
Al8 0.00010 0.00017 -0.00112
S1 -0.00006 -0.04063 -0.00520
S2 0.00004 0.00032 0.00363
K1 -0.00004 -0.00001 -0.00020
K2 0.00012 -0.00321 0.00002
K3 0.00012 -0.00012 -0.00296
K4 0.00042 0.06007 0.00324
Ti1 -0.00156 0.00052 -0.00104
Ti2 0.00323 -0.00347 -0.00013
Ti3 -0.00201 -0.00049 -0.00255
Ti4 0.00314 -0.00229 -0.00420
Ti5 -0.00011 0.00027 0.00040
Ti6 -0.00016 0.00797 0.00505

K4 moved by -0.00077 -0.00032 0.01498
N1 0.00098 -0.00128 -0.00035
N2 0.00244 0.00037 0.00190
N3 -0.00220 0.00156 0.00157
N4 -0.00015 0.00007 0.00095
N5 0.00009 -0.00004 -0.00043
N6 -0.00007 0.00010 -0.00058
N7 0.00003 -0.00034 -0.00028
N8 0.00007 -0.00367 -0.00039
N9 0.00116 0.00108 -0.00211
N10 0.00034 -0.00028 0.00313
N11 -0.00530 0.00400 -0.00190
N12 0.00017 0.00005 0.00075
N13 0.00011 -0.00014 -0.00042
N14 -0.00009 -0.00011 -0.00063
N15 0.00010 0.00095 0.00090
N16 -0.00034 0.00109 -0.00257
Al1 0.00015 -0.00022 -0.00151
Al2 -0.00022 -0.00002 0.00016
Al3 0.00011 -0.00012 0.00052
Al4 0.00000 -0.00017 0.00138
Al5 -0.00023 0.00172 -0.00085
Al6 -0.00072 0.00028 -0.00171
Al7 0.00005 0.00018 0.00019
Al8 0.00010 0.00012 0.00043
S1 -0.00062 -0.00085 0.00848
S2 0.00005 0.00011 -0.00427
K1 -0.00004 0.00027 0.00085
K2 0.00012 -0.00002 0.00303
K3 0.00011 -0.00013 -0.00210
K4 0.00112 0.00061 -0.04194
Ti1 -0.00156 0.00051 -0.00051
Ti2 0.00326 -0.00347 0.00072
Ti3 -0.00202 -0.00041 -0.00198
Ti4 0.00318 -0.00229 -0.00335
Ti5 -0.00011 -0.00039 0.00213
Ti6 -0.00005 0.00087 0.04084

K4 moved by 0.00077 0.00032 -0.01498
N1 0.00096 -0.00115 0.00083
N2 0.00246 0.00043 0.00305
N3 -0.00215 0.00154 0.00423
N4 -0.00015 0.00008 0.00424
N5 0.00009 -0.00004 0.00296
N6 -0.00008 0.00015 0.00254
N7 0.00003 -0.00130 0.00307
N8 0.00019 -0.00102 -0.00194
N9 0.00115 0.00100 -0.00069
N10 0.00036 -0.00024 0.00428
N11 -0.00523 0.00398 0.00072
N12 0.00017 0.00006 0.00404
N13 0.00011 -0.00016 0.00299
N14 -0.00009 -0.00012 0.00283
N15 0.00011 0.00106 0.00363
N16 -0.00019 0.00162 -0.00772
Al1 0.00015 -0.00023 -0.00521
Al2 -0.00022 0.00002 -0.00327
Al3 0.00011 -0.00028 -0.00283
Al4 0.00000 -0.00031 -0.00046
Al5 0.00017 -0.00072 0.00454
Al6 -0.00073 0.00028 -0.00540
Al7 0.00005 0.00016 -0.00326
Al8 0.00010 0.00025 -0.00280
S1 0.00117 0.00125 -0.01941
S2 0.00004 0.00058 0.01204
K1 -0.00004 0.00011 -0.00107
K2 0.00012 0.00018 -0.00295
K3 0.00012 -0.00012 -0.00379
K4 -0.00108 0.00011 0.04807
Ti1 -0.00156 0.00053 -0.00157
Ti2 0.00320 -0.00346 -0.00102
Ti3 -0.00201 -0.00057 -0.00310
Ti4 0.00310 -0.00229 -0.00509
Ti5 -0.00012 0.00062 -0.00145
Ti6 -0.00029 -0.00203 -0.03100

Ti1 moved by 0.01500 -0.00001 0.00000
N1 0.03182 0.00010 0.00186
N2 -0.03393 0.00121 0.00015
N3 -0.00196 0.00094 0.00158
N4 -0.00023 0.00006 0.00188
N5 0.00008 -0.00004 0.00049
N6 -0.00008 0.00011 0.00032
N7 0.00003 -0.00088 0.00107
N8 0.00012 -0.00241 -0.00073
N9 0.04519 0.00048 -0.00019
N10 0.01800 -0.00128 0.00306
N11 -0.00839 0.00496 -0.00179
N12 0.00014 0.00009 0.00150
N13 0.00010 -0.00015 0.00048
N14 -0.00009 -0.00009 0.00023
N15 0.00011 0.00097 0.00193
N16 -0.00027 0.00137 -0.00479
Al1 0.00012 -0.00016 -0.00266
Al2 -0.00022 -0.00002 -0.00078
Al3 0.00010 -0.00009 -0.00041
Al4 0.00000 -0.00021 0.00096
Al5 -0.00003 0.00051 0.00151
Al6 -0.00076 0.00029 -0.00254
Al7 0.00004 0.00019 -0.00071
Al8 0.00010 0.00008 -0.00044
S1 0.00028 0.00021 -0.00540
S2 0.00003 0.00033 0.00467
K1 -0.00004 0.00019 -0.00044
K2 0.00012 0.00009 0.00040
K3 -0.00087 -0.00016 -0.00436
K4 0.00002 0.00031 0.00226
Ti1 -0.07682 0.00049 -0.00185
Ti2 0.00416 -0.00452 0.00313
Ti3 0.01373 -0.00064 -0.00156
Ti4 0.00970 -0.00199 -0.00486
Ti5 -0.00011 0.00014 0.00084
Ti6 -0.00016 -0.00051 0.00518

Ti1 moved by -0.01500 0.00001 0.00000
N1 -0.02955 -0.00143 -0.00116
N2 0.03893 -0.00030 0.00446
N3 -0.00300 0.00236 0.00402
N4 -0.00008 0.00009 0.00306
N5 0.00010 -0.00005 0.00181
N6 -0.00007 0.00013 0.00144
N7 0.00003 -0.00083 0.00166
N8 0.00012 -0.00237 -0.00099
N9 -0.04287 -0.00252 0.00262
N10 -0.01723 0.00124 0.00452
N11 -0.00269 0.00305 0.00037
N12 0.00019 0.00002 0.00308
N13 0.00012 -0.00015 0.00185
N14 -0.00008 -0.00013 0.00172
N15 0.00010 0.00105 0.00254
N16 -0.00027 0.00145 -0.00509
Al1 0.00012 -0.00028 -0.00380
Al2 -0.00021 0.00002 -0.00209
Al3 0.00011 -0.00027 -0.00168
Al4 0.00000 -0.00026 0.00009
Al5 -0.00003 0.00050 0.00199
Al6 -0.00075 0.00026 -0.00432
Al7 0.00005 0.00016 -0.00213
Al8 0.00010 0.00026 -0.00172
S1 0.00028 0.00021 -0.00521
S2 0.00006 0.00037 0.00329
K1 -0.00004 0.00019 0.00014
K2 0.00012 0.00008 -0.00038
K3 0.00110 -0.00008 -0.00184
K4 0.00002 0.00032 0.00226
Ti1 0.07381 0.00421 -0.00625
Ti2 0.00291 -0.00232 -0.00293
Ti3 -0.01819 -0.00147 -0.00276
Ti4 -0.00291 -0.00302 -0.00370
Ti5 -0.00011 0.00010 -0.00004
Ti6 -0.00017 -0.00064 0.00515

Ti1 moved by -0.00003 0.01500 0.00000
N1 0.00167 0.05213 0.04536
N2 0.00193 0.02069 0.03320
N3 -0.00097 0.00078 0.00541
N4 -0.00015 -0.00024 0.00281
N5 0.00009 -0.00005 0.00156
N6 -0.00008 0.00013 0.00127
N7 0.00003 -0.00084 0.00157
N8 0.00012 -0.00233 -0.00095
N9 0.00383 0.04061 -0.04261
N10 0.00216 -0.02649 -0.01952
N11 -0.00507 0.00050 -0.00129
N12 0.00015 0.00029 0.00290
N13 0.00011 -0.00016 0.00169
N14 -0.00009 -0.00013 0.00150
N15 0.00011 0.00104 0.00245
N16 -0.00027 0.00141 -0.00504
Al1 0.00022 0.00026 -0.00393
Al2 -0.00022 -0.00006 -0.00186
Al3 0.00011 -0.00024 -0.00148
Al4 0.00000 -0.00025 0.00022
Al5 -0.00003 0.00048 0.00190
Al6 -0.00073 -0.00048 -0.00372
Al7 0.00004 0.00022 -0.00194
Al8 0.00010 0.00023 -0.00154
S1 0.00028 0.00021 -0.00522
S2 0.00004 0.00018 0.00387
K1 -0.00004 0.00008 0.00033
K2 0.00012 0.00008 -0.00027
K3 0.00010 0.00673 -0.01000
K4 0.00002 0.00032 0.00225
Ti1 -0.00337 -0.28422 0.02043
Ti2 0.00482 0.03676 -0.00954
Ti3 -0.00282 0.19381 -0.02980
Ti4 -0.00193 -0.04097 0.00471
Ti5 -0.00011 0.00011 0.00009
Ti6 -0.00016 -0.00066 0.00518

Ti1 moved by 0.00003 -0.01500 0.00000
N1 0.00030 -0.04632 -0.04076
N2 0.00291 -0.01934 -0.02828
N3 -0.00340 0.00221 0.00034
N4 -0.00016 0.00039 0.00227
N5 0.00009 -0.00003 0.00083
N6 -0.00008 0.00011 0.00057
N7 0.00003 -0.00087 0.00119
N8 0.00012 -0.00245 -0.00080
N9 -0.00155 -0.04106 0.04165
N10 -0.00148 0.02428 0.02668
N11 -0.00556 0.00766 0.00010
N12 0.00018 -0.00018 0.00174
N13 0.00012 -0.00015 0.00074
N14 -0.00009 -0.00009 0.00055
N15 0.00011 0.00099 0.00206
N16 -0.00027 0.00142 -0.00486
Al1 0.00008 -0.00071 -0.00265
Al2 -0.00022 0.00006 -0.00111
Al3 0.00011 -0.00014 -0.00070
Al4 0.00000 -0.00022 0.00077
Al5 -0.00003 0.00053 0.00164
Al6 -0.00073 0.00106 -0.00322
Al7 0.00005 0.00013 -0.00098
Al8 0.00010 0.00013 -0.00071
S1 0.00028 0.00020 -0.00537
S2 0.00005 0.00051 0.00397
K1 -0.00004 0.00029 -0.00058
K2 0.00012 0.00009 0.00023
K3 0.00013 -0.00689 0.00425
K4 0.00002 0.00031 0.00227
Ti1 0.00042 0.27889 -0.02852
Ti2 0.00173 -0.04413 0.00891
Ti3 -0.00131 -0.19319 0.02501
Ti4 0.00824 0.03684 -0.01303
Ti5 -0.00011 0.00013 0.00066
Ti6 -0.00016 -0.00051 0.00515

Ti1 moved by -0.00077 -0.00032 0.01498
N1 -0.00057 0.02153 0.06401
N2 0.00716 0.01706 0.04190
N3 -0.00301 0.00016 0.00694
N4 -0.00018 0.00006 0.00248
N5 0.00009 -0.00004 0.00128
N6 -0.00008 0.00013 0.00098
N7 0.00003 -0.00080 0.00136
N8 0.00012 -0.00246 -0.00235
N9 -0.00450 -0.02136 0.11514
N10 -0.00020 -0.00980 0.04934
N11 -0.00585 0.00571 -0.00092
N12 0.00017 0.00013 0.00232
N13 0.00012 -0.00016 0.00130
N14 -0.00009 -0.00012 0.00113
N15 0.00011 0.00100 0.00223
N16 -0.00027 0.00205 -0.00668
Al1 0.00003 -0.00028 -0.00401
Al2 -0.00022 -0.00001 -0.00158
Al3 0.00011 -0.00020 -0.00117
Al4 0.00000 -0.00025 0.00045
Al5 -0.00003 0.00048 0.00433
Al6 -0.00080 0.00052 -0.00328
Al7 0.00005 0.00019 -0.00153
Al8 0.00010 0.00019 -0.00121
S1 0.00028 0.00023 -0.00653
S2 0.00005 0.00058 -0.00252
K1 -0.00004 0.00021 0.00237
K2 0.00012 0.00008 -0.00008
K3 0.00020 -0.01016 0.02158
K4 0.00002 0.00033 0.00280
Ti1 0.00494 0.03182 -0.25083
Ti2 0.00282 -0.01737 0.01662
Ti3 -0.00216 -0.03559 -0.09405
Ti4 0.00179 0.01726 0.03210
Ti5 -0.00011 0.00010 0.00036
Ti6 -0.00016 -0.00126 0.00574

Ti1 moved by 0.00077 0.00032 -0.01498
N1 0.00253 -0.02234 -0.06298
N2 -0.00230 -0.01587 -0.03844
N3 -0.00140 0.00302 -0.00150
N4 -0.00012 0.00009 0.00251
N5 0.00009 -0.00005 0.00105
N6 -0.00008 0.00012 0.00080
N7 0.00003 -0.00091 0.00137
N8 0.00012 -0.00235 0.00057
N9 0.00609 0.02126 -0.11677
N10 0.00093 0.00865 -0.04293
N11 -0.00480 0.00234 -0.00025
N12 0.00016 -0.00001 0.00228
N13 0.00011 -0.00014 0.00106
N14 -0.00009 -0.00010 0.00085
N15 0.00011 0.00103 0.00224
N16 -0.00027 0.00082 -0.00327
Al1 0.00028 -0.00014 -0.00246
Al2 -0.00021 0.00001 -0.00132
Al3 0.00011 -0.00016 -0.00095
Al4 0.00000 -0.00022 0.00059
Al5 -0.00003 0.00054 -0.00071
Al6 -0.00067 0.00002 -0.00360
Al7 0.00004 0.00016 -0.00133
Al8 0.00010 0.00015 -0.00098
S1 0.00028 0.00019 -0.00412
S2 0.00004 0.00011 0.01038
K1 -0.00004 0.00017 -0.00266
K2 0.00012 0.00008 0.00008
K3 0.00004 0.00963 -0.02747
K4 0.00002 0.00030 0.00174
Ti1 -0.00739 -0.02960 0.25066
Ti2 0.00375 0.01073 -0.01697
Ti3 -0.00192 0.03450 0.08911
Ti4 0.00467 -0.02230 -0.04171
Ti5 -0.00011 0.00014 0.00043
Ti6 -0.00017 0.00009 0.00469

Ti2 moved by 0.01500 -0.00001 0.00000
N1 0.00054 -0.00018 0.00082
N2 -0.03682 0.00381 -0.00390
N3 0.01769 0.00167 0.00160
N4 0.00047 -0.00068 0.00278
N5 0.00014 0.00001 0.00104
N6 -0.00007 0.00012 0.00078
N7 0.00003 -0.00085 0.00130
N8 0.00013 -0.00240 -0.00093
N9 -0.00149 0.00082 -0.00168
N10 0.02555 0.00013 0.00278
N11 0.01088 -0.00857 0.01625
N12 0.00054 0.00047 0.00190
N13 0.00013 -0.00020 0.00109
N14 -0.00008 -0.00010 0.00087
N15 0.00010 0.00101 0.00217
N16 -0.00027 0.00145 -0.00502
Al1 0.00010 -0.00066 -0.00516
Al2 -0.00013 -0.00011 -0.00141
Al3 0.00011 -0.00016 -0.00095
Al4 0.00000 -0.00023 0.00060
Al5 -0.00003 0.00050 0.00187
Al6 0.00097 -0.00024 -0.00148
Al7 0.00011 0.00026 -0.00120
Al8 0.00010 0.00015 -0.00099
S1 0.00028 0.00021 -0.00540
S2 0.00004 0.00035 0.00371
K1 -0.00004 0.00019 -0.00005
K2 0.00012 0.00008 0.00008
K3 0.00007 -0.00013 -0.00258
K4 0.00002 0.00031 0.00230
Ti1 -0.00141 0.00195 -0.00149
Ti2 -0.04185 0.01215 -0.00935
Ti3 0.00462 -0.00529 -0.00488
Ti4 0.01975 -0.00539 -0.00114
Ti5 -0.00011 0.00012 0.00048
Ti6 -0.00017 -0.00061 0.00521

Ti2 moved by -0.01500 0.00001 0.00000
N1 0.00236 -0.00253 -0.00032
N2 0.03973 -0.00342 0.00909
N3 -0.02380 0.00180 0.00381
N4 -0.00076 0.00097 0.00221
N5 0.00005 -0.00011 0.00132
N6 -0.00008 0.00012 0.00103
N7 0.00003 -0.00086 0.00145
N8 0.00012 -0.00238 -0.00081
N9 0.00447 0.00122 -0.00112
N10 -0.02471 -0.00066 0.00414
N11 -0.02726 0.02025 -0.02230
N12 -0.00019 -0.00048 0.00280
N13 0.00011 -0.00008 0.00130
N14 -0.00009 -0.00011 0.00113
N15 0.00011 0.00102 0.00232
N16 -0.00027 0.00139 -0.00488
Al1 0.00002 0.00029 -0.00095
Al2 -0.00030 0.00014 -0.00151
Al3 0.00010 -0.00022 -0.00120
Al4 0.00000 -0.00024 0.00042
Al5 -0.00003 0.00050 0.00167
Al6 -0.00261 0.00087 -0.00591
Al7 -0.00002 0.00007 -0.00172
Al8 0.00010 0.00020 -0.00122
S1 0.00028 0.00021 -0.00520
S2 0.00004 0.00034 0.00415
K1 -0.00004 0.00019 -0.00021
K2 0.00012 0.00008 -0.00010
K3 0.00016 -0.00013 -0.00336
K4 0.00002 0.00031 0.00223
Ti1 -0.00263 -0.00107 -0.00073
Ti2 0.05734 -0.02356 0.01343
Ti3 -0.00995 0.00515 0.00024
Ti4 -0.01211 0.00113 -0.00660
Ti5 -0.00011 0.00012 0.00029
Ti6 -0.00016 -0.00055 0.00513

Ti2 moved by -0.00003 0.01500 0.00000
N1 0.00014 0.00288 0.00290
N2 0.00928 0.01737 0.02546
N3 0.00460 -0.00742 0.01550
N4 -0.00025 0.00705 -0.00201
N5 0.00009 -0.00092 0.00174
N6 -0.00008 0.00016 0.00140
N7 0.00003 -0.00082 0.00160
N8 0.00012 -0.00237 -0.00095
N9 0.00117 -0.00620 -0.00569
N10 -0.00437 -0.01002 -0.00039
N11 -0.02719 0.04542 -0.02106
N12 0.00004 -0.00639 0.00745
N13 0.00011 0.00073 0.00152
N14 -0.00008 -0.00016 0.00138
N15 0.00011 0.00103 0.00246
N16 -0.00027 0.00143 -0.00504
Al1 -0.00008 0.00501 0.02122
Al2 -0.00023 0.00110 -0.00016
Al3 0.00011 -0.00042 -0.00150
Al4 0.00000 -0.00024 0.00018
Al5 -0.00003 0.00050 0.00191
Al6 -0.00116 -0.00365 -0.02885
Al7 0.00004 -0.00081 -0.00377
Al8 0.00010 0.00042 -0.00153
S1 0.00028 0.00021 -0.00522
S2 0.00004 0.00037 0.00354
K1 -0.00004 0.00019 0.00007
K2 0.00012 0.00008 -0.00029
K3 0.00012 -0.00024 -0.00231
K4 0.00002 0.00032 0.00225
Ti1 -0.00264 0.04101 -0.01413
Ti2 0.02186 -0.24537 0.02986
Ti3 -0.00176 -0.04022 0.01582
Ti4 0.00010 0.20047 -0.04863
Ti5 -0.00011 0.00010 0.00011
Ti6 -0.00016 -0.00062 0.00515

Ti2 moved by 0.00003 -0.01500 0.00000
N1 0.00184 -0.00505 -0.00253
N2 -0.00480 -0.01675 -0.02025
N3 -0.00911 0.00696 -0.01158
N4 -0.00006 -0.00706 0.00724
N5 0.00009 0.00086 0.00067
N6 -0.00007 0.00008 0.00046
N7 0.00003 -0.00088 0.00117
N8 0.00012 -0.00241 -0.00081
N9 0.00119 0.00809 0.00276
N10 0.00508 0.01350 0.00977
N11 0.01557 -0.03551 0.01850
N12 0.00030 0.00660 -0.00293
N13 0.00012 -0.00106 0.00093
N14 -0.00009 -0.00006 0.00069
N15 0.00011 0.00100 0.00206
N16 -0.00027 0.00140 -0.00488
Al1 0.00038 -0.00557 -0.02840
Al2 -0.00020 -0.00111 -0.00288
Al3 0.00011 0.00005 -0.00070
Al4 0.00000 -0.00023 0.00080
Al5 -0.00003 0.00051 0.00165
Al6 -0.00030 0.00428 0.02238
Al7 0.00006 0.00117 0.00087
Al8 0.00010 -0.00006 -0.00074
S1 0.00028 0.00021 -0.00537
S2 0.00004 0.00033 0.00427
K1 -0.00004 0.00019 -0.00031
K2 0.00012 0.00009 0.00023
K3 0.00011 -0.00001 -0.00352
K4 0.00002 0.00031 0.00227
Ti1 -0.00051 -0.03984 0.01236
Ti2 -0.01371 0.23820 -0.02940
Ti3 -0.00234 0.03890 -0.02085
Ti4 0.00616 -0.20673 0.04026
Ti5 -0.00011 0.00014 0.00062
Ti6 -0.00017 -0.00055 0.00518

Ti2 moved by -0.00077 -0.00032 0.01498
N1 -0.00001 -0.00262 -0.00043
N2 -0.00471 0.02369 0.06053
N3 -0.00222 -0.01071 0.07233
N4 0.00002 -0.00204 -0.00003
N5 0.00014 0.00012 -0.00547
N6 -0.00007 0.00001 -0.00478
N7 0.00004 -0.00082 -0.00197
N8 0.00012 -0.00273 -0.00183
N9 -0.00006 0.00418 -0.00470
N10 -0.00625 0.00178 0.06609
N11 0.01669 0.00064 0.10204
N12 0.00010 0.00218 -0.00354
N13 0.00012 -0.00027 -0.00567
N14 -0.00008 0.00010 -0.00642
N15 0.00010 0.00051 -0.00119
N16 -0.00027 0.00199 -0.00612
Al1 -0.00023 0.00373 0.00101
Al2 -0.00020 -0.00037 0.00477
Al3 0.00011 0.00070 0.00538
Al4 -0.00001 -0.00002 0.00497
Al5 -0.00003 0.00058 0.00329
Al6 -0.00109 -0.00405 0.02433
Al7 0.00001 0.00056 0.00650
Al8 0.00010 -0.00070 0.00535
S1 0.00028 0.00023 -0.00843
S2 0.00004 0.00039 0.00124
K1 -0.00004 0.00020 0.00077
K2 0.00012 0.00013 0.00437
K3 0.00012 -0.00016 0.00053
K4 0.00002 0.00032 0.00318
Ti1 0.00146 -0.00982 0.01610
Ti2 -0.00489 0.02944 -0.24183
Ti3 -0.00396 0.01143 0.03826
Ti4 0.00480 -0.04784 -0.13994
Ti5 -0.00010 0.00019 0.00511
Ti6 -0.00016 -0.00097 0.00619

Ti2 moved by 0.00077 0.00032 -0.01498
N1 0.00206 0.00013 0.00060
N2 0.00867 -0.02384 -0.05475
N3 -0.00229 0.01289 -0.06720
N4 -0.00033 0.00217 0.00539
N5 0.00004 -0.00019 0.00833
N6 -0.00009 0.00025 0.00699
N7 0.00003 -0.00052 0.00456
N8 0.00012 -0.00209 0.00001
N9 0.00240 -0.00207 0.00170
N10 0.00693 -0.00099 -0.05786
N11 -0.02805 0.01023 -0.10443
N12 0.00026 -0.00208 0.00863
N13 0.00011 -0.00005 0.00861
N14 -0.00009 -0.00037 0.00906
N15 0.00011 0.00140 0.00554
N16 -0.00027 0.00089 -0.00387
Al1 0.00051 -0.00425 -0.00811
Al2 -0.00024 0.00039 -0.00822
Al3 0.00010 -0.00117 -0.00802
Al4 0.00000 -0.00052 -0.00424
Al5 -0.00003 0.00044 0.00036
Al6 -0.00037 0.00474 -0.03210
Al7 0.00009 -0.00024 -0.00998
Al8 0.00010 0.00115 -0.00805
S1 0.00028 0.00019 -0.00249
S2 0.00004 0.00031 0.00647
K1 -0.00004 0.00018 -0.00099
K2 0.00012 0.00004 -0.00393
K3 0.00011 -0.00009 -0.00634
K4 0.00002 0.00031 0.00144
Ti1 -0.00457 0.01050 -0.01802
Ti2 0.01333 -0.03847 0.24136
Ti3 -0.00039 -0.01177 -0.04182
Ti4 0.00160 0.04278 0.13150
Ti5 -0.00012 -0.00010 -0.00439
Ti6 -0.00017 -0.00022 0.00425

Ti3 moved by 0.01500 -0.00001 0.00000
N1 0.04655 -0.00389 0.00612
N2 0.02076 0.00079 0.00074
N3 -0.00430 0.00174 0.00088
N4 -0.00021 0.00009 0.00162
N5 0.00008 -0.00005 0.00026
N6 -0.00008 0.00011 0.00013
N7 0.00003 -0.00089 0.00096
N8 0.00011 -0.00242 -0.00066
N9 0.03112 0.00360 0.00011
N10 -0.03559 0.00008 0.00167
N11 -0.00541 0.00381 -0.00122
N12 0.00010 0.00007 0.00128
N13 0.00010 -0.00014 0.00024
N14 -0.00009 -0.00008 -0.00004
N15 0.00011 0.00096 0.00182
N16 -0.00027 0.00135 -0.00472
Al1 0.00015 -0.00013 -0.00226
Al2 -0.00023 -0.00002 -0.00054
Al3 0.00010 -0.00006 -0.00018
Al4 0.00000 -0.00020 0.00112
Al5 -0.00003 0.00052 0.00140
Al6 -0.00074 0.00025 -0.00242
Al7 0.00004 0.00019 -0.00047
Al8 0.00010 0.00005 -0.00021
S1 0.00028 0.00021 -0.00542
S2 0.00006 0.00032 0.00500
K1 -0.00004 0.00019 -0.00058
K2 0.00012 0.00009 0.00054
K3 0.00365 -0.00007 -0.00509
K4 0.00002 0.00031 0.00226
Ti1 0.01415 -0.00099 -0.00002
Ti2 0.01104 -0.00341 -0.00168
Ti3 -0.08322 0.00067 -0.00620
Ti4 0.00181 -0.00275 -0.00058
Ti5 -0.00011 0.00015 0.00100
Ti6 -0.00015 -0.00047 0.00518

Ti3 moved by -0.01500 0.00001 0.00000
N1 -0.04365 -0.00261 -0.00006
N2 -0.01575 0.00063 0.00438
N3 -0.00083 0.00135 0.00458
N4 -0.00010 0.00006 0.00337
N5 0.00011 -0.00003 0.00203
N6 -0.00007 0.00014 0.00162
N7 0.00003 -0.00081 0.00176
N8 0.00013 -0.00236 -0.00107
N9 -0.02837 -0.00080 -0.00273
N10 0.03671 -0.00051 0.00565
N11 -0.00612 0.00446 -0.00015
N12 0.00024 0.00005 0.00325
N13 0.00013 -0.00016 0.00208
N14 -0.00008 -0.00014 0.00197
N15 0.00010 0.00106 0.00264
N16 -0.00027 0.00148 -0.00517
Al1 0.00006 -0.00032 -0.00423
Al2 -0.00020 0.00002 -0.00234
Al3 0.00011 -0.00030 -0.00190
Al4 0.00000 -0.00027 -0.00005
Al5 -0.00003 0.00049 0.00212
Al6 -0.00081 0.00030 -0.00440
Al7 0.00005 0.00016 -0.00234
Al8 0.00010 0.00029 -0.00194
S1 0.00028 0.00021 -0.00520
S2 0.00002 0.00038 0.00294
K1 -0.00004 0.00018 0.00030
K2 0.00012 0.00008 -0.00051
K3 -0.00342 -0.00011 -0.00090
K4 0.00002 0.00032 0.00227
Ti1 -0.01778 0.00068 -0.00139
Ti2 -0.00355 -0.00403 0.00116
Ti3 0.07786 0.00249 -0.00528
Ti4 0.00530 -0.00178 -0.00742
Ti5 -0.00011 0.00009 -0.00018
Ti6 -0.00018 -0.00068 0.00516

Ti3 moved by -0.00003 0.01500 0.00000
N1 0.00124 0.04238 -0.04116
N2 0.00448 -0.01968 -0.01624
N3 -0.00193 -0.00193 0.00179
N4 -0.00015 0.00031 0.00335
N5 0.00009 -0.00002 0.00181
N6 -0.00008 0.00012 0.00140
N7 0.00003 -0.00083 0.00163
N8 0.00012 -0.00242 -0.00119
N9 0.00090 0.03444 0.03730
N10 0.00123 0.01866 0.03338
N11 -0.00446 0.00390 0.00159
N12 0.00017 -0.00024 0.00269
N13 0.00011 -0.00019 0.00174
N14 -0.00009 -0.00012 0.00165
N15 0.00011 0.00104 0.00251
N16 -0.00027 0.00156 -0.00531
Al1 0.00015 -0.00099 -0.00379
Al2 -0.00022 0.00007 -0.00213
Al3 0.00011 -0.00026 -0.00165
Al4 0.00000 -0.00026 0.00012
Al5 -0.00003 0.00051 0.00233
Al6 -0.00068 0.00083 -0.00428
Al7 0.00005 0.00009 -0.00198
Al8 0.00010 0.00025 -0.00165
S1 0.00028 0.00021 -0.00540
S2 0.00004 0.00052 0.00216
K1 -0.00004 0.00026 0.00024
K2 0.00012 0.00008 -0.00036
K3 0.00013 -0.00348 0.00629
K4 0.00002 0.00032 0.00234
Ti1 -0.00105 0.19462 -0.03171
Ti2 -0.00196 -0.04285 0.01045
Ti3 -0.00310 -0.26838 0.01141
Ti4 0.00486 0.04205 -0.01456
Ti5 -0.00011 0.00010 0.00000
Ti6 -0.00016 -0.00071 0.00521

Ti3 moved by 0.00003 -0.01500 0.00000
N1 0.00091 -0.04707 0.04345
N2 0.00041 0.01833 0.02035
N3 -0.00258 0.00537 0.00397
N4 -0.00015 -0.00016 0.00169
N5 0.00009 -0.00006 0.00057
N6 -0.00007 0.00012 0.00043
N7 0.00003 -0.00088 0.00113
N8 0.00012 -0.00236 -0.00056
N9 0.00142 -0.02563 -0.03652
N10 -0.00048 -0.01884 -0.02602
N11 -0.00619 0.00406 -0.00284
N12 0.00017 0.00036 0.00198
N13 0.00011 -0.00011 0.00068
N14 -0.00009 -0.00010 0.00038
N15 0.00011 0.00098 0.00199
N16 -0.00027 0.00127 -0.00460
Al1 0.00014 0.00059 -0.00276
Al2 -0.00021 -0.00007 -0.00083
Al3 0.00011 -0.00012 -0.00052
Al4 0.00000 -0.00021 0.00088
Al5 -0.00003 0.00050 0.00122
Al6 -0.00079 -0.00028 -0.00268
Al7 0.00005 0.00026 -0.00094
Al8 0.00010 0.00011 -0.00059
S1 0.00028 0.00021 -0.00521
S2 0.00004 0.00018 0.00568
K1 -0.00004 0.00011 -0.00051
K2 0.00012 0.00009 0.00033
K3 0.00010 0.00313 -0.01222
K4 0.00002 0.00031 0.00218
Ti1 -0.00204 -0.19238 0.03012
Ti2 0.00854 0.03629 -0.01057
Ti3 -0.00121 0.26350 -0.02133
Ti4 0.00157 -0.04721 0.00579
Ti5 -0.00011 0.00013 0.00075
Ti6 -0.00016 -0.00045 0.00513

Ti3 moved by -0.00077 -0.00032 0.01498
N1 0.00050 -0.02459 0.12190
N2 0.00214 -0.00470 0.05494
N3 -0.00192 0.00294 0.00257
N4 -0.00015 0.00016 0.00300
N5 0.00009 -0.00004 0.00175
N6 -0.00008 0.00013 0.00138
N7 0.00003 -0.00078 0.00157
N8 0.00012 -0.00244 -0.00255
N9 -0.00120 0.01000 0.05837
N10 0.00366 0.01579 0.04619
N11 -0.00556 0.00242 0.00434
N12 0.00013 0.00001 0.00275
N13 0.00011 -0.00016 0.00178
N14 -0.00009 -0.00013 0.00165
N15 0.00011 0.00102 0.00245
N16 -0.00027 0.00213 -0.00689
Al1 0.00014 -0.00004 -0.00358
Al2 -0.00021 0.00004 -0.00203
Al3 0.00011 -0.00026 -0.00163
Al4 0.00000 -0.00027 0.00014
Al5 -0.00003 0.00047 0.00468
Al6 -0.00081 0.00019 -0.00475
Al7 0.00004 0.00014 -0.00206
Al8 0.00010 0.00025 -0.00165
S1 0.00028 0.00023 -0.00654
S2 0.00004 0.00044 -0.00345
K1 -0.00004 0.00014 0.00272
K2 0.00012 0.00008 -0.00036
K3 0.00001 0.00824 0.03050
K4 0.00002 0.00033 0.00284
Ti1 -0.00175 -0.03101 -0.09263
Ti2 0.00054 0.01542 0.03932
Ti3 0.00193 0.02222 -0.27483
Ti4 0.00215 -0.01708 0.01233
Ti5 -0.00011 0.00008 0.00004
Ti6 -0.00016 -0.00141 0.00577

Ti3 moved by 0.00077 0.00032 -0.01498
N1 0.00081 0.01989 -0.12003
N2 0.00279 0.00484 -0.05104
N3 -0.00246 0.00024 0.00323
N4 -0.00016 -0.00002 0.00203
N5 0.00009 -0.00004 0.00060
N6 -0.00008 0.00012 0.00042
N7 0.00003 -0.00092 0.00117
N8 0.00012 -0.00238 0.00076
N9 0.00345 -0.00640 -0.06035
N10 -0.00289 -0.01592 -0.03996
N11 -0.00501 0.00569 -0.00580
N12 0.00020 0.00011 0.00185
N13 0.00011 -0.00014 0.00061
N14 -0.00009 -0.00009 0.00035
N15 0.00011 0.00100 0.00203
N16 -0.00027 0.00075 -0.00308
Al1 0.00016 -0.00040 -0.00295
Al2 -0.00022 -0.00004 -0.00090
Al3 0.00011 -0.00011 -0.00051
Al4 0.00000 -0.00021 0.00088
Al5 -0.00003 0.00055 -0.00101
Al6 -0.00065 0.00038 -0.00213
Al7 0.00005 0.00021 -0.00083
Al8 0.00010 0.00010 -0.00055
S1 0.00028 0.00019 -0.00413
S2 0.00004 0.00025 0.01126
K1 -0.00004 0.00024 -0.00301
K2 0.00012 0.00009 0.00036
K3 0.00020 -0.00823 -0.03608
K4 0.00002 0.00030 0.00172
Ti1 -0.00130 0.03193 0.09039
Ti2 0.00617 -0.02286 -0.04098
Ti3 -0.00561 -0.02225 0.27111
Ti4 0.00411 0.01274 -0.02083
Ti5 -0.00011 0.00015 0.00074
Ti6 -0.00017 0.00023 0.00469

Ti4 moved by 0.01500 -0.00001 0.00000
N1 -0.00045 -0.00155 -0.00044
N2 0.02774 0.00006 0.00152
N3 0.00541 -0.00699 0.01585
N4 0.00022 0.00037 0.00192
N5 0.00011 -0.00011 0.00093
N6 -0.00007 0.00012 0.00068
N7 0.00003 -0.00085 0.00124
N8 0.00013 -0.00240 -0.00091
N9 0.00057 0.00245 -0.00020
N10 -0.03807 0.00311 -0.00360
N11 0.01350 0.00284 -0.00264
N12 0.00067 -0.00056 0.00248
N13 0.00015 -0.00009 0.00092
N14 -0.00009 -0.00010 0.00070
N15 0.00010 0.00099 0.00210
N16 -0.00027 0.00144 -0.00500
Al1 0.00168 -0.00071 -0.00155
Al2 -0.00015 0.00004 -0.00108
Al3 0.00011 -0.00017 -0.00082
Al4 0.00000 -0.00023 0.00069
Al5 -0.00003 0.00051 0.00183
Al6 -0.00090 -0.00002 -0.00480
Al7 0.00012 0.00010 -0.00125
Al8 0.00011 0.00016 -0.00085
S1 0.00028 0.00021 -0.00543
S2 0.00004 0.00035 0.00383
K1 -0.00004 0.00019 -0.00010
K2 0.00012 0.00009 0.00017
K3 0.00000 -0.00011 -0.00289
K4 0.00002 0.00031 0.00230
Ti1 0.00446 -0.00409 -0.00210
Ti2 0.01966 -0.00629 0.00248
Ti3 -0.00422 0.00097 -0.00349
Ti4 -0.03071 0.01040 -0.00826
Ti5 -0.00011 0.00011 0.00058
Ti6 -0.00017 -0.00060 0.00521

Ti4 moved by -0.01500 0.00001 0.00000
N1 0.00295 -0.00089 0.00094
N2 -0.02283 0.00083 0.00285
N3 -0.01382 0.01327 -0.01449
N4 -0.00050 -0.00033 0.00329
N5 0.00007 0.00004 0.00152
N6 -0.00008 0.00012 0.00121
N7 0.00003 -0.00086 0.00156
N8 0.00012 -0.00237 -0.00084
N9 0.00221 -0.00068 -0.00281
N10 0.03722 -0.00425 0.01155
N11 -0.02541 0.00557 0.00148
N12 -0.00033 0.00082 0.00216
N13 0.00008 -0.00023 0.00158
N14 -0.00009 -0.00012 0.00142
N15 0.00011 0.00104 0.00244
N16 -0.00027 0.00139 -0.00491
Al1 -0.00149 0.00036 -0.00555
Al2 -0.00028 -0.00006 -0.00198
Al3 0.00010 -0.00021 -0.00142
Al4 0.00000 -0.00025 0.00027
Al5 -0.00003 0.00050 0.00172
Al6 -0.00069 0.00064 -0.00179
Al7 -0.00003 0.00027 -0.00173
Al8 0.00010 0.00020 -0.00145
S1 0.00028 0.00021 -0.00515
S2 0.00004 0.00035 0.00398
K1 -0.00004 0.00019 -0.00014
K2 0.00012 0.00008 -0.00025
K3 0.00023 -0.00015 -0.00293
K4 0.00002 0.00031 0.00222
Ti1 -0.00814 0.00601 0.00038
Ti2 -0.01218 -0.00008 -0.00222
Ti3 -0.00073 -0.00223 -0.00146
Ti4 0.04352 -0.01906 0.00336
Ti5 -0.00012 0.00012 0.00012
Ti6 -0.00016 -0.00057 0.00512

Ti4 moved by -0.00003 0.01500 0.00000
N1 0.00081 -0.00997 -0.00386
N2 -0.00273 -0.00343 -0.00108
N3 -0.02021 0.03741 -0.01229
N4 -0.00032 -0.00617 0.00744
N5 0.00009 0.00085 0.00139
N6 -0.00007 0.00010 0.00107
N7 0.00003 -0.00087 0.00151
N8 0.00012 -0.00238 -0.00094
N9 0.00061 0.00571 0.00064
N10 0.00646 0.01745 0.02607
N11 0.00144 -0.01062 0.00847
N12 0.00007 0.00677 -0.00224
N13 0.00011 -0.00102 0.00165
N14 -0.00009 -0.00008 0.00150
N15 0.00011 0.00105 0.00241
N16 -0.00027 0.00144 -0.00502
Al1 -0.00038 -0.00439 -0.02758
Al2 -0.00023 -0.00094 -0.00362
Al3 0.00011 -0.00005 -0.00139
Al4 0.00000 -0.00026 0.00032
Al5 -0.00003 0.00050 0.00189
Al6 -0.00102 0.00514 0.02028
Al7 0.00003 0.00121 -0.00007
Al8 0.00010 0.00004 -0.00143
S1 0.00028 0.00021 -0.00525
S2 0.00004 0.00036 0.00354
K1 -0.00004 0.00018 0.00000
K2 0.00012 0.00008 -0.00021
K3 0.00013 -0.00015 -0.00217
K4 0.00002 0.00032 0.00226
Ti1 -0.00114 -0.03854 0.01804
Ti2 0.00020 0.19931 -0.04132
Ti3 -0.00256 0.04427 -0.01637
Ti4 0.01845 -0.24303 0.02109
Ti5 -0.00011 0.00013 0.00013
Ti6 -0.00016 -0.00062 0.00516

Ti4 moved by 0.00003 -0.01500 0.00000
N1 0.00128 0.00729 0.00431
N2 0.00766 0.00862 0.00815
N3 0.01485 -0.03218 0.01681
N4 0.00002 0.00641 -0.00254
N5 0.00010 -0.00095 0.00099
N6 -0.00008 0.00015 0.00076
N7 0.00003 -0.00084 0.00125
N8 0.00012 -0.00240 -0.00081
N9 0.00180 -0.00341 -0.00360
N10 -0.00605 -0.01831 -0.01832
N11 -0.01233 0.01562 -0.01128
N12 0.00026 -0.00681 0.00703
N13 0.00011 0.00074 0.00077
N14 -0.00009 -0.00014 0.00053
N15 0.00011 0.00098 0.00209
N16 -0.00027 0.00140 -0.00489
Al1 0.00067 0.00404 0.02151
Al2 -0.00020 0.00095 0.00070
Al3 0.00011 -0.00033 -0.00078
Al4 0.00000 -0.00021 0.00068
Al5 -0.00003 0.00051 0.00166
Al6 -0.00045 -0.00470 -0.02781
Al7 0.00006 -0.00088 -0.00290
Al8 0.00010 0.00032 -0.00081
S1 0.00028 0.00021 -0.00535
S2 0.00004 0.00034 0.00429
K1 -0.00004 0.00019 -0.00024
K2 0.00012 0.00009 0.00018
K3 0.00010 -0.00010 -0.00369
K4 0.00002 0.00031 0.00226
Ti1 -0.00210 0.03925 -0.01995
Ti2 0.00658 -0.20789 0.04105
Ti3 -0.00167 -0.04497 0.01159
Ti4 -0.01083 0.23713 -0.02946
Ti5 -0.00011 0.00011 0.00063
Ti6 -0.00017 -0.00055 0.00518

Ti4 moved by -0.00077 -0.00032 0.01498
N1 -0.00079 0.00127 -0.00492
N2 -0.00477 0.00353 0.06810
N3 0.01265 0.00526 0.10121
N4 -0.00021 0.00217 -0.00325
N5 0.00010 -0.00039 -0.00536
N6 -0.00007 0.00004 -0.00459
N7 0.00004 -0.00082 -0.00188
N8 0.00012 -0.00272 -0.00186
N9 -0.00004 0.00116 0.00016
N10 -0.00567 0.02520 0.06312
N11 -0.00447 -0.00942 0.06640
N12 0.00032 -0.00216 -0.00041
N13 0.00015 0.00022 -0.00553
N14 -0.00008 0.00007 -0.00636
N15 0.00010 0.00052 -0.00111
N16 -0.00027 0.00200 -0.00616
Al1 -0.00025 -0.00408 0.02399
Al2 -0.00025 0.00010 0.00617
Al3 0.00010 0.00057 0.00527
Al4 -0.00001 -0.00001 0.00486
Al5 -0.00003 0.00058 0.00335
Al6 -0.00118 0.00406 0.00034
Al7 0.00006 0.00007 0.00480
Al8 0.00010 -0.00057 0.00522
S1 0.00028 0.00023 -0.00839
S2 0.00004 0.00039 0.00109
K1 -0.00004 0.00019 0.00087
K2 0.00012 0.00013 0.00425
K3 0.00013 -0.00007 0.00088
K4 0.00002 0.00032 0.00317
Ti1 -0.00254 0.01078 0.03641
Ti2 0.00531 -0.05221 -0.13576
Ti3 0.00149 -0.01190 0.01445
Ti4 -0.00023 0.02625 -0.23971
Ti5 -0.00010 0.00019 0.00502
Ti6 -0.00016 -0.00099 0.00619

Ti4 moved by 0.00077 0.00032 -0.01498
N1 0.00277 -0.00370 0.00514
N2 0.00966 -0.00131 -0.06235
N3 -0.01759 0.00056 -0.09664
N4 -0.00007 -0.00204 0.00877
N5 0.00008 0.00032 0.00823
N6 -0.00008 0.00022 0.00680
N7 0.00003 -0.00053 0.00448
N8 0.00012 -0.00209 0.00005
N9 0.00237 0.00087 -0.00319
N10 0.00555 -0.02658 -0.05483
N11 -0.00627 0.01669 -0.06817
N12 0.00001 0.00226 0.00534
N13 0.00008 -0.00055 0.00846
N14 -0.00009 -0.00033 0.00900
N15 0.00012 0.00140 0.00547
N16 -0.00027 0.00089 -0.00383
Al1 0.00056 0.00373 -0.03140
Al2 -0.00018 -0.00009 -0.00968
Al3 0.00011 -0.00104 -0.00791
Al4 0.00000 -0.00053 -0.00413
Al5 -0.00003 0.00044 0.00030
Al6 -0.00030 -0.00355 -0.00781
Al7 0.00003 0.00026 -0.00822
Al8 0.00010 0.00102 -0.00792
S1 0.00028 0.00019 -0.00250
S2 0.00004 0.00031 0.00663
K1 -0.00004 0.00019 -0.00109
K2 0.00012 0.00004 -0.00384
K3 0.00010 -0.00019 -0.00669
K4 0.00002 0.00031 0.00144
Ti1 -0.00073 -0.00912 -0.03704
Ti2 0.00133 0.04492 0.13578
Ti3 -0.00556 0.01053 -0.01934
Ti4 0.00801 -0.03322 0.23077
Ti5 -0.00012 -0.00009 -0.00431
Ti6 -0.00017 -0.00020 0.00425

Ti5 moved by 0.01500 -0.00001 0.00000
N1 0.00097 -0.00122 0.00023
N2 0.00245 0.00040 0.00246
N3 -0.00218 0.00155 0.00288
N4 -0.00021 0.00007 0.00257
N5 -0.00018 -0.00004 0.00121
N6 0.00049 0.00023 0.00093
N7 0.04123 -0.00108 0.00108
N8 0.00012 -0.00239 -0.00088
N9 0.00116 0.00104 -0.00141
N10 0.00035 -0.00026 0.00370
N11 -0.00527 0.00399 -0.00061
N12 0.00024 0.00006 0.00238
N13 0.00181 -0.00016 0.00130
N14 0.03433 -0.00064 0.00080
N15 0.23917 -0.00360 -0.00084
N16 -0.00027 0.00142 -0.00496
Al1 0.00016 -0.00023 -0.00333
Al2 -0.00005 0.00003 -0.00152
Al3 -0.00115 -0.00024 -0.00125
Al4 0.01705 -0.00024 0.00039
Al5 -0.00003 0.00050 0.00178
Al6 -0.00072 0.00028 -0.00353
Al7 0.00012 0.00014 -0.00153
Al8 0.00404 0.00013 -0.00073
S1 0.00027 0.00021 -0.00530
S2 0.00004 0.00035 0.00391
K1 -0.00004 0.00019 -0.00012
K2 -0.00073 0.00005 -0.00004
K3 0.00012 -0.00013 -0.00293
K4 0.00002 0.00032 0.00227
Ti1 -0.00156 0.00052 -0.00103
Ti2 0.00323 -0.00347 -0.00014
Ti3 -0.00202 -0.00049 -0.00254
Ti4 0.00314 -0.00229 -0.00421
Ti5 -0.33592 0.00554 0.00384
Ti6 -0.00016 -0.00058 0.00517

Ti5 moved by -0.01500 0.00001 0.00000
N1 0.00097 -0.00122 0.00023
N2 0.00245 0.00040 0.00247
N3 -0.00217 0.00155 0.00292
N4 -0.00010 0.00007 0.00261
N5 0.00036 -0.00001 0.00124
N6 -0.00065 0.00023 0.00076
N7 -0.04118 0.00063 0.00068
N8 0.00012 -0.00238 -0.00087
N9 0.00116 0.00104 -0.00141
N10 0.00035 -0.00026 0.00371
N11 -0.00527 0.00399 -0.00057
N12 0.00010 0.00007 0.00242
N13 -0.00158 -0.00018 0.00136
N14 -0.03449 -0.00045 0.00115
N15 -0.23903 -0.00437 -0.00176
N16 -0.00027 0.00141 -0.00495
Al1 0.00014 -0.00023 -0.00338
Al2 -0.00038 0.00005 -0.00155
Al3 0.00137 -0.00034 -0.00114
Al4 -0.01706 -0.00106 0.00063
Al5 -0.00003 0.00050 0.00177
Al6 -0.00073 0.00028 -0.00358
Al7 -0.00002 0.00012 -0.00160
Al8 -0.00384 0.00023 -0.00071
S1 0.00030 0.00021 -0.00526
S2 0.00004 0.00035 0.00392
K1 -0.00004 0.00019 -0.00012
K2 0.00097 0.00006 -0.00008
K3 0.00012 -0.00013 -0.00293
K4 0.00002 0.00032 0.00225
Ti1 -0.00156 0.00052 -0.00103
Ti2 0.00323 -0.00347 -0.00016
Ti3 -0.00202 -0.00049 -0.00253
Ti4 0.00314 -0.00228 -0.00423
Ti5 0.33577 0.00519 0.00459
Ti6 -0.00016 -0.00058 0.00515

Ti5 moved by -0.00003 0.01500 0.00000
N1 0.00095 -0.00121 0.00025
N2 0.00244 0.00041 0.00244
N3 -0.00217 0.00151 0.00272
N4 -0.00015 0.00010 0.00260
N5 0.00008 0.00311 0.00185
N6 -0.00007 -0.01454 -0.01280
N7 -0.00091 0.24171 -0.06096
N8 0.00012 -0.00234 -0.00076
N9 0.00114 0.00105 -0.00139
N10 0.00034 -0.00025 0.00370
N11 -0.00526 0.00403 -0.00083
N12 0.00017 0.00004 0.00184
N13 0.00011 -0.00252 -0.00011
N14 -0.00024 0.04254 0.01178
N15 0.00031 0.13079 0.05159
N16 -0.00027 0.00133 -0.00475
Al1 0.00015 0.00006 -0.00318
Al2 -0.00022 -0.00053 0.00009
Al3 0.00012 -0.00492 0.02404
Al4 0.00043 0.14100 0.01780
Al5 -0.00003 0.00036 0.00160
Al6 -0.00073 0.00000 -0.00314
Al7 0.00005 0.00087 -0.00245
Al8 0.00009 0.00923 -0.02167
S1 0.00028 -0.00007 -0.00483
S2 0.00004 0.00035 0.00410
K1 -0.00004 0.00018 -0.00015
K2 0.00013 0.00910 0.00561
K3 0.00012 -0.00013 -0.00295
K4 0.00002 0.00017 0.00178
Ti1 -0.00155 0.00051 -0.00105
Ti2 0.00323 -0.00349 -0.00004
Ti3 -0.00199 -0.00050 -0.00256
Ti4 0.00313 -0.00227 -0.00411
Ti5 0.00034 -0.55519 -0.01095
Ti6 -0.00016 -0.00051 0.00489

Ti5 moved by 0.00003 -0.01500 0.00000
N1 0.00100 -0.00123 0.00020
N2 0.00247 0.00039 0.00250
N3 -0.00219 0.00160 0.00320
N4 -0.00015 0.00003 0.00275
N5 0.00010 -0.00301 0.00078
N6 -0.00008 0.01450 0.01420
N7 0.00091 -0.22261 0.05742
N8 0.00012 -0.00246 -0.00102
N9 0.00118 0.00102 -0.00144
N10 0.00036 -0.00028 0.00372
N11 -0.00528 0.00395 -0.00024
N12 0.00016 0.00009 0.00310
N13 0.00012 0.00203 0.00292
N14 0.00007 -0.04227 -0.00920
N15 -0.00008 -0.12975 -0.05085
N16 -0.00027 0.00153 -0.00520
Al1 0.00015 -0.00051 -0.00371
Al2 -0.00021 0.00061 -0.00324
Al3 0.00009 0.00368 -0.02578
Al4 -0.00043 -0.14018 -0.01666
Al5 -0.00003 0.00065 0.00199
Al6 -0.00073 0.00055 -0.00414
Al7 0.00005 -0.00059 -0.00090
Al8 0.00011 -0.00777 0.01892
S1 0.00028 0.00048 -0.00594
S2 0.00004 0.00034 0.00368
K1 -0.00004 0.00020 -0.00008
K2 0.00012 -0.00879 -0.00561
K3 0.00011 -0.00013 -0.00289
K4 0.00002 0.00046 0.00280
Ti1 -0.00159 0.00053 -0.00100
Ti2 0.00323 -0.00344 -0.00032
Ti3 -0.00205 -0.00047 -0.00250
Ti4 0.00314 -0.00229 -0.00439
Ti5 -0.00054 0.53377 0.02143
Ti6 -0.00016 -0.00067 0.00551

Ti5 moved by -0.00077 -0.00032 0.01498
N1 0.00052 -0.00094 0.00020
N2 0.00215 0.00054 0.00139
N3 -0.00218 0.00148 -0.00620
N4 -0.00014 0.00076 -0.00867
N5 0.00011 -0.00412 -0.00748
N6 -0.00007 -0.00223 0.03250
N7 -0.00183 -0.06684 0.06649
N8 0.00012 -0.00320 -0.00213
N9 0.00078 0.00142 -0.00132
N10 0.00001 0.00028 0.00248
N11 -0.00527 0.00395 -0.00947
N12 0.00017 -0.00062 -0.00885
N13 0.00001 0.00440 -0.01416
N14 -0.00195 0.00184 0.16636
N15 -0.01165 0.05994 0.11384
N16 -0.00027 0.00234 -0.00652
Al1 0.00019 -0.00019 0.00900
Al2 -0.00022 -0.00302 0.00709
Al3 0.00015 0.03510 0.01158
Al4 -0.00089 0.00240 -0.05019
Al5 -0.00003 0.00068 0.00358
Al6 -0.00068 0.00023 0.00942
Al7 0.00005 0.00303 0.01305
Al8 -0.00013 -0.03412 0.03156
S1 0.00029 0.00018 -0.01210
S2 0.00004 0.00031 0.00233
K1 -0.00004 0.00023 0.00014
K2 0.00016 0.00803 0.01881
K3 0.00011 -0.00012 -0.00273
K4 0.00002 0.00027 0.00414
Ti1 -0.00113 0.00024 -0.00104
Ti2 0.00333 -0.00373 0.00462
Ti3 -0.00142 -0.00086 -0.00286
Ti4 0.00338 -0.00254 0.00047
Ti5 0.01649 -0.00414 -0.37266
Ti6 -0.00016 -0.00097 0.00734

Ti5 moved by 0.00077 0.00032 -0.01498
N1 0.00143 -0.00150 0.00025
N2 0.00275 0.00026 0.00352
N3 -0.00219 0.00163 0.01193
N4 -0.00016 -0.00059 0.01380
N5 0.00007 0.00394 0.01005
N6 -0.00008 0.00238 -0.02960
N7 0.00191 0.06593 -0.06186
N8 0.00012 -0.00164 0.00026
N9 0.00155 0.00066 -0.00152
N10 0.00069 -0.00080 0.00491
N11 -0.00528 0.00404 0.00824
N12 0.00016 0.00072 0.01358
N13 0.00022 -0.00458 0.01663
N14 0.00184 -0.00199 -0.14997
N15 0.01259 -0.05894 -0.10675
N16 -0.00027 0.00057 -0.00352
Al1 0.00011 -0.00025 -0.01565
Al2 -0.00021 0.00294 -0.01022
Al3 0.00007 -0.03461 -0.01396
Al4 0.00087 -0.00291 0.05061
Al5 -0.00003 0.00035 0.00011
Al6 -0.00078 0.00032 -0.01644
Al7 0.00005 -0.00260 -0.01602
Al8 0.00029 0.03366 -0.03370
S1 0.00028 0.00025 0.00115
S2 0.00004 0.00038 0.00535
K1 -0.00004 0.00015 -0.00036
K2 0.00008 -0.00804 -0.01877
K3 0.00012 -0.00013 -0.00310
K4 0.00002 0.00036 0.00056
Ti1 -0.00201 0.00080 -0.00100
Ti2 0.00314 -0.00321 -0.00489
Ti3 -0.00261 -0.00011 -0.00220
Ti4 0.00291 -0.00204 -0.00888
Ti5 -0.01747 0.00478 0.35426
Ti6 -0.00017 -0.00022 0.00319

Ti6 moved by 0.01500 -0.00001 0.00000
N1 0.00095 -0.00122 0.00022
N2 0.00244 0.00040 0.00245
N3 -0.00218 0.00155 0.00285
N4 -0.00015 0.00008 0.00253
N5 0.00009 -0.00004 0.00120
N6 -0.00008 0.00012 0.00092
N7 0.00003 -0.00085 0.00138
N8 0.18692 0.00234 0.00318
N9 0.00120 0.00104 -0.00143
N10 0.00035 -0.00026 0.00369
N11 -0.00527 0.00399 -0.00064
N12 0.00017 0.00006 0.00233
N13 0.00011 -0.00015 0.00122
N14 -0.00009 -0.00011 0.00103
N15 0.00011 0.00102 0.00225
N16 0.03433 0.00048 -0.00435
Al1 0.00015 -0.00022 -0.00329
Al2 -0.00022 0.00000 -0.00149
Al3 0.00011 -0.00019 -0.00109
Al4 0.00000 -0.00024 0.00050
Al5 0.00731 0.00120 0.00215
Al6 -0.00073 0.00028 -0.00348
Al7 0.00005 0.00017 -0.00147
Al8 0.00010 0.00018 -0.00113
S1 0.00114 0.00012 -0.00534
S2 0.01386 0.00053 0.00381
K1 0.00537 0.00031 -0.00026
K2 0.00021 0.00008 -0.00002
K3 0.00114 -0.00012 -0.00295
K4 -0.00246 0.00028 0.00226
Ti1 -0.00156 0.00052 -0.00102
Ti2 0.00323 -0.00347 -0.00012
Ti3 -0.00200 -0.00049 -0.00252
Ti4 0.00313 -0.00228 -0.00419
Ti5 -0.00011 0.00012 0.00037
Ti6 -0.24768 -0.00526 0.00047

Ti6 moved by -0.01500 0.00001 0.00000
N1 0.00099 -0.00122 0.00023
N2 0.00245 0.00040 0.00246
N3 -0.00218 0.00155 0.00286
N4 -0.00015 0.00008 0.00254
N5 0.00009 -0.00004 0.00121
N6 -0.00008 0.00012 0.00093
N7 0.00003 -0.00085 0.00139
N8 -0.18661 0.00170 0.00245
N9 0.00112 0.00104 -0.00142
N10 0.00035 -0.00026 0.00369
N11 -0.00527 0.00399 -0.00064
N12 0.00017 0.00006 0.00234
N13 0.00011 -0.00015 0.00123
N14 -0.00009 -0.00011 0.00104
N15 0.00010 0.00102 0.00226
N16 -0.03486 0.00165 -0.00478
Al1 0.00015 -0.00022 -0.00330
Al2 -0.00022 0.00000 -0.00150
Al3 0.00011 -0.00019 -0.00110
Al4 0.00000 -0.00024 0.00049
Al5 -0.00738 0.00085 0.00205
Al6 -0.00073 0.00028 -0.00349
Al7 0.00005 0.00017 -0.00148
Al8 0.00010 0.00018 -0.00114
S1 -0.00057 0.00014 -0.00520
S2 -0.01378 0.00058 0.00414
K1 -0.00545 0.00019 -0.00024
K2 0.00003 0.00008 -0.00002
K3 -0.00091 -0.00012 -0.00296
K4 0.00250 0.00028 0.00226
Ti1 -0.00157 0.00052 -0.00102
Ti2 0.00323 -0.00347 -0.00013
Ti3 -0.00203 -0.00049 -0.00253
Ti4 0.00315 -0.00229 -0.00420
Ti5 -0.00011 0.00012 0.00036
Ti6 0.24727 -0.00538 0.00123

Ti6 moved by -0.00003 0.01500 0.00000
N1 0.00089 -0.00107 0.00104
N2 0.00242 0.00047 0.00305
N3 -0.00215 0.00153 0.00316
N4 -0.00015 0.00008 0.00291
N5 0.00009 -0.00004 0.00158
N6 -0.00008 0.00013 0.00126
N7 0.00003 -0.00104 0.00178
N8 0.00030 0.11981 0.05114
N9 0.00109 0.00098 -0.00049
N10 0.00031 -0.00015 0.00425
N11 -0.00522 0.00397 -0.00034
N12 0.00017 0.00006 0.00271
N13 0.00011 -0.00016 0.00161
N14 -0.00009 -0.00011 0.00144
N15 0.00011 0.00116 0.00263
N16 -0.00084 0.17373 -0.06264
Al1 0.00015 -0.00023 -0.00370
Al2 -0.00022 0.00001 -0.00188
Al3 0.00011 -0.00022 -0.00147
Al4 0.00000 -0.00024 0.00017
Al5 0.00013 0.08932 -0.01161
Al6 -0.00072 0.00027 -0.00390
Al7 0.00005 0.00017 -0.00186
Al8 0.00010 0.00021 -0.00150
S1 0.00028 -0.00793 0.00402
S2 -0.00001 0.03071 0.01417
K1 0.00002 0.02640 0.00148
K2 0.00012 -0.00002 0.00033
K3 0.00011 0.00057 -0.00391
K4 0.00001 -0.00815 0.00354
Ti1 -0.00149 0.00044 -0.00170
Ti2 0.00320 -0.00350 -0.00050
Ti3 -0.00191 -0.00062 -0.00335
Ti4 0.00313 -0.00232 -0.00459
Ti5 -0.00011 0.00020 -0.00001
Ti6 0.00006 -0.42444 0.00121

Ti6 moved by 0.00003 -0.01500 0.00000
N1 0.00105 -0.00136 -0.00058
N2 0.00248 0.00033 0.00187
N3 -0.00221 0.00157 0.00254
N4 -0.00015 0.00008 0.00217
N5 0.00009 -0.00004 0.00082
N6 -0.00008 0.00012 0.00059
N7 0.00003 -0.00066 0.00099
N8 -0.00007 -0.12392 -0.04978
N9 0.00123 0.00110 -0.00233
N10 0.00039 -0.00036 0.00314
N11 -0.00531 0.00401 -0.00094
N12 0.00017 0.00006 0.00196
N13 0.00011 -0.00015 0.00084
N14 -0.00009 -0.00011 0.00062
N15 0.00011 0.00087 0.00188
N16 0.00034 -0.18671 0.05895
Al1 0.00015 -0.00022 -0.00289
Al2 -0.00022 0.00000 -0.00111
Al3 0.00011 -0.00016 -0.00072
Al4 0.00000 -0.00024 0.00082
Al5 -0.00019 -0.08946 0.01677
Al6 -0.00073 0.00028 -0.00307
Al7 0.00005 0.00018 -0.00108
Al8 0.00010 0.00015 -0.00076
S1 0.00029 0.00849 -0.01493
S2 0.00009 -0.03028 -0.00628
K1 -0.00011 -0.02607 -0.00227
K2 0.00012 0.00019 -0.00038
K3 0.00012 -0.00082 -0.00200
K4 0.00003 0.00888 0.00100
Ti1 -0.00163 0.00059 -0.00036
Ti2 0.00326 -0.00343 0.00026
Ti3 -0.00212 -0.00036 -0.00172
Ti4 0.00316 -0.00225 -0.00380
Ti5 -0.00011 0.00004 0.00075
Ti6 -0.00042 0.43963 -0.00095

Ti6 moved by -0.00077 -0.00032 0.01498
N1 0.00096 -0.00125 -0.00030
N2 0.00243 0.00038 0.00197
N3 -0.00220 0.00156 0.00140
N4 -0.00015 0.00008 0.00075
N5 0.00009 -0.00005 -0.00064
N6 -0.00007 0.00011 -0.00073
N7 0.00003 0.00002 -0.00049
N8 -0.00964 0.05226 0.10468
N9 0.00114 0.00104 -0.00193
N10 0.00032 -0.00024 0.00319
N11 -0.00530 0.00399 -0.00206
N12 0.00017 0.00005 0.00055
N13 0.00011 -0.00013 -0.00063
N14 -0.00009 -0.00012 -0.00093
N15 0.00010 0.00049 0.00037
N16 -0.00186 -0.06463 0.05026
Al1 0.00016 -0.00022 -0.00128
Al2 -0.00022 -0.00003 0.00037
Al3 0.00011 -0.00004 0.00072
Al4 0.00000 -0.00029 0.00188
Al5 -0.00042 -0.00130 0.04569
Al6 -0.00072 0.00028 -0.00148
Al7 0.00005 0.00019 0.00041
Al8 0.00010 0.00005 0.00067
S1 0.00025 0.00054 -0.02646
S2 -0.00083 0.00141 0.13372
K1 -0.00030 0.00088 -0.00363
K2 0.00012 0.00008 0.00096
K3 0.00006 -0.00016 -0.00147
K4 0.00014 0.00078 0.03846
Ti1 -0.00154 0.00054 -0.00060
Ti2 0.00327 -0.00349 0.00077
Ti3 -0.00200 -0.00047 -0.00210
Ti4 0.00318 -0.00230 -0.00331
Ti5 -0.00011 -0.00019 0.00236
Ti6 0.01269 0.01016 -0.34112

Ti6 moved by 0.00077 0.00032 -0.01498
N1 0.00096 -0.00113 0.00106
N2 0.00246 0.00044 0.00318
N3 -0.00215 0.00154 0.00452
N4 -0.00015 0.00008 0.00459
N5 0.00009 -0.00003 0.00331
N6 -0.00008 0.00014 0.00281
N7 0.00003 -0.00168 0.00338
N8 0.00912 -0.05638 -0.10865
N9 0.00115 0.00105 -0.00053
N10 0.00036 -0.00023 0.00443
N11 -0.00522 0.00398 0.00099
N12 0.00017 0.00007 0.00438
N13 0.00011 -0.00018 0.00336
N14 -0.00009 -0.00011 0.00329
N15 0.00011 0.00154 0.00426
N16 0.00130 0.06607 -0.06153
Al1 0.00015 -0.00023 -0.00560
Al2 -0.00022 0.00004 -0.00363
Al3 0.00011 -0.00037 -0.00317
Al4 0.00000 -0.00020 -0.00107
Al5 0.00036 0.00234 -0.04122
Al6 -0.00073 0.00028 -0.00579
Al7 0.00005 0.00015 -0.00363
Al8 0.00010 0.00034 -0.00319
S1 0.00032 -0.00017 0.01508
S2 0.00083 -0.00077 -0.13666
K1 0.00023 -0.00045 0.00368
K2 0.00013 0.00008 -0.00108
K3 0.00017 -0.00008 -0.00505
K4 -0.00009 -0.00015 -0.03326
Ti1 -0.00156 0.00049 -0.00173
Ti2 0.00319 -0.00346 -0.00121
Ti3 -0.00200 -0.00056 -0.00327
Ti4 0.00309 -0.00228 -0.00528
Ti5 -0.00012 0.00043 -0.00181
Ti6 -0.01218 -0.01061 0.36505
```

### The modes' shifts

Each relaxed mode's eigenvector was applied to the two cells' dynamical matrices, which gives its frequency in each to first order and keeps the modes paired. The bulk modulus from the two cells is 2.3662/0.02400 = 98.6 GPa. For the highest mode the slope is (884.28 − 872.11)/2.3662 = 5.14 cm⁻¹ per GPa, and its Grüneisen parameter, the modulus times the slope over the frequency, is 98.6 × 5.14/878.1 = 0.58. An error bar is half the difference between the slopes from squeezing and from stretching, so it holds both the noise and the curvature.

| cm⁻¹ | Symmetry | Squeezed | Stretched | Slope (cm⁻¹ per GPa) | Grüneisen parameter | Kinetic energy and motion |
| --- | --- | --- | --- | --- | --- | --- |
| 22.45 | A | 21.52 | 23.10 | -0.67 ± 0.10 | -2.92 | Ti 25%, K 21%, S 18% |
| 28.32 | A | 29.80 | 27.05 | 1.16 ± 0.06 | 4.03 | Ti 26%, K 25%, Al 18% |
| 46.82 | A | 46.57 | 47.15 | -0.25 ± 0.04 | -0.52 | Ti 42%, N 22%, K 20% |
| 47.40 | A | 47.73 | 47.13 | 0.26 ± 0.02 | 0.53 | K 34%, Ti 29% |
| 53.01 | A | 64.15 | 48.54 | 6.60 ± 2.64 | 12.27 | Ti 86%; stretches Ti–N |
| 60.09 | A | 60.26 | 61.81 | -0.65 ± 0.82 | -1.07 | Ti 39%, K 31% |
| 62.88 | A | 65.70 | 60.19 | 2.33 ± 0.02 | 3.65 | K 32%, Ti 24%, Al 17% |
| 66.78 | A | 63.69 | 74.04 | -4.38 ± 1.89 | -6.46 | Ti 67%, K 19% |
| 78.99 | A | 79.57 | 78.55 | 0.43 ± 0.05 | 0.54 | K 70% |
| 81.93 | A | 83.05 | 81.12 | 0.82 ± 0.11 | 0.98 | K 63%, Ti 18% |
| 89.88 | A | 90.63 | 89.46 | 0.49 ± 0.14 | 0.54 | K 43%, Ti 24% |
| 95.70 | A | 97.47 | 94.04 | 1.45 ± 0.01 | 1.49 | K 65% |
| 96.27 | A | 97.64 | 95.02 | 1.11 ± 0.03 | 1.13 | K 72%, S 18% |
| 99.96 | A | 101.20 | 99.01 | 0.93 ± 0.10 | 0.91 | Ti 48%, K 23%, N 18% |
| 103.34 | A | 106.96 | 100.40 | 2.77 ± 0.21 | 2.65 | K 72% |
| 105.60 | A | 106.62 | 104.91 | 0.72 ± 0.13 | 0.67 | K 33%, Ti 33%, N 17% |
| 109.16 | A | 110.29 | 108.58 | 0.72 ± 0.22 | 0.65 | Al 33%, Ti 27%, N 26% |
| 112.64 | A | 112.48 | 113.02 | -0.23 ± 0.10 | -0.20 | N 28%, Ti 26%, K 19% |
| 116.68 | A | 115.67 | 118.33 | -1.12 ± 0.31 | -0.95 | Ti 36%, Al 32%, N 23% |
| 130.22 | A | 132.12 | 128.45 | 1.55 ± 0.01 | 1.18 | K 89% |
| 155.23 | A | 159.23 | 152.41 | 2.89 ± 0.42 | 1.83 | Ti 70%, N 21% |
| 157.52 | A | 160.98 | 155.55 | 2.29 ± 0.57 | 1.44 | Ti 44%, N 41% |
| 163.00 | A | 167.20 | 159.23 | 3.37 ± 0.09 | 2.04 | S 69%, K 29% |
| 166.86 | A | 168.73 | 165.01 | 1.57 ± 0.04 | 0.93 | K 71% |
| 168.15 | A | 172.72 | 163.70 | 3.81 ± 0.06 | 2.24 | S 72%, K 26% |
| 173.78 | A | 176.17 | 171.64 | 1.92 ± 0.05 | 1.09 | Ti 72%, Al 17% |
| 175.14 | A | 175.40 | 175.14 | 0.11 ± 0.11 | 0.06 | Al 42%, Ti 33%, N 24% |
| 185.53 | A | 192.28 | 179.13 | 5.56 ± 0.01 | 2.95 | K 57%, Ti 18% |
| 186.99 | A | 189.64 | 184.85 | 2.02 ± 0.16 | 1.07 | Al 39%, N 36% |
| 191.37 | A | 197.91 | 185.26 | 5.35 ± 0.04 | 2.75 | K 54%, N 18% |
| 220.43 | A | 220.32 | 220.64 | -0.14 ± 0.05 | -0.06 | Al 60%, N 34% |
| 224.35 | A | 228.57 | 220.29 | 3.50 ± 0.03 | 1.54 | K 52%, S 29% |
| 228.36 | A | 227.92 | 228.82 | -0.38 ± 0.02 | -0.16 | Al 64%, N 30% |
| 229.74 | A | 229.08 | 230.38 | -0.55 ± 0.01 | -0.24 | Al 45%, Ti 28%, N 24% |
| 233.65 | A | 237.40 | 230.16 | 3.06 ± 0.02 | 1.29 | N 28%, Ti 27%, K 17% |
| 234.16 | A | 238.08 | 230.35 | 3.27 ± 0.06 | 1.37 | S 41%, K 36% |
| 240.28 | A | 243.54 | 237.35 | 2.62 ± 0.07 | 1.07 | Ti 69%, N 22% |
| 244.21 | A | 247.31 | 241.63 | 2.40 ± 0.15 | 0.97 | N 42%, Ti 37% |
| 246.19 | A | 246.06 | 246.31 | -0.10 ± 0.01 | -0.04 | Al 61%, N 29% |
| 248.24 | A | 253.35 | 243.42 | 4.20 ± 0.01 | 1.67 | S 47%, K 17% |
| 261.71 | A | 264.05 | 259.50 | 1.92 ± 0.01 | 0.72 | Al 41%, N 38%, Ti 16% |
| 271.88 | A | 271.99 | 271.78 | 0.09 ± 0.01 | 0.03 | Al 66%, N 27% |
| 278.20 | A | 278.64 | 277.77 | 0.37 ± 0.01 | 0.13 | Al 64%, N 28% |
| 286.54 | A | 288.78 | 284.48 | 1.82 ± 0.03 | 0.63 | Al 42%, Ti 31%, N 27% |
| 310.41 | A | 310.71 | 310.12 | 0.25 ± 0.01 | 0.08 | Al 72%, N 24% |
| 317.54 | A | 320.30 | 315.14 | 2.18 ± 0.09 | 0.68 | N 53%, S 27% |
| 320.02 | A | 323.18 | 317.05 | 2.59 ± 0.01 | 0.80 | Ti 40%, N 30%, Al 25% |
| 327.83 | A | 331.28 | 324.50 | 2.87 ± 0.03 | 0.86 | Ti 40%, Al 30%, N 29% |
| 343.21 | A | 343.52 | 342.90 | 0.27 ± 0.02 | 0.08 | Al 80%, N 20% |
| 353.30 | A | 363.82 | 343.02 | 8.79 ± 0.16 | 2.45 | S 64%, N 18% |
| 358.23 | A | 360.51 | 356.09 | 1.87 ± 0.01 | 0.51 | Al 43%, N 36%, Ti 21% |
| 391.22 | A | 388.28 | 396.45 | -3.45 ± 1.08 | -0.87 | N 88%; stretches Ti–N |
| 397.39 | A | 399.17 | 395.77 | 1.44 ± 0.04 | 0.36 | Al 49%, N 36% |
| 404.33 | A | 407.68 | 400.87 | 2.88 ± 0.13 | 0.70 | N 57%, Al 25%, Ti 17%; stretches Ti–N |
| 405.68 | A | 409.09 | 402.69 | 2.70 ± 0.10 | 0.66 | N 84% |
| 418.13 | A | 419.03 | 418.02 | 0.42 ± 0.32 | 0.10 | N 75%, Al 15%; stretches Ti–N |
| 421.87 | A | 424.50 | 419.74 | 2.01 ± 0.16 | 0.47 | N 82%; stretches Ti–N |
| 429.74 | A | 437.48 | 422.24 | 6.44 ± 0.09 | 1.48 | Ti 46%, N 45%; stretches Ti–N |
| 439.30 | A | 438.70 | 439.94 | -0.52 ± 0.04 | -0.12 | N 40%, Al 35%, Ti 23% |
| 456.55 | A | 461.23 | 451.97 | 3.91 ± 0.07 | 0.84 | N 96%; stretches Ti–N |
| 463.37 | A | 463.60 | 463.47 | 0.05 ± 0.14 | 0.01 | N 77%, Ti 18%; stretches Ti–N |
| 473.80 | A | 481.26 | 466.46 | 6.25 ± 0.13 | 1.30 | Ti 37%, Al 29%, S 28% |
| 477.58 | A | 483.39 | 471.94 | 4.84 ± 0.07 | 1.00 | N 92%; stretches Ti–N |
| 481.32 | A | 485.97 | 476.63 | 3.95 ± 0.13 | 0.81 | N 91%; stretches Ti–N |
| 494.70 | A | 501.23 | 488.35 | 5.44 ± 0.08 | 1.08 | Al 56%, N 24%, Ti 18% |
| 512.49 | A | 515.70 | 509.30 | 2.70 ± 0.07 | 0.52 | Al 62%, N 32% |
| 526.70 | A | 529.58 | 523.88 | 2.41 ± 0.05 | 0.45 | Al 74%, N 20% |
| 533.05 | A | 538.77 | 527.41 | 4.80 ± 0.11 | 0.89 | N 62%, Ti 38%; stretches Ti–N |
| 549.91 | A | 553.61 | 546.27 | 3.10 ± 0.07 | 0.56 | Al 64%, N 31% |
| 555.18 | A | 558.83 | 551.58 | 3.06 ± 0.07 | 0.54 | Al 82% |
| 568.32 | A | 572.71 | 563.95 | 3.70 ± 0.10 | 0.64 | Al 53%, N 31%, Ti 16% |
| 573.34 | A | 576.86 | 569.89 | 2.95 ± 0.06 | 0.51 | N 70%, Al 25%; stretches Ti–N |
| 587.31 | A | 596.59 | 577.86 | 7.91 ± 0.30 | 1.33 | N 78%, Ti 22%; stretches Ti–N |
| 593.47 | A | 597.35 | 589.47 | 3.33 ± 0.15 | 0.55 | Al 53%, N 42% |
| 597.35 | A | 601.13 | 593.63 | 3.17 ± 0.07 | 0.52 | N 75%, Al 19%; stretches Ti–N |
| 605.87 | A | 610.00 | 601.82 | 3.45 ± 0.07 | 0.56 | N 75%, Ti 22%; stretches Ti–N |
| 633.75 | A | 641.36 | 626.17 | 6.42 ± 0.17 | 1.00 | N 73%, Al 20%; stretches Al–N |
| 638.88 | A | 645.09 | 632.68 | 5.24 ± 0.15 | 0.81 | N 76%, Al 20%; stretches Al–N |
| 651.48 | A | 658.11 | 644.88 | 5.59 ± 0.15 | 0.85 | N 70%, Al 29%; stretches Al–N |
| 652.26 | A | 660.00 | 644.56 | 6.52 ± 0.17 | 0.99 | N 71%, Al 29%; stretches Al–N |
| 657.70 | A | 663.76 | 651.72 | 5.09 ± 0.12 | 0.76 | N 74%, Al 23%; stretches Al–N |
| 658.14 | A | 665.49 | 650.83 | 6.20 ± 0.16 | 0.93 | N 69%, Al 31%; stretches Al–N |
| 659.13 | A | 666.78 | 651.52 | 6.45 ± 0.17 | 0.96 | N 73%, Al 20%; stretches Al–N |
| 659.86 | A | 665.94 | 653.84 | 5.11 ± 0.12 | 0.76 | N 71%, Al 28%; stretches Al–N |
| 661.77 | A | 666.86 | 656.79 | 4.25 ± 0.07 | 0.63 | N 85%; stretches Ti–N and Al–N |
| 663.06 | A | 670.63 | 655.54 | 6.38 ± 0.17 | 0.95 | N 75%, Al 18%; stretches Al–N |
| 667.95 | A | 673.49 | 662.61 | 4.60 ± 0.05 | 0.68 | N 95%; stretches Ti–N |
| 669.51 | A | 677.48 | 661.60 | 6.71 ± 0.17 | 0.99 | N 80%, Al 20%; stretches Al–N |
| 677.94 | A | 687.36 | 668.43 | 8.00 ± 0.27 | 1.16 | N 70%, Al 30%; stretches Al–N |
| 684.55 | A | 692.11 | 677.04 | 6.37 ± 0.17 | 0.92 | N 74%, Al 26%; stretches Al–N |
| 686.10 | A | 691.86 | 680.38 | 4.85 ± 0.13 | 0.70 | N 73%, Ti 17%; stretches Al–N and Ti–N |
| 693.59 | A | 699.62 | 687.65 | 5.06 ± 0.11 | 0.72 | N 76%, Al 22%; stretches Al–N |
| 700.07 | A | 708.73 | 691.06 | 7.47 ± 0.37 | 1.05 | N 77%, Ti 16%; stretches Ti–N and Al–N |
| 700.62 | A | 706.83 | 694.47 | 5.22 ± 0.13 | 0.73 | N 82%, Al 17%; stretches Al–N |
| 714.75 | A | 721.82 | 707.67 | 5.98 ± 0.17 | 0.82 | N 68%, Al 29%; stretches Al–N |
| 722.91 | A | 727.26 | 718.91 | 3.53 ± 0.05 | 0.48 | N 89%; stretches Al–N |
| 734.44 | A | 740.26 | 728.63 | 4.91 ± 0.14 | 0.66 | N 92%; stretches Al–N |
| 740.11 | A | 745.70 | 734.57 | 4.70 ± 0.12 | 0.63 | N 92%; stretches Al–N |
| 748.88 | A | 754.10 | 743.62 | 4.43 ± 0.15 | 0.58 | N 90%; stretches Al–N |
| 757.45 | A | 761.44 | 753.26 | 3.46 ± 0.19 | 0.45 | N 81%, Al 18%; stretches Al–N |
| 785.85 | A | 791.01 | 780.90 | 4.27 ± 0.03 | 0.54 | N 89%; stretches Al–N |
| 798.52 | A | 805.45 | 791.27 | 5.99 ± 0.31 | 0.74 | N 94%; stretches Ti–N and Al–N |
| 806.91 | A | 813.14 | 800.74 | 5.24 ± 0.13 | 0.64 | N 92%; stretches Ti–N |
| 842.16 | A | 847.78 | 836.56 | 4.74 ± 0.13 | 0.55 | N 74%, Al 24%; stretches Al–N |
| 878.11 | A | 884.28 | 872.11 | 5.14 ± 0.08 | 0.58 | N 71%, Al 28%; stretches Al–N |

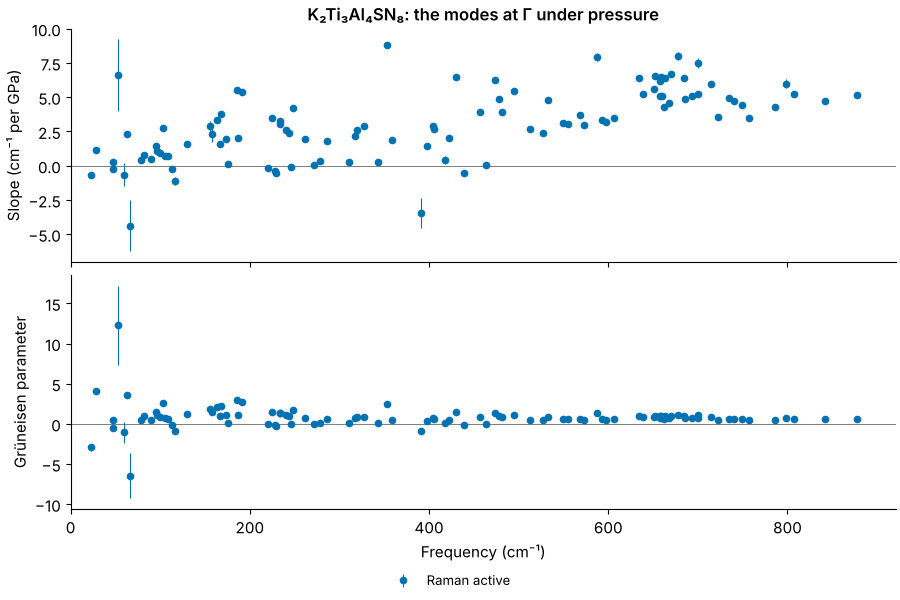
The slope with pressure (top) and the Grüneisen parameter (bottom) of each mode at Γ of ordering F3-1 (P1). An error bar is half the difference between the slopes from squeezing and from stretching.

The error bars are numerical, and rounded up. They leave out the functional's own error, which is usually the larger, and all effects of temperature.

```
Our DFT code, r²SCAN+rVV10, the stress and forces of a strained cell: 36 atoms (P1 at rest), 13×8×2 k-points, 500 eV, 18 s (median of 12 runs) on one NVIDIA H100 GPU
Our DFT code, r²SCAN+rVV10, the forces in the squeezed cell: 36 atoms (P1 at rest), 11×7×2 k-points, 500 eV, 6 s (median of 217 runs) on one NVIDIA H100 GPU
Our DFT code, r²SCAN+rVV10, the forces in the stretched cell: 36 atoms (P1 at rest), 11×7×2 k-points, 500 eV, 6 s (median of 217 runs) on one NVIDIA H100 GPU
```

